# Simulated properties of K6Rb6Tl6Hg7Au7F32, polymorph F1 (part 3 of 3)

The nominal charges in K6Rb6Tl6Hg7Au7F32 are K +1, Rb +1, Tl +1, Hg +1, Au +1 and F -1. A structure search gave the polymorphs and their orderings their names. “The learned potential” is the interatomic potential of that search. PET-MAD and PET-OMat are open learned potentials, and are named wherever they're used. Our DFT code, like VASP, is a plane-wave DFT code. These logs supplement a report on the compound, whose other calculations supply the inputs that aren't derived here.

F1-27, an ordering of polymorph F1, as relaxed in r²SCAN+rVV10 with no U, in fractional coordinates:
P1; a 6.913, b 11.206, c 16.693, α 70.9, β 79.9, γ 85.5
K 0.315 0.498 0.868
Rb 0.402 0.338 0.630
Rb 0.899 0.728 0.728
Rb 0.917 0.762 0.958
K 0.416 0.161 0.923
Rb 0.103 0.081 0.593
K 0.625 0.714 0.408
Rb 0.099 0.854 0.465
K 0.354 0.826 0.039
K 0.890 0.381 0.795
Rb 0.369 0.890 0.809
K 0.611 0.988 0.543
Tl 0.954 0.509 0.557
Tl 0.444 0.655 0.645
Tl 0.785 0.066 0.780
Tl 0.133 0.680 0.270
Tl 0.831 0.398 0.008
Tl 0.778 0.310 0.445
Hg 0.727 0.923 0.161
Hg 0.920 0.087 0.011
Hg 0.302 0.274 0.386
Hg 0.238 0.060 0.184
Hg 0.335 0.498 0.074
Hg 0.768 0.577 0.181
Hg 0.574 0.066 0.311
Au 0.003 0.143 0.300
Au 0.397 0.500 0.248
Au 0.686 0.319 0.279
Au 0.388 0.269 0.206
Au 0.027 0.413 0.288
Au 0.051 0.327 0.136
Au 0.773 0.166 0.147
F 0.459 0.223 0.500
F 0.302 0.656 0.956
F 0.008 0.919 0.783
F 0.503 0.158 0.768
F 0.429 0.028 0.076
F 0.933 0.550 0.889
F 0.754 0.214 0.580
F 0.661 0.774 0.108
F 0.012 0.674 0.405
F 0.652 0.570 0.041
F 0.446 0.895 0.281
F 0.340 0.640 0.535
F 0.937 0.106 0.445
F 0.083 0.341 0.485
F 0.005 0.207 0.713
F 0.795 0.154 0.882
F 0.064 0.658 0.117
F 0.349 0.047 0.433
F 0.135 0.986 0.943
F 0.601 0.370 0.941
F 0.724 0.743 0.574
F 0.277 0.836 0.621
F 0.080 0.285 0.932
F 0.192 0.536 0.719
F 0.120 0.879 0.182
F 0.627 0.932 0.898
F 0.808 0.729 0.259
F 0.500 0.688 0.759
F 0.622 0.483 0.691
F 0.677 0.478 0.488
F 0.712 0.967 0.693
F 0.749 0.929 0.396
K has 6 to 8 F at 2.51–3.07 Å (uncounted ones from 3.09); Rb has 7 to 9 F at 2.58–3.18 Å (uncounted ones from 3.26); Tl has 3 to 6 F at 2.14–2.87 Å (uncounted ones from 2.76); Hg has 2 to 4 F at 2.17–2.63 Å (uncounted ones from 2.66); Au has 0 or 1 F at 2.29 Å.
By those neighbours, the K polyhedra share corners, edges and faces with one another and form isolated groups and sheets; the Rb polyhedra share corners, edges and faces with one another and form sheets; the Tl polyhedra share corners and edges with one another and form isolated groups; the Hg polyhedra share corners and edges with one another and form isolated groups; no two Au share an anion. All the bonds between cations and anions together form isolated groups and a three-dimensional network.

A calculation below may use another cell or other axes, or relax the structure again.

## Molecular dynamics of K6Rb6Tl6Hg7Au7F32, polymorph F1

Classical molecular dynamics in a learned interatomic potential, by velocity Verlet with stochastic rescaling of the velocities and of the cell, which sample the constant-temperature, constant-pressure ensemble. It asks whether the structure survives heat, where it melts, and how its atoms move. The nuclei are classical, which overstates the heat capacity and the expansion of light or stiffly bound atoms near room temperature, and understates their motion. The potential has no explicit electrons or spins. The runs last tens of picoseconds in small boxes, so surviving them shows that nothing happens quickly, and says nothing of slow decomposition.

Polymorph F1 has several orderings. Only F1-27 was run, and it stands for orderings that have 94% of the weight at 300 K. No run is long enough for the orderings to come to equilibrium, so each keeps the one that it began with unless atoms are seen to move.

### The box

Relaxed again in the learned potential, the cell has 64 atoms, with a = 6.940, b = 11.164 and c = 16.743 Å, α = 109.5°, β = 97.0° and γ = 94.9°. Its volume is 18.798 Å³ per atom, the same as in r²SCAN+rVV10. This is the smallest cell with its shortest edges, and all directions below refer to it.

| Atom | Element | x | y | z |
| --- | --- | --- | --- | --- |
| 1 | K | 0.3148 | 0.6309 | 0.1285 |
| 2 | Rb | 0.4239 | 0.0340 | 0.3743 |
| 3 | Rb | 0.9031 | 0.5378 | 0.2691 |
| 4 | Rb | 0.9124 | 0.2777 | 0.0392 |
| 5 | Tl | 0.9609 | 0.9482 | 0.4496 |
| 6 | K | 0.4188 | 0.9147 | 0.0750 |
| 7 | Tl | 0.4521 | 0.6933 | 0.3520 |
| 8 | Tl | 0.7849 | 0.1509 | 0.2157 |
| 9 | Tl | 0.1120 | 0.0622 | 0.7292 |
| 10 | Tl | 0.8322 | 0.5919 | 0.9907 |
| 11 | Tl | 0.7758 | 0.2553 | 0.5649 |
| 12 | Rb | 0.0971 | 0.3236 | 0.4085 |
| 13 | K | 0.6240 | 0.8784 | 0.5940 |
| 14 | Rb | 0.0944 | 0.6802 | 0.5328 |
| 15 | K | 0.3459 | 0.1337 | 0.9570 |
| 16 | K | 0.8950 | 0.8239 | 0.2048 |
| 17 | Rb | 0.3700 | 0.3028 | 0.1893 |
| 18 | K | 0.6112 | 0.4620 | 0.4555 |
| 19 | Hg | 0.7207 | 0.9151 | 0.8426 |
| 20 | Hg | 0.9226 | 0.8959 | 0.9869 |
| 21 | Hg | 0.2955 | 0.3524 | 0.6182 |
| 22 | Hg | 0.2345 | 0.7583 | 0.8130 |
| 23 | Hg | 0.3318 | 0.4280 | 0.9232 |
| 24 | Hg | 0.7502 | 0.2393 | 0.8182 |
| 25 | Hg | 0.5802 | 0.6219 | 0.6874 |
| 26 | Au | 0.0011 | 0.5559 | 0.7028 |
| 27 | Au | 0.3882 | 0.2552 | 0.7506 |
| 28 | Au | 0.6842 | 0.4072 | 0.7277 |
| 29 | Au | 0.3797 | 0.5273 | 0.7914 |
| 30 | Au | 0.0230 | 0.3058 | 0.7186 |
| 31 | Au | 0.0567 | 0.5456 | 0.8669 |
| 32 | Au | 0.7692 | 0.6839 | 0.8518 |
| 33 | F | 0.4576 | 0.2752 | 0.5097 |
| 34 | F | 0.2977 | 0.3848 | 0.0393 |
| 35 | F | 0.0076 | 0.2906 | 0.2112 |
| 36 | F | 0.5120 | 0.0680 | 0.2310 |
| 37 | F | 0.4210 | 0.8971 | 0.9223 |
| 38 | F | 0.9359 | 0.5575 | 0.1068 |
| 39 | F | 0.7524 | 0.2194 | 0.4320 |
| 40 | F | 0.6561 | 0.1143 | 0.8923 |
| 41 | F | 0.0168 | 0.9207 | 0.5990 |
| 42 | F | 0.6476 | 0.3928 | 0.9582 |
| 43 | F | 0.4616 | 0.8211 | 0.7219 |
| 44 | F | 0.3558 | 0.8168 | 0.4614 |
| 45 | F | 0.9424 | 0.4521 | 0.5578 |
| 46 | F | 0.0762 | 0.1867 | 0.5249 |
| 47 | F | 0.9894 | 0.0812 | 0.2895 |
| 48 | F | 0.7979 | 0.9652 | 0.1162 |
| 49 | F | 0.0444 | 0.2273 | 0.8819 |
| 50 | F | 0.3506 | 0.5207 | 0.5659 |
| 51 | F | 0.1335 | 0.0653 | 0.0523 |
| 52 | F | 0.6103 | 0.6855 | 0.0581 |
| 53 | F | 0.7258 | 0.6675 | 0.4180 |
| 54 | F | 0.2823 | 0.5366 | 0.3737 |
| 55 | F | 0.0809 | 0.7842 | 0.0671 |
| 56 | F | 0.2024 | 0.7379 | 0.2792 |
| 57 | F | 0.1315 | 0.9418 | 0.8084 |
| 58 | F | 0.6237 | 0.1709 | 0.1021 |
| 59 | F | 0.8019 | 0.0123 | 0.7427 |
| 60 | F | 0.5075 | 0.5542 | 0.2376 |
| 61 | F | 0.6324 | 0.8283 | 0.3156 |
| 62 | F | 0.6900 | 0.0455 | 0.5214 |
| 63 | F | 0.7148 | 0.3312 | 0.3028 |
| 64 | F | 0.7441 | 0.6718 | 0.6002 |

It was repeated 2×2×1 times, which gives 256 atoms and a box 13.7 Å wide at its narrowest. The time step was 2 fs, set by the lightest atom.

### Heating until it flows

Three independent runs began at 100 K and were heated at 20 K/ps at zero pressure, with the cell free to change size and shape. The first run's table has every element. Each row is a mean over 2 ps. An element's order is the projection of its 20 strongest Bragg amplitudes on those of the crystal at rest, Re Σ F(hkl) F₀(hkl)* / Σ |F₀(hkl)|². Vibration lowers it gently, and melting takes it to 0. Its move is the mean squared shift, in Å², of its atoms' mean positions since two rows before. The order counts as lost from where its mean over the atoms stays under 0.25, which sliding layers or turning groups can bring about too. The box flows from where every element's move stays over 1.5 Å².

| T (K) | Enthalpy (meV/atom) | V (Å³/atom) | K order | Rb order | Tl order | Hg order | Au order | F order | Mean order | K move | Rb move | Tl move | Hg move | Au move | F move |
| --- | --- | --- | --- | --- | --- | --- | --- | --- | --- | --- | --- | --- | --- | --- | --- |
| 120 | 0.0 | 19.007 | 0.99 | 0.98 | 0.98 | 0.99 | 0.98 | 0.97 | 0.98 | 0.00 | 0.00 | 0.00 | 0.00 | 0.00 | 0.00 |
| 160 | 10.4 | 19.046 | 0.98 | 0.98 | 0.98 | 0.98 | 0.98 | 0.97 | 0.97 | 0.00 | 0.00 | 0.00 | 0.00 | 0.00 | 0.00 |
| 200 | 18.7 | 19.047 | 0.97 | 0.97 | 0.96 | 0.97 | 0.97 | 0.96 | 0.96 | 0.00 | 0.00 | 0.01 | 0.00 | 0.01 | 0.02 |
| 240 | 30.8 | 19.119 | 0.96 | 0.96 | 0.96 | 0.97 | 0.97 | 0.95 | 0.96 | 0.00 | 0.01 | 0.00 | 0.00 | 0.00 | 0.01 |
| 280 | 44.0 | 19.268 | 0.95 | 0.94 | 0.92 | 0.95 | 0.95 | 0.88 | 0.91 | 0.03 | 0.04 | 0.04 | 0.03 | 0.04 | 0.11 |
| 320 | 55.0 | 19.385 | 0.92 | 0.87 | 0.87 | 0.92 | 0.93 | 0.78 | 0.84 | 0.07 | 0.14 | 0.08 | 0.05 | 0.04 | 0.22 |
| 360 | 64.9 | 19.266 | 0.93 | 0.88 | 0.85 | 0.91 | 0.92 | 0.76 | 0.83 | 0.03 | 0.05 | 0.06 | 0.03 | 0.02 | 0.22 |
| 400 | 75.1 | 19.489 | 0.90 | 0.87 | 0.79 | 0.88 | 0.90 | 0.67 | 0.77 | 0.07 | 0.14 | 0.14 | 0.09 | 0.09 | 0.33 |
| 440 | 86.9 | 19.532 | 0.85 | 0.86 | 0.74 | 0.85 | 0.89 | 0.59 | 0.71 | 0.07 | 0.10 | 0.11 | 0.06 | 0.05 | 0.24 |
| 480 | 101.9 | 19.690 | 0.89 | 0.84 | 0.76 | 0.85 | 0.87 | 0.65 | 0.75 | 0.04 | 0.13 | 0.06 | 0.06 | 0.04 | 0.17 |
| 520 | 113.1 | 19.788 | 0.85 | 0.84 | 0.76 | 0.82 | 0.86 | 0.62 | 0.73 | 0.12 | 0.17 | 0.10 | 0.09 | 0.06 | 0.29 |
| 560 | 125.5 | 19.973 | 0.82 | 0.80 | 0.79 | 0.82 | 0.83 | 0.60 | 0.71 | 0.13 | 0.26 | 0.09 | 0.07 | 0.08 | 0.22 |
| 600 | 134.6 | 19.954 | 0.84 | 0.84 | 0.73 | 0.82 | 0.80 | 0.59 | 0.70 | 0.08 | 0.11 | 0.10 | 0.10 | 0.08 | 0.23 |
| 640 | 154.8 | 20.015 | 0.74 | 0.68 | 0.62 | 0.77 | 0.71 | 0.38 | 0.54 | 0.43 | 0.54 | 0.34 | 0.20 | 0.20 | 0.75 |
| 680 | 166.9 | 20.185 | 0.73 | 0.75 | 0.59 | 0.76 | 0.71 | 0.41 | 0.56 | 0.27 | 0.25 | 0.16 | 0.21 | 0.28 | 0.80 |
| 720 | 174.4 | 20.349 | 0.70 | 0.66 | 0.47 | 0.66 | 0.55 | 0.35 | 0.48 | 0.47 | 0.50 | 0.42 | 0.41 | 0.38 | 0.81 |
| 760 | 187.3 | 20.415 | 0.62 | 0.59 | 0.52 | 0.61 | 0.46 | 0.35 | 0.46 | 0.36 | 0.46 | 0.46 | 0.53 | 0.45 | 0.96 |
| 800 | 197.2 | 20.261 | 0.58 | 0.52 | 0.43 | 0.59 | 0.36 | 0.26 | 0.38 | 0.48 | 0.50 | 0.55 | 0.59 | 0.69 | 1.41 |
| 840 | 211.5 | 20.271 | 0.54 | 0.52 | 0.41 | 0.53 | 0.25 | 0.23 | 0.34 | 0.42 | 0.61 | 0.59 | 0.39 | 1.49 | 2.10 |
| 880 | 231.3 | 20.843 | 0.45 | 0.48 | 0.35 | 0.43 | 0.15 | 0.14 | 0.25 | 0.77 | 0.54 | 0.69 | 0.81 | 1.42 | 2.26 |
| 920 | 252.8 | 21.046 | 0.22 | 0.34 | 0.36 | 0.38 | 0.27 | 0.08 | 0.20 | 2.16 | 1.32 | 1.26 | 1.36 | 1.44 | 3.01 |
| 960 | 266.7 | 21.397 | 0.24 | 0.28 | 0.35 | 0.24 | 0.33 | 0.07 | 0.18 | 1.85 | 1.81 | 1.29 | 1.31 | 0.96 | 3.31 |
| 1000 | 270.9 | 21.666 | 0.22 | 0.23 | 0.25 | 0.16 | 0.35 | 0.03 | 0.13 | 3.02 | 4.40 | 2.16 | 1.77 | 2.04 | 4.54 |
| 1040 | 310.1 | 22.375 | 0.13 | 0.26 | 0.23 | 0.10 | 0.29 | 0.04 | 0.12 | 3.81 | 4.54 | 3.91 | 1.63 | 1.47 | 5.26 |
| 1080 | 317.2 | 22.371 | 0.10 | 0.16 | 0.19 | 0.08 | 0.17 | 0.01 | 0.08 | 4.36 | 1.86 | 2.94 | 4.03 | 1.46 | 7.31 |
| 1120 | 340.1 | 22.400 | 0.12 | 0.09 | 0.13 | 0.01 | 0.15 | 0.04 | 0.07 | 6.89 | 4.34 | 2.27 | 4.94 | 3.13 | 8.31 |
| 1160 | 356.9 | 22.572 | 0.08 | 0.08 | 0.13 | 0.10 | 0.19 | 0.04 | 0.08 | 6.16 | 7.61 | 2.68 | 5.26 | 4.94 | 9.08 |
| 1200 | 363.9 | 22.821 | 0.07 | 0.07 | 0.09 | 0.04 | 0.26 | 0.00 | 0.05 | 7.67 | 7.20 | 4.30 | 6.11 | 4.97 | 8.59 |
| 1240 | 395.4 | 23.078 | 0.09 | 0.08 | 0.14 | 0.10 | 0.26 | 0.00 | 0.07 | 5.63 | 5.56 | 4.41 | 5.08 | 6.78 | 9.37 |
| 1280 | 397.2 | 23.355 | 0.05 | 0.05 | 0.11 | 0.07 | 0.25 | 0.03 | 0.07 | 7.87 | 7.84 | 5.79 | 9.45 | 6.79 | 13.24 |
| 1320 | 447.3 | 24.782 | -0.02 | 0.06 | 0.06 | 0.04 | 0.17 | 0.02 | 0.04 | 9.67 | 11.38 | 6.42 | 8.08 | 7.76 | 13.09 |
| 1360 | 446.2 | 24.849 | -0.03 | 0.04 | 0.02 | 0.01 | 0.14 | -0.02 | 0.01 | 10.45 | 8.68 | 10.66 | 8.98 | 12.50 | 16.37 |
| 1400 | 449.9 | 24.339 | -0.02 | 0.02 | -0.04 | 0.04 | 0.09 | -0.03 | 0.00 | 16.55 | 10.99 | 13.26 | 11.31 | 12.16 | 17.21 |
| 1440 | 444.3 | 23.751 | 0.00 | 0.02 | 0.02 | 0.03 | 0.24 | -0.01 | 0.03 | 15.29 | 9.95 | 8.25 | 9.26 | 8.74 | 15.37 |

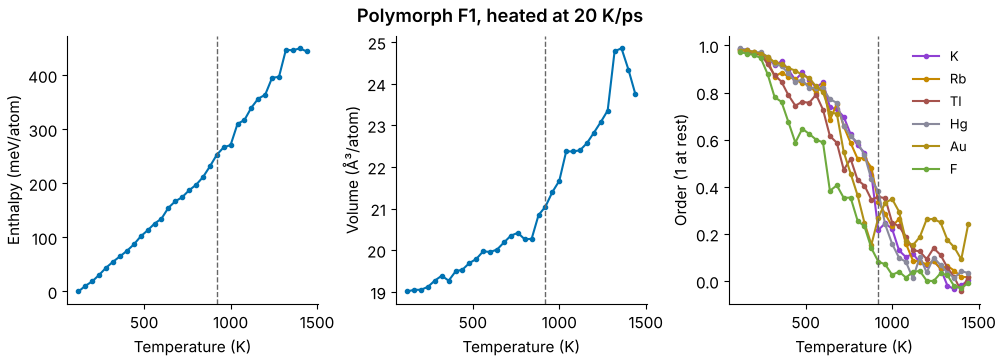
The enthalpy (from the first point), volume and each element's order as polymorph F1 is heated at 20 K/ps in the learned potential. The dashed line, at 920 K, is where the order's mean over the atoms falls under 0.25 for good.

Heated at 20 K/ps, the crystal lost its order at about 920 K, and all its atoms flowed from about 1120 K.

Another run, with the order's mean over the atoms, and the least move among the elements:

| T (K) | Enthalpy (meV/atom) | V (Å³/atom) | Mean order | Move |
| --- | --- | --- | --- | --- |
| 120 | 0.0 | 18.938 | 0.98 | 0.00 |
| 160 | 9.4 | 18.926 | 0.98 | 0.00 |
| 200 | 22.1 | 19.046 | 0.95 | 0.01 |
| 240 | 31.9 | 19.165 | 0.94 | 0.01 |
| 280 | 41.5 | 19.273 | 0.94 | 0.01 |
| 320 | 53.5 | 19.364 | 0.90 | 0.02 |
| 360 | 66.9 | 19.486 | 0.89 | 0.01 |
| 400 | 76.2 | 19.496 | 0.85 | 0.05 |
| 440 | 86.2 | 19.584 | 0.79 | 0.04 |
| 480 | 95.8 | 19.548 | 0.75 | 0.04 |
| 520 | 109.8 | 19.740 | 0.74 | 0.10 |
| 560 | 127.0 | 20.026 | 0.65 | 0.20 |
| 600 | 135.9 | 19.914 | 0.61 | 0.16 |
| 640 | 149.8 | 20.038 | 0.58 | 0.16 |
| 680 | 161.8 | 20.279 | 0.53 | 0.16 |
| 720 | 180.3 | 20.427 | 0.43 | 0.31 |
| 760 | 180.3 | 20.487 | 0.40 | 0.32 |
| 800 | 195.6 | 20.477 | 0.39 | 0.25 |
| 840 | 203.6 | 20.866 | 0.30 | 0.44 |
| 880 | 232.7 | 20.974 | 0.19 | 0.70 |
| 920 | 248.2 | 20.851 | 0.19 | 0.87 |
| 960 | 262.7 | 21.269 | 0.20 | 1.51 |
| 1000 | 288.1 | 21.116 | 0.08 | 1.69 |
| 1040 | 300.8 | 21.096 | 0.06 | 1.69 |
| 1080 | 312.0 | 21.681 | 0.08 | 1.82 |
| 1120 | 320.1 | 21.736 | 0.11 | 2.38 |
| 1160 | 332.5 | 22.136 | 0.08 | 2.73 |
| 1200 | 358.2 | 23.016 | 0.09 | 3.70 |
| 1240 | 377.0 | 22.867 | 0.07 | 3.76 |
| 1280 | 405.0 | 22.973 | 0.06 | 4.46 |
| 1320 | 417.3 | 22.851 | 0.06 | 3.16 |
| 1360 | 428.3 | 22.452 | 0.04 | 6.33 |
| 1400 | 448.1 | 23.610 | 0.02 | 8.05 |

Another run, with the order's mean over the atoms, and the least move among the elements:

| T (K) | Enthalpy (meV/atom) | V (Å³/atom) | Mean order | Move |
| --- | --- | --- | --- | --- |
| 120 | 0.0 | 19.014 | 0.98 | 0.00 |
| 160 | 9.7 | 19.012 | 0.97 | 0.00 |
| 200 | 21.0 | 19.145 | 0.96 | 0.00 |
| 240 | 30.3 | 19.164 | 0.96 | 0.00 |
| 280 | 44.1 | 19.244 | 0.94 | 0.00 |
| 320 | 56.2 | 19.394 | 0.90 | 0.02 |
| 360 | 64.9 | 19.474 | 0.89 | 0.01 |
| 400 | 74.3 | 19.441 | 0.86 | 0.01 |
| 440 | 89.2 | 19.531 | 0.85 | 0.04 |
| 480 | 101.6 | 19.523 | 0.81 | 0.02 |
| 520 | 110.3 | 19.573 | 0.79 | 0.02 |
| 560 | 125.8 | 19.811 | 0.74 | 0.05 |
| 600 | 136.6 | 19.971 | 0.68 | 0.09 |
| 640 | 148.9 | 20.099 | 0.71 | 0.10 |
| 680 | 165.3 | 20.051 | 0.66 | 0.15 |
| 720 | 172.6 | 20.282 | 0.59 | 0.23 |
| 760 | 182.4 | 20.537 | 0.57 | 0.19 |
| 800 | 197.6 | 20.470 | 0.52 | 0.38 |
| 840 | 206.9 | 20.673 | 0.44 | 0.41 |
| 880 | 229.2 | 20.789 | 0.32 | 0.58 |
| 920 | 248.9 | 20.781 | 0.25 | 0.98 |
| 960 | 273.4 | 20.828 | 0.18 | 1.61 |
| 1000 | 286.0 | 21.387 | 0.15 | 1.71 |
| 1040 | 309.6 | 22.021 | 0.09 | 1.87 |
| 1080 | 336.4 | 22.257 | 0.07 | 1.89 |
| 1120 | 334.2 | 22.629 | 0.08 | 3.55 |
| 1160 | 365.0 | 22.742 | 0.07 | 2.73 |
| 1200 | 363.4 | 22.584 | 0.05 | 2.68 |
| 1240 | 367.5 | 22.959 | 0.03 | 3.03 |
| 1280 | 391.5 | 23.577 | 0.02 | 3.53 |
| 1320 | 411.8 | 24.154 | 0.03 | 5.21 |
| 1360 | 432.3 | 24.396 | 0.03 | 5.96 |
| 1400 | 442.1 | 24.661 | 0.02 | 6.54 |
| 1440 | 443.9 | 24.753 | 0.01 | 10.55 |
| 1480 | 473.3 | 24.811 | 0.01 | 10.50 |

Read in the same way, the runs give:

| Run | Order lost (K) | Flows (K) |
| --- | --- | --- |
| 1 | 920 | 1120 |
| 2 | 880 | 960 |
| 3 | 920 | 960 |

Over 3 independent heating runs the order was lost at 907 ± 20 K. That error is the runs' scatter, and leaves out the potential's own. It is the standard error of the mean, or half the step between rows if that is larger.

The crystal was to be compared with its melt at 880 K, but by itself it had lost most of its order at 825 K, so those runs are set aside. So there is no melting point, and the heating gives only an upper bound on where this structure survives.

### Runs at fixed temperatures

Independent runs began from the crystal at rest. Each settled for 10 ps and was measured for 20 ps at zero pressure, and then ran for 20 ps in its mean cell with a weak thermostat, so that the vibrations are undisturbed. The temperatures were chosen from the runs above. The enthalpy is measured from the crystal at rest, and errors are from five blocks.

| T set (K) | T found (K) | Enthalpy (meV/atom) | V (Å³/atom) | a (Å) | b (Å) | c (Å) | α (°) | β (°) | γ (°) |
| --- | --- | --- | --- | --- | --- | --- | --- | --- | --- |
| 300 | 296 | 78.6 ± 0.2 | 19.361 ± 0.016 | 6.972 ± 0.021 | 11.245 ± 0.020 | 17.058 ± 0.043 | 109.64 ± 0.39 | 95.96 ± 0.28 | 95.78 ± 0.08 |
| 425 | 432 | 116.7 ± 1.7 | 19.575 ± 0.032 | 6.926 ± 0.020 | 11.314 ± 0.022 | 17.204 ± 0.072 | 108.26 ± 0.19 | 97.92 ± 0.25 | 95.77 ± 0.12 |
| 550 | 557 | 155.7 ± 2.0 | 19.965 ± 0.059 | 6.917 ± 0.023 | 11.303 ± 0.023 | 17.530 ± 0.045 | 108.64 ± 0.34 | 96.35 ± 0.53 | 95.41 ± 0.34 |
| 700 | 694 | 204.6 ± 3.6 | 20.497 ± 0.029 | 7.179 ± 0.043 | 11.289 ± 0.049 | 17.529 ± 0.084 | 109.49 ± 0.30 | 97.20 ± 0.33 | 96.00 ± 0.33 |
| 825 | 813 | 253.4 ± 3.6 | 21.289 ± 0.075 | 6.943 ± 0.034 | 11.585 ± 0.078 | 18.133 ± 0.041 | 107.14 ± 0.64 | 99.01 ± 0.61 | 94.72 ± 0.29 |

A run that is still changing shows a drift. These are successive tenths of each measured stretch, as the enthalpy in meV per atom and V in Å³ per atom.

| Tenth | 300 K | 425 K | 550 K | 700 K | 825 K |
| --- | --- | --- | --- | --- | --- |
| 1 | 79.1, 19.410 | 112.1, 19.537 | 159.0, 20.001 | 192.7, 20.241 | 260.7, 21.565 |
| 2 | 77.5, 19.372 | 118.5, 19.532 | 145.1, 19.830 | 203.9, 20.543 | 266.3, 21.523 |
| 3 | 78.4, 19.424 | 116.2, 19.504 | 148.3, 19.854 | 212.3, 20.720 | 264.5, 21.245 |
| 4 | 79.8, 19.295 | 116.0, 19.524 | 155.6, 19.761 | 207.3, 20.374 | 251.2, 21.156 |
| 5 | 77.5, 19.344 | 115.1, 19.569 | 162.4, 19.958 | 200.6, 20.441 | 248.1, 20.983 |
| 6 | 79.5, 19.414 | 115.4, 19.488 | 160.7, 19.950 | 195.7, 20.531 | 248.0, 21.201 |
| 7 | 80.4, 19.433 | 122.2, 19.642 | 155.7, 19.929 | 195.5, 20.375 | 256.4, 21.247 |
| 8 | 77.6, 19.318 | 124.3, 19.715 | 150.7, 20.020 | 205.9, 20.642 | 253.7, 21.422 |
| 9 | 77.4, 19.261 | 114.9, 19.673 | 158.0, 20.068 | 212.5, 20.623 | 243.5, 21.396 |
| 10 | 78.5, 19.340 | 112.6, 19.570 | 161.1, 20.275 | 219.5, 20.481 | 242.0, 21.158 |

Straight lines were put through the runs at 300, 425 and 550 K. They take the two coldest runs, and further ones for as long as the framework stands, no element diffuses and the relaxed frame stays within 3 meV per atom of the coldest's (below). A line's slope is Σ (T − T̄) y / Σ (T − T̄)², where T is the temperature found and Σ (T − T̄)² = 34081 K². With y = ln V, the volume's expansion is 3.990/34081 = 117 ± 22 × 10⁻⁶/K. The same for a, b and c gives -31 ± 17, 20 ± 15 and 104 ± 25 × 10⁻⁶/K. With y the enthalpy in meV, the heat capacity is 10060/34081 = 0.2952 meV/K per atom, or 3.43 ± 0.10 k. The errors are from the blocks' errors, or from the points' scatter about the line where that is larger. These are means over that range with classical nuclei, and a classical harmonic crystal has exactly 3 k. Here F's order falls from 0.70 to 0.38, so the slopes need not be those of the undisturbed crystal at 300 K.

### Whether it survives

The last frame of each run was relaxed at 0 K, cell and all. A crystal that only vibrated returns to its starting energy, one that gathered defects ends above it, and an end below it is a lower structure or distortion that this box can hold. The framework counts as standing if the order's mean over the atoms is over 0.2 and some element's is over 0.3.

| T (K) | K order | Rb order | Tl order | Hg order | Au order | F order | Mean order | Relaxed energy (meV/atom) | Relaxed V (Å³/atom) | Atoms off their sites |
| --- | --- | --- | --- | --- | --- | --- | --- | --- | --- | --- |
| 300 | 0.93 | 0.86 | 0.84 | 0.89 | 0.92 | 0.70 | 0.79 | 0.7 | 18.858 | 1 Rb, 3 Tl, 1 Hg, 1 Au, 23 F |
| 425 | 0.89 | 0.84 | 0.78 | 0.87 | 0.90 | 0.66 | 0.76 | -0.6 | 18.859 | 7 K, 8 Rb, 7 Tl, 2 Hg, 1 Au, 46 F |
| 550 | 0.57 | 0.62 | 0.54 | 0.68 | 0.63 | 0.38 | 0.50 | 2.2 | 18.981 | 13 K, 10 Rb, 10 Tl, 12 Hg, 14 Au, 81 F |
| 700 | 0.35 | 0.24 | 0.31 | 0.30 | 0.70 | 0.09 | 0.24 | 12.2 | 19.231 | 18 K, 20 Rb, 19 Tl, 24 Hg, 20 Au, 109 F |
| 825 | -0.01 | 0.10 | 0.12 | 0.24 | 0.18 | -0.04 | 0.05 | 18.6 | 19.550 | 24 K, 24 Rb, 20 Tl, 27 Hg, 28 Au, 118 F |

The framework stood for 50 ps at 300, 425, 550 and 700 K. It lost most or all of its order at 825 K, whether by melting, by groups that turn or slide, or by a change of structure. That from 425 K ended 0.6 meV per atom below the starting structure, with 71 atoms more than 0.7 Å from any starting site of their element. That from 825 K ended 18.6 meV per atom above the starting structure, with 241 atoms more than 0.7 Å from any starting site of their element, and 300, 550 and 700 K gave a higher state too. At 700 K a fifth or more of every element lay over 0.7 Å from any starting site of that element once the last frame was relaxed, as when a layer or chain slides or a part of the box changes its form. Most K atoms were at some time over 1 Å from their first site at 550 K, though no D was resolved. Wide swings, groups that turn or tilt, and a few hops can each do that. Most Rb atoms were at some time over 1 Å from their first site at 550 K, though no D was resolved. Wide swings, groups that turn or tilt, and a few hops can each do that. Most Tl atoms were at some time over 1 Å from their first site at 550 K, though no D was resolved. Wide swings, groups that turn or tilt, and a few hops can each do that. Most Hg atoms were at some time over 1 Å from their first site at 550 K, though no D was resolved. Wide swings, groups that turn or tilt, and a few hops can each do that. Most Au atoms were at some time over 1 Å from their first site at 550 K, though no D was resolved. Wide swings, groups that turn or tilt, and a few hops can each do that. F diffused through the standing framework at 700 K, with D = 4.9 × 10⁻⁶ cm²/s at 700 K, which may include some of that shift. F changed place at 550 K without travelling far, whether by hops, by groups that turn or by a part that slid. Most F atoms were at some time over 1 Å from their first site at 425 K, though no D was resolved. Wide swings, groups that turn or tilt, and a few hops can each do that.

Lost order needn't be melting: an element whose atoms stay, or that keeps a reflection well above chance (2/√atoms), is still ordered, as when groups turn or layers or chains slide. Its size is the Bragg amplitude per atom, at most 1, over three frames from the last fifth of the run, and only reflections over chance or 0.5 at rest are searched.

| T (K) | element | atoms | beyond 2 Å | beyond 6 Å | its strongest reflection | at rest | at the end | chance can give |
| --- | --- | --- | --- | --- | --- | --- | --- | --- |
| 825 | K | 24 | 21 | 4 | 2 -3 7 | 0.57 | 0.32 | 0.41 |
| 825 | Rb | 24 | 22 | 4 | 1 2 2 | 0.75 | 0.46 | 0.41 |
| 825 | Tl | 24 | 16 | 3 | 1 2 2 | 0.47 | 0.48 | 0.41 |
| 825 | Hg | 28 | 23 | 3 | 0 0 1 | 0.75 | 0.72 | 0.38 |
| 825 | Au | 28 | 22 | 0 | 0 0 1 | 0.93 | 0.91 | 0.38 |
| 825 | F | 128 | 118 | 23 | 1 3 0 | 0.22 | 0.19 | 0.18 |

### Thermal motion

The atoms' paths were followed over the last 40 ps of each run.

The mean squared displacement of K, in Å²:

| Time (ps) | 300 K | 425 K | 550 K | 700 K | 825 K |
| --- | --- | --- | --- | --- | --- |
| 0.05 | 0.042 | 0.060 | 0.076 | 0.099 | 0.118 |
| 0.10 | 0.113 | 0.164 | 0.211 | 0.278 | 0.333 |
| 0.15 | 0.151 | 0.226 | 0.301 | 0.409 | 0.500 |
| 0.25 | 0.162 | 0.256 | 0.359 | 0.517 | 0.670 |
| 0.45 | 0.183 | 0.301 | 0.446 | 0.667 | 0.930 |
| 0.75 | 0.195 | 0.325 | 0.511 | 0.809 | 1.201 |
| 1.35 | 0.191 | 0.325 | 0.597 | 0.983 | 1.614 |
| 2.30 | 0.187 | 0.335 | 0.671 | 1.185 | 2.168 |
| 4.00 | 0.196 | 0.352 | 0.790 | 1.455 | 3.253 |
| 6.00 | 0.193 | 0.368 | 0.908 | 1.853 | 4.523 |
| 8.00 | 0.199 | 0.371 | 0.937 | 2.023 | 5.691 |
| 10.00 | 0.202 | 0.362 | 0.995 | 2.275 | 7.043 |
| 12.00 | 0.206 | 0.421 | 1.104 | 2.447 | 8.241 |
| 14.00 | 0.226 | 0.381 | 1.071 | 2.739 | 10.073 |
| 16.00 | 0.212 | 0.384 | 0.991 | 2.836 | 11.433 |

The mean squared displacement of Rb, in Å²:

| Time (ps) | 300 K | 425 K | 550 K | 700 K | 825 K |
| --- | --- | --- | --- | --- | --- |
| 0.05 | 0.021 | 0.031 | 0.040 | 0.050 | 0.062 |
| 0.10 | 0.071 | 0.103 | 0.133 | 0.167 | 0.199 |
| 0.15 | 0.126 | 0.184 | 0.238 | 0.302 | 0.361 |
| 0.25 | 0.197 | 0.297 | 0.393 | 0.513 | 0.631 |
| 0.45 | 0.230 | 0.360 | 0.506 | 0.704 | 0.930 |
| 0.75 | 0.252 | 0.391 | 0.561 | 0.835 | 1.226 |
| 1.35 | 0.238 | 0.396 | 0.608 | 0.996 | 1.695 |
| 2.30 | 0.240 | 0.405 | 0.664 | 1.207 | 2.268 |
| 4.00 | 0.245 | 0.405 | 0.746 | 1.550 | 3.387 |
| 6.00 | 0.247 | 0.435 | 0.782 | 1.893 | 4.627 |
| 8.00 | 0.259 | 0.431 | 0.885 | 2.240 | 5.831 |
| 10.00 | 0.265 | 0.426 | 0.922 | 2.682 | 7.216 |
| 12.00 | 0.267 | 0.452 | 0.941 | 2.981 | 8.481 |
| 14.00 | 0.275 | 0.430 | 1.013 | 3.313 | 10.247 |
| 16.00 | 0.279 | 0.459 | 0.962 | 3.569 | 11.765 |

The mean squared displacement of Tl, in Å²:

| Time (ps) | 300 K | 425 K | 550 K | 700 K | 825 K |
| --- | --- | --- | --- | --- | --- |
| 0.05 | 0.009 | 0.013 | 0.017 | 0.022 | 0.029 |
| 0.10 | 0.029 | 0.042 | 0.056 | 0.071 | 0.088 |
| 0.15 | 0.055 | 0.080 | 0.105 | 0.135 | 0.164 |
| 0.25 | 0.107 | 0.158 | 0.208 | 0.270 | 0.331 |
| 0.45 | 0.169 | 0.253 | 0.346 | 0.460 | 0.601 |
| 0.75 | 0.180 | 0.271 | 0.405 | 0.569 | 0.814 |
| 1.35 | 0.160 | 0.262 | 0.426 | 0.678 | 1.091 |
| 2.30 | 0.159 | 0.278 | 0.480 | 0.802 | 1.475 |
| 4.00 | 0.171 | 0.285 | 0.525 | 1.000 | 2.123 |
| 6.00 | 0.180 | 0.305 | 0.606 | 1.140 | 2.859 |
| 8.00 | 0.170 | 0.318 | 0.688 | 1.307 | 3.404 |
| 10.00 | 0.191 | 0.337 | 0.765 | 1.589 | 4.122 |
| 12.00 | 0.197 | 0.343 | 0.822 | 1.758 | 4.773 |
| 14.00 | 0.212 | 0.335 | 0.927 | 1.895 | 5.474 |
| 16.00 | 0.214 | 0.351 | 0.913 | 2.133 | 5.998 |

The mean squared displacement of Hg, in Å²:

| Time (ps) | 300 K | 425 K | 550 K | 700 K | 825 K |
| --- | --- | --- | --- | --- | --- |
| 0.05 | 0.009 | 0.013 | 0.018 | 0.023 | 0.032 |
| 0.10 | 0.030 | 0.043 | 0.057 | 0.074 | 0.096 |
| 0.15 | 0.056 | 0.080 | 0.105 | 0.139 | 0.177 |
| 0.25 | 0.104 | 0.149 | 0.198 | 0.270 | 0.346 |
| 0.45 | 0.156 | 0.229 | 0.318 | 0.468 | 0.629 |
| 0.75 | 0.156 | 0.242 | 0.379 | 0.599 | 0.905 |
| 1.35 | 0.143 | 0.227 | 0.422 | 0.736 | 1.273 |
| 2.30 | 0.140 | 0.231 | 0.470 | 0.900 | 1.742 |
| 4.00 | 0.146 | 0.251 | 0.565 | 1.141 | 2.521 |
| 6.00 | 0.153 | 0.245 | 0.622 | 1.430 | 3.370 |
| 8.00 | 0.152 | 0.274 | 0.727 | 1.618 | 4.057 |
| 10.00 | 0.158 | 0.291 | 0.751 | 1.909 | 4.842 |
| 12.00 | 0.168 | 0.276 | 0.828 | 2.116 | 5.685 |
| 14.00 | 0.171 | 0.294 | 0.948 | 2.205 | 6.631 |
| 16.00 | 0.168 | 0.292 | 1.052 | 2.460 | 6.911 |

The mean squared displacement of Au, in Å²:

| Time (ps) | 300 K | 425 K | 550 K | 700 K | 825 K |
| --- | --- | --- | --- | --- | --- |
| 0.05 | 0.009 | 0.013 | 0.018 | 0.023 | 0.032 |
| 0.10 | 0.029 | 0.042 | 0.056 | 0.072 | 0.091 |
| 0.15 | 0.050 | 0.072 | 0.096 | 0.125 | 0.155 |
| 0.25 | 0.084 | 0.121 | 0.164 | 0.219 | 0.272 |
| 0.45 | 0.127 | 0.181 | 0.265 | 0.359 | 0.470 |
| 0.75 | 0.136 | 0.200 | 0.335 | 0.478 | 0.687 |
| 1.35 | 0.126 | 0.194 | 0.386 | 0.603 | 0.994 |
| 2.30 | 0.120 | 0.196 | 0.456 | 0.710 | 1.396 |
| 4.00 | 0.127 | 0.210 | 0.561 | 0.853 | 1.994 |
| 6.00 | 0.122 | 0.205 | 0.679 | 1.015 | 2.673 |
| 8.00 | 0.130 | 0.211 | 0.811 | 1.129 | 3.131 |
| 10.00 | 0.129 | 0.222 | 0.937 | 1.311 | 3.757 |
| 12.00 | 0.132 | 0.225 | 1.013 | 1.311 | 4.374 |
| 14.00 | 0.150 | 0.230 | 1.052 | 1.453 | 4.703 |
| 16.00 | 0.131 | 0.238 | 1.328 | 1.483 | 5.074 |

The mean squared displacement of F, in Å²:

| Time (ps) | 300 K | 425 K | 550 K | 700 K | 825 K |
| --- | --- | --- | --- | --- | --- |
| 0.05 | 0.067 | 0.095 | 0.125 | 0.159 | 0.191 |
| 0.10 | 0.128 | 0.186 | 0.250 | 0.332 | 0.408 |
| 0.15 | 0.155 | 0.233 | 0.320 | 0.439 | 0.553 |
| 0.25 | 0.190 | 0.298 | 0.417 | 0.598 | 0.776 |
| 0.45 | 0.242 | 0.386 | 0.550 | 0.826 | 1.137 |
| 0.75 | 0.264 | 0.431 | 0.652 | 1.045 | 1.550 |
| 1.35 | 0.263 | 0.464 | 0.770 | 1.353 | 2.208 |
| 2.30 | 0.272 | 0.524 | 0.921 | 1.758 | 3.117 |
| 4.00 | 0.294 | 0.628 | 1.111 | 2.422 | 4.661 |
| 6.00 | 0.305 | 0.731 | 1.363 | 3.064 | 6.249 |
| 8.00 | 0.324 | 0.787 | 1.520 | 3.596 | 7.667 |
| 10.00 | 0.363 | 0.862 | 1.670 | 4.162 | 9.092 |
| 12.00 | 0.367 | 0.929 | 1.902 | 4.775 | 10.450 |
| 14.00 | 0.392 | 0.909 | 2.129 | 5.326 | 11.549 |
| 16.00 | 0.393 | 0.954 | 2.284 | 5.955 | 12.854 |

U is the variance of an atom's position along one direction, for the atoms that kept to one site, with their mean position over each picosecond within 1 Å of it, and B = 8π²U is the thermal factor that diffraction would measure. Their errors are from the scatter among copies of one site, and from how far the run was off its temperature, and are doubled, since the copies don't move independently. The counts and the furthest move compare an atom's mean position in the last picosecond with that in the first, so they leave out vibration and fast turning. D is a sixth of the slope of the mean squared displacement, between a tenth and four tenths of the run. It is resolved if it's over three times its error, from resampling the atoms, and ten atoms went beyond 2 Å, or if it's over twice its error and five went beyond 6 Å. The element then diffuses if two went beyond 6 Å, and otherwise D is an upper limit. Short of that, it changes place if any atom went beyond 2 Å, and strays if over a quarter of its atoms didn't keep to one site. Otherwise it vibrates, off its site if half its atoms ended over 0.5 Å from any. The box counts as shifted if a fifth of every element went beyond 2 Å, or lay off its sites once relaxed (half, if that changed the energy by over 1.5 meV per atom). U and B are then upper limits, and only an element that went half as far again as any other gets a D. A run that lost its order gets no D, which would not be this crystal's.

| T (K) | Element | Atoms | Kept one site | Median from a site (Å) | U (Å²) | B (Å²) | Over 2 Å | Over 6 Å | Furthest (Å) | D (cm²/s) | Verdict |
| --- | --- | --- | --- | --- | --- | --- | --- | --- | --- | --- | --- |
| 300 | K | 24 | 24 | 0.31 | 0.0336 ± 0.0033 | 2.65 ± 0.26 | 0 | 0 | 0.6 | not resolved | vibrates |
| 300 | Rb | 24 | 20 | 0.37 | 0.0398 ± 0.0043 | 3.14 ± 0.34 | 0 | 0 | 0.7 | not resolved | vibrates |
| 300 | Tl | 24 | 23 | 0.37 | 0.0298 ± 0.0026 | 2.35 ± 0.21 | 0 | 0 | 0.9 | not resolved | vibrates |
| 300 | Hg | 28 | 27 | 0.25 | 0.0253 ± 0.0018 | 2.00 ± 0.14 | 0 | 0 | 0.6 | not resolved | vibrates |
| 300 | Au | 28 | 26 | 0.23 | 0.0218 ± 0.0017 | 1.72 ± 0.14 | 0 | 0 | 0.9 | not resolved | vibrates |
| 300 | F | 128 | 93 | 0.38 | 0.0408 ± 0.0020 | 3.22 ± 0.16 | 5 | 0 | 2.6 | not resolved | changes place |
| 425 | K | 24 | 22 | 0.39 | 0.0552 ± 0.0043 | 4.36 ± 0.34 | 0 | 0 | 0.9 | not resolved | vibrates |
| 425 | Rb | 24 | 19 | 0.35 | 0.0658 ± 0.0039 | 5.20 ± 0.30 | 0 | 0 | 1.2 | not resolved | vibrates |
| 425 | Tl | 24 | 15 | 0.38 | 0.0347 ± 0.0022 | 2.74 ± 0.17 | 0 | 0 | 1.7 | not resolved | strays |
| 425 | Hg | 28 | 25 | 0.26 | 0.0394 ± 0.0027 | 3.11 ± 0.21 | 0 | 0 | 1.7 | not resolved | vibrates |
| 425 | Au | 28 | 27 | 0.27 | 0.0357 ± 0.0030 | 2.81 ± 0.24 | 0 | 0 | 0.7 | not resolved | vibrates |
| 425 | F | 128 | 61 | 0.41 | 0.0603 ± 0.0028 | 4.76 ± 0.22 | 4 | 0 | 3.3 | not resolved | changes place |
| 550 | K | 24 | 6 | 0.62 | 0.1030 ± 0.0182 | 8.14 ± 1.44 | 2 | 0 | 2.5 | not resolved | changes place |
| 550 | Rb | 24 | 5 | 0.70 | 0.0943 ± 0.0103 | 7.45 ± 0.81 | 0 | 0 | 2.0 | not resolved | strays |
| 550 | Tl | 24 | 5 | 0.70 | 0.0770 ± 0.0142 | 6.08 ± 1.12 | 2 | 0 | 2.1 | not resolved | changes place |
| 550 | Hg | 28 | 5 | 0.53 | 0.0837 ± 0.0023 | 6.61 ± 0.18 | 2 | 0 | 2.5 | not resolved | changes place |
| 550 | Au | 28 | 10 | 0.60 | 0.0714 ± 0.0074 | 5.64 ± 0.59 | 4 | 0 | 3.3 | not resolved | changes place |
| 550 | F | 128 | 9 | 0.93 | 0.1059 ± 0.0088 | 8.36 ± 0.70 | 39 | 0 | 5.6 | at most 1.62e-6 ± 2.29e-7 | changes place |
| 700 | K | 24 | 1 | 0.96 | none | none | 5 | 0 | 5.3 | not given | box shifted |
| 700 | Rb | 24 | 0 | 1.49 | none | none | 11 | 0 | 5.6 | not given | box shifted |
| 700 | Tl | 24 | 0 | 1.03 | none | none | 9 | 0 | 4.1 | not given | box shifted |
| 700 | Hg | 28 | 0 | 1.71 | none | none | 8 | 0 | 3.5 | not given | box shifted |
| 700 | Au | 28 | 2 | 0.81 | none | none | 4 | 0 | 3.2 | not given | box shifted |
| 700 | F | 128 | 0 | 1.28 | none | none | 92 | 6 | 9.3 | 4.85e-6 ± 5.43e-7 | diffuses |
| 825 | K | 24 | 0 | 2.71 | none | none | 21 | 4 | 8.9 | not given | order lost |
| 825 | Rb | 24 | 0 | 2.55 | none | none | 22 | 4 | 9.0 | not given | order lost |
| 825 | Tl | 24 | 0 | 2.34 | none | none | 16 | 3 | 9.4 | not given | order lost |
| 825 | Hg | 28 | 0 | 1.67 | none | none | 23 | 3 | 6.8 | not given | order lost |
| 825 | Au | 28 | 0 | 1.51 | none | none | 22 | 0 | 4.9 | not given | order lost |
| 825 | F | 128 | 0 | 1.52 | none | none | 118 | 23 | 10.8 | not given | order lost |

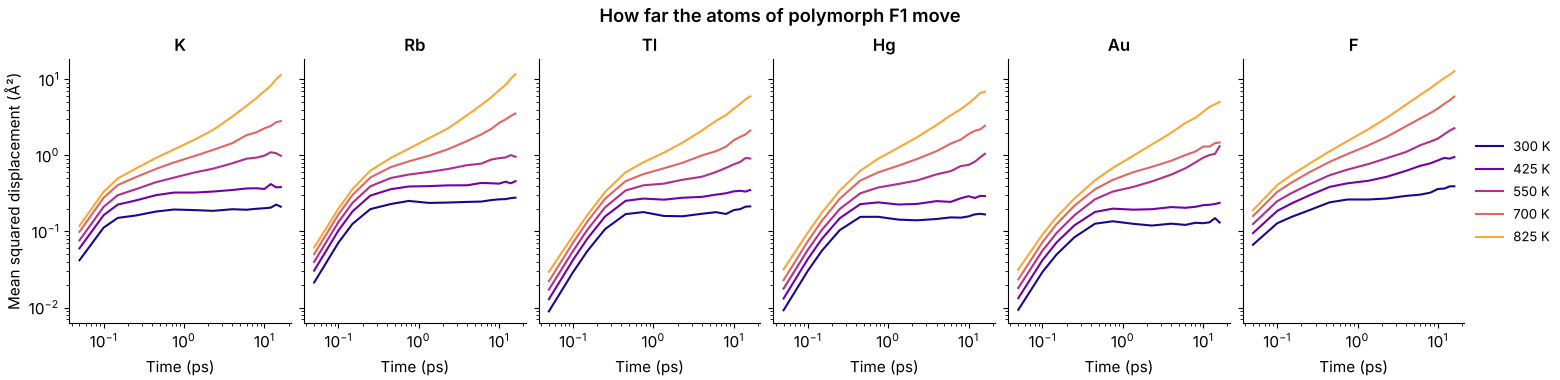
Each element's mean squared displacement against time in polymorph F1, with no defects put in. A level line is bounded motion, such as vibration or a group's turning, and one that keeps rising is hopping, diffusion or the sliding of layers or chains, or, in a run that lost its order, flow.

### Radial distributions

g(r) is the density of one element's atoms at a distance r from another's, over their mean density. It was gathered in the mean cell in steps of 0.05 Å, and is printed in steps of 0.1 Å from the first that isn't empty.

At 300 K:

| r (Å) | K–K | K–Rb | K–Tl | K–Hg | K–Au | K–F | Rb–Rb | Rb–Tl | Rb–Hg | Rb–Au | Rb–F | Tl–Tl | Tl–Hg | Tl–Au | Tl–F | Hg–Hg | Hg–Au | Hg–F | Au–Au | Au–F | F–F |
| --- | --- | --- | --- | --- | --- | --- | --- | --- | --- | --- | --- | --- | --- | --- | --- | --- | --- | --- | --- | --- | --- |
| 1.95 | 0 | 0 | 0 | 0 | 0 | 0 | 0 | 0 | 0 | 0 | 0 | 0 | 0 | 0 | 0.02 | 0 | 0 | 0.02 | 0 | 0 | 0 |
| 2.05 | 0 | 0 | 0 | 0 | 0 | 0 | 0 | 0 | 0 | 0 | 0 | 0 | 0 | 0 | 3.26 | 0 | 0 | 1.18 | 0 | 0.12 | 0 |
| 2.15 | 0 | 0 | 0 | 0 | 0 | 0.01 | 0 | 0 | 0 | 0 | 0 | 0 | 0 | 0 | 10.98 | 0 | 0 | 3.87 | 0 | 0.45 | 0 |
| 2.25 | 0 | 0 | 0 | 0 | 0 | 0.03 | 0 | 0 | 0 | 0 | 0 | 0 | 0 | 0 | 6.07 | 0 | 0 | 4.53 | 0 | 0.28 | 0 |
| 2.35 | 0 | 0 | 0 | 0 | 0 | 0.57 | 0 | 0 | 0 | 0 | 0.01 | 0 | 0 | 0 | 2.26 | 0 | 0 | 3.30 | 0 | 0.11 | 0 |
| 2.45 | 0 | 0 | 0 | 0 | 0 | 3.09 | 0 | 0 | 0 | 0 | 0.34 | 0 | 0 | 0.02 | 1.48 | 0.03 | 0.02 | 2.08 | 0 | 0.04 | 0.03 |
| 2.55 | 0 | 0 | 0 | 0 | 0 | 5.68 | 0 | 0 | 0 | 0 | 1.55 | 0 | 0 | 1.25 | 1.08 | 0.40 | 1.93 | 1.28 | 1.43 | 0.07 | 0.19 |
| 2.65 | 0 | 0 | 0 | 0 | 0 | 6.03 | 0 | 0 | 0 | 0 | 3.88 | 0 | 0 | 4.26 | 0.80 | 2.43 | 10.25 | 0.89 | 12.95 | 0.13 | 0.67 |
| 2.75 | 0 | 0 | 0 | 0 | 0 | 4.87 | 0 | 0 | 0 | 0 | 4.93 | 0 | 0.06 | 4.03 | 0.65 | 2.09 | 13.84 | 0.68 | 24.28 | 0.13 | 1.42 |
| 2.85 | 0 | 0 | 0 | 0 | 0 | 2.86 | 0 | 0 | 0 | 0 | 4.87 | 0 | 0.19 | 2.21 | 0.52 | 0.48 | 9.01 | 0.51 | 17.29 | 0.21 | 2.18 |
| 2.95 | 0 | 0 | 0 | 0 | 0 | 1.96 | 0 | 0 | 0 | 0 | 3.77 | 0 | 0.12 | 1.57 | 0.35 | 0.25 | 5.17 | 0.50 | 11.67 | 0.24 | 2.60 |
| 3.05 | 0 | 0 | 0.01 | 0.04 | 0 | 1.36 | 0 | 0 | 0 | 0 | 2.53 | 0 | 0.21 | 1.07 | 0.42 | 0.24 | 2.89 | 0.40 | 7.12 | 0.34 | 2.35 |
| 3.15 | 0.06 | 0.01 | 0 | 0.13 | 0 | 0.82 | 0 | 0 | 0.01 | 0 | 1.87 | 0 | 0.26 | 0.99 | 0.40 | 0.40 | 2.37 | 0.37 | 2.98 | 0.35 | 1.99 |
| 3.25 | 0.08 | 0.06 | 0.12 | 0.27 | 0 | 0.66 | 0 | 0.08 | 0.02 | 0.13 | 1.34 | 0 | 0.42 | 0.85 | 0.38 | 1.16 | 1.55 | 0.35 | 2.10 | 0.49 | 1.67 |
| 3.35 | 0.27 | 0.24 | 0.89 | 0.96 | 0 | 0.50 | 0.10 | 0.57 | 0.10 | 0.13 | 1.01 | 0 | 0.51 | 0.96 | 0.43 | 1.77 | 1.45 | 0.34 | 1.10 | 0.69 | 1.37 |
| 3.45 | 0.78 | 0.76 | 2.05 | 1.53 | 0 | 0.38 | 0.28 | 1.30 | 0.53 | 0.29 | 0.74 | 0.07 | 1.12 | 0.93 | 0.45 | 2.48 | 1.24 | 0.33 | 0.76 | 0.84 | 1.13 |
| 3.55 | 1.37 | 1.40 | 2.68 | 1.76 | 0.04 | 0.32 | 0.72 | 2.35 | 0.69 | 0.39 | 0.61 | 0.02 | 1.67 | 0.80 | 0.42 | 3.37 | 1.29 | 0.43 | 0.55 | 1.02 | 0.98 |
| 3.65 | 1.69 | 2.07 | 3.12 | 1.55 | 0.06 | 0.29 | 1.15 | 2.93 | 0.87 | 0.31 | 0.55 | 0.29 | 1.75 | 0.64 | 0.39 | 3.51 | 1.21 | 0.41 | 0.36 | 1.10 | 0.91 |
| 3.75 | 1.97 | 2.90 | 3.09 | 1.87 | 0.06 | 0.28 | 1.73 | 4.02 | 0.86 | 0.25 | 0.50 | 0.48 | 2.18 | 0.51 | 0.46 | 2.29 | 1.49 | 0.46 | 0.29 | 1.03 | 0.86 |
| 3.85 | 2.55 | 2.77 | 2.85 | 2.25 | 0.21 | 0.29 | 2.13 | 4.55 | 0.75 | 0.13 | 0.50 | 1.03 | 2.16 | 0.52 | 0.48 | 2.01 | 1.25 | 0.53 | 0.10 | 1.13 | 0.90 |
| 3.95 | 2.25 | 2.76 | 2.97 | 2.31 | 0.31 | 0.32 | 2.91 | 3.62 | 0.65 | 0.14 | 0.45 | 1.05 | 1.95 | 0.66 | 0.58 | 1.73 | 1.26 | 0.53 | 0.13 | 1.09 | 0.85 |
| 4.05 | 2.27 | 2.98 | 2.37 | 2.55 | 0.46 | 0.33 | 2.87 | 3.72 | 1.07 | 0.09 | 0.43 | 1.30 | 2.12 | 0.59 | 0.60 | 1.78 | 0.97 | 0.58 | 0.18 | 1.03 | 0.90 |
| 4.15 | 1.88 | 2.84 | 2.09 | 2.33 | 0.66 | 0.36 | 2.53 | 2.96 | 1.25 | 0.02 | 0.46 | 1.21 | 2.18 | 0.58 | 0.59 | 1.51 | 0.91 | 0.63 | 0.27 | 1.08 | 0.98 |
| 4.25 | 1.38 | 2.67 | 1.62 | 1.93 | 0.64 | 0.45 | 2.70 | 2.55 | 1.25 | 0.06 | 0.44 | 1.23 | 1.96 | 0.49 | 0.59 | 1.38 | 0.90 | 0.75 | 0.64 | 1.11 | 1.04 |
| 4.35 | 1.23 | 2.43 | 1.20 | 1.47 | 0.78 | 0.54 | 2.71 | 1.91 | 1.09 | 0.06 | 0.51 | 1.29 | 1.69 | 0.34 | 0.65 | 1.11 | 1.06 | 0.87 | 0.97 | 1.04 | 0.94 |
| 4.45 | 1.22 | 2.44 | 1.07 | 0.97 | 0.72 | 0.71 | 2.46 | 1.37 | 1.00 | 0.14 | 0.53 | 1.41 | 1.36 | 0.27 | 0.68 | 1.09 | 1.23 | 0.89 | 1.46 | 1.03 | 0.83 |
| 4.55 | 1.01 | 2.04 | 1.32 | 0.86 | 0.80 | 0.78 | 2.46 | 0.94 | 0.81 | 0.18 | 0.72 | 1.35 | 0.96 | 0.32 | 0.79 | 0.88 | 1.79 | 0.98 | 2.10 | 1.11 | 0.72 |
| 4.65 | 0.98 | 1.71 | 1.23 | 0.88 | 0.82 | 0.88 | 2.35 | 0.84 | 0.58 | 0.28 | 0.77 | 1.15 | 0.79 | 0.42 | 0.86 | 1.08 | 2.21 | 1.04 | 3.16 | 1.32 | 0.78 |
| 4.75 | 0.83 | 1.54 | 1.41 | 0.79 | 0.76 | 1.05 | 1.80 | 0.74 | 0.52 | 0.31 | 0.98 | 0.70 | 0.55 | 0.55 | 0.96 | 1.28 | 2.21 | 1.10 | 2.94 | 1.41 | 0.80 |
| 4.85 | 0.63 | 1.24 | 1.39 | 0.83 | 0.74 | 1.26 | 1.33 | 0.74 | 0.68 | 0.24 | 1.04 | 0.69 | 0.46 | 0.94 | 1.11 | 1.46 | 2.32 | 1.08 | 2.93 | 1.29 | 0.85 |
| 4.95 | 0.54 | 1.08 | 1.06 | 0.92 | 0.74 | 1.26 | 1.04 | 0.67 | 0.61 | 0.32 | 1.22 | 0.47 | 0.56 | 1.24 | 1.15 | 1.40 | 2.54 | 1.15 | 2.45 | 1.08 | 0.91 |
| 5.05 | 0.55 | 0.90 | 0.91 | 0.76 | 0.82 | 1.47 | 0.98 | 0.60 | 0.62 | 0.39 | 1.26 | 0.48 | 0.58 | 1.51 | 1.23 | 1.52 | 2.41 | 1.08 | 1.83 | 0.90 | 0.98 |
| 5.15 | 0.48 | 0.80 | 0.64 | 0.69 | 0.87 | 1.57 | 0.66 | 0.51 | 0.53 | 0.36 | 1.34 | 0.53 | 0.75 | 1.58 | 1.16 | 1.60 | 2.53 | 1.05 | 1.88 | 0.74 | 1.00 |
| 5.25 | 0.31 | 0.69 | 0.55 | 0.65 | 0.95 | 1.59 | 0.58 | 0.43 | 0.53 | 0.38 | 1.48 | 0.43 | 0.74 | 2.11 | 1.21 | 1.62 | 2.34 | 1.02 | 2.07 | 0.71 | 1.07 |
| 5.35 | 0.31 | 0.58 | 0.47 | 0.56 | 1.11 | 1.51 | 0.56 | 0.39 | 0.36 | 0.53 | 1.55 | 0.42 | 0.58 | 1.72 | 1.23 | 1.37 | 1.89 | 0.96 | 2.09 | 0.66 | 1.02 |
| 5.45 | 0.18 | 0.63 | 0.37 | 0.47 | 1.13 | 1.36 | 0.58 | 0.43 | 0.33 | 0.55 | 1.64 | 0.42 | 0.53 | 1.58 | 1.15 | 1.27 | 1.56 | 0.94 | 2.04 | 0.72 | 1.05 |
| 5.55 | 0.11 | 0.67 | 0.50 | 0.42 | 1.35 | 1.31 | 0.68 | 0.46 | 0.43 | 0.64 | 1.56 | 0.45 | 0.57 | 1.32 | 1.11 | 1.26 | 1.17 | 0.92 | 1.35 | 0.71 | 1.07 |
| 5.65 | 0.03 | 0.66 | 0.50 | 0.46 | 1.43 | 1.18 | 0.65 | 0.44 | 0.37 | 0.71 | 1.48 | 0.62 | 0.49 | 1.05 | 1.16 | 0.89 | 1.13 | 0.96 | 0.84 | 0.77 | 1.00 |
| 5.75 | 0.02 | 0.61 | 0.48 | 0.53 | 1.47 | 1.12 | 0.82 | 0.50 | 0.39 | 0.75 | 1.38 | 0.68 | 0.56 | 0.85 | 1.20 | 0.74 | 0.97 | 0.89 | 0.52 | 0.80 | 0.97 |
| 5.85 | 0.02 | 0.74 | 0.53 | 0.59 | 1.58 | 1.02 | 0.68 | 0.38 | 0.37 | 0.82 | 1.27 | 0.69 | 0.61 | 0.67 | 1.29 | 0.63 | 0.98 | 0.95 | 0.31 | 0.85 | 0.99 |
| 5.95 | 0.04 | 0.69 | 0.64 | 0.66 | 1.59 | 0.95 | 0.81 | 0.38 | 0.40 | 0.94 | 1.22 | 0.84 | 0.64 | 0.61 | 1.28 | 0.86 | 0.89 | 0.97 | 0.20 | 0.85 | 0.99 |

At 425 K:

| r (Å) | K–K | K–Rb | K–Tl | K–Hg | K–Au | K–F | Rb–Rb | Rb–Tl | Rb–Hg | Rb–Au | Rb–F | Tl–Tl | Tl–Hg | Tl–Au | Tl–F | Hg–Hg | Hg–Au | Hg–F | Au–Au | Au–F | F–F |
| --- | --- | --- | --- | --- | --- | --- | --- | --- | --- | --- | --- | --- | --- | --- | --- | --- | --- | --- | --- | --- | --- |
| 1.95 | 0 | 0 | 0 | 0 | 0 | 0 | 0 | 0 | 0 | 0 | 0 | 0 | 0 | 0 | 0.14 | 0 | 0 | 0.05 | 0 | 0.01 | 0 |
| 2.05 | 0 | 0 | 0 | 0 | 0 | 0 | 0 | 0 | 0 | 0 | 0 | 0 | 0 | 0 | 3.74 | 0 | 0 | 1.37 | 0 | 0.23 | 0 |
| 2.15 | 0 | 0 | 0 | 0 | 0 | 0 | 0 | 0 | 0 | 0 | 0 | 0 | 0 | 0 | 9.84 | 0 | 0 | 3.76 | 0 | 0.38 | 0 |
| 2.25 | 0 | 0 | 0 | 0 | 0 | 0.10 | 0 | 0 | 0 | 0 | 0 | 0 | 0 | 0 | 6.14 | 0 | 0 | 4.11 | 0 | 0.23 | 0 |
| 2.35 | 0 | 0 | 0 | 0 | 0 | 1.00 | 0 | 0 | 0 | 0 | 0.04 | 0 | 0 | 0 | 2.79 | 0 | 0 | 3.14 | 0 | 0.17 | 0 |
| 2.45 | 0 | 0 | 0 | 0 | 0 | 3.25 | 0 | 0 | 0 | 0 | 0.50 | 0 | 0 | 0.04 | 1.79 | 0 | 0.07 | 2.32 | 0.10 | 0.05 | 0.05 |
| 2.55 | 0 | 0 | 0 | 0 | 0 | 5.50 | 0 | 0 | 0 | 0 | 2.04 | 0 | 0 | 1.03 | 1.19 | 0.18 | 2.69 | 1.39 | 3.06 | 0.08 | 0.28 |
| 2.65 | 0 | 0 | 0 | 0 | 0 | 5.48 | 0 | 0 | 0 | 0 | 3.80 | 0 | 0 | 3.77 | 0.86 | 1.77 | 9.89 | 0.88 | 14.41 | 0.07 | 0.76 |
| 2.75 | 0 | 0 | 0 | 0 | 0 | 4.30 | 0 | 0 | 0 | 0 | 4.77 | 0 | 0 | 3.95 | 0.67 | 2.21 | 12.32 | 0.66 | 21.11 | 0.13 | 1.45 |
| 2.85 | 0 | 0 | 0 | 0 | 0 | 3.09 | 0 | 0 | 0 | 0 | 4.21 | 0 | 0.03 | 2.62 | 0.52 | 1.01 | 9.69 | 0.56 | 17.18 | 0.17 | 2.16 |
| 2.95 | 0 | 0 | 0 | 0 | 0 | 2.09 | 0 | 0 | 0 | 0 | 3.51 | 0 | 0.07 | 1.60 | 0.46 | 0.54 | 5.50 | 0.49 | 10.36 | 0.23 | 2.35 |
| 3.05 | 0.06 | 0.03 | 0 | 0.05 | 0 | 1.27 | 0 | 0 | 0 | 0 | 2.51 | 0 | 0.10 | 1.28 | 0.37 | 0.46 | 3.71 | 0.37 | 6.83 | 0.31 | 2.27 |
| 3.15 | 0.06 | 0.06 | 0.07 | 0.15 | 0 | 1.13 | 0.03 | 0.01 | 0.04 | 0.01 | 1.72 | 0 | 0.31 | 0.85 | 0.28 | 0.64 | 2.39 | 0.37 | 4.03 | 0.37 | 2.03 |
| 3.25 | 0.21 | 0.22 | 0.39 | 0.40 | 0 | 0.72 | 0.10 | 0.14 | 0.03 | 0.07 | 1.26 | 0 | 0.50 | 0.64 | 0.33 | 1.14 | 1.84 | 0.35 | 2.20 | 0.60 | 1.69 |
| 3.35 | 0.44 | 0.51 | 0.98 | 1.00 | 0.01 | 0.53 | 0.20 | 0.68 | 0.12 | 0.18 | 1.14 | 0 | 0.87 | 0.57 | 0.36 | 1.70 | 1.21 | 0.38 | 1.49 | 0.66 | 1.34 |
| 3.45 | 1.07 | 0.83 | 1.89 | 1.33 | 0.02 | 0.45 | 0.44 | 1.49 | 0.42 | 0.25 | 0.81 | 0.02 | 1.31 | 0.60 | 0.42 | 2.56 | 1.19 | 0.34 | 0.96 | 0.81 | 1.14 |
| 3.55 | 1.45 | 1.55 | 2.98 | 1.54 | 0.02 | 0.35 | 0.88 | 2.20 | 0.68 | 0.27 | 0.71 | 0.04 | 1.60 | 0.85 | 0.38 | 2.76 | 1.19 | 0.40 | 0.76 | 0.95 | 1.02 |
| 3.65 | 1.96 | 2.06 | 3.33 | 1.64 | 0.12 | 0.34 | 0.81 | 2.89 | 1.02 | 0.28 | 0.61 | 0.14 | 1.91 | 0.58 | 0.38 | 3.16 | 1.12 | 0.46 | 0.40 | 1.07 | 0.96 |
| 3.75 | 2.40 | 2.37 | 3.28 | 2.04 | 0.24 | 0.34 | 1.77 | 3.64 | 0.76 | 0.23 | 0.53 | 0.28 | 2.17 | 0.64 | 0.45 | 2.88 | 1.02 | 0.47 | 0.25 | 1.13 | 0.87 |
| 3.85 | 2.33 | 2.70 | 2.79 | 2.29 | 0.27 | 0.27 | 1.85 | 3.67 | 0.86 | 0.18 | 0.51 | 0.65 | 2.17 | 0.67 | 0.44 | 2.17 | 1.04 | 0.48 | 0.33 | 1.10 | 0.86 |
| 3.95 | 2.08 | 2.81 | 2.25 | 2.24 | 0.37 | 0.34 | 2.88 | 4.24 | 0.87 | 0.14 | 0.46 | 0.99 | 2.04 | 0.75 | 0.56 | 1.46 | 1.34 | 0.56 | 0.24 | 1.10 | 0.88 |
| 4.05 | 1.83 | 2.47 | 2.12 | 2.17 | 0.45 | 0.37 | 2.31 | 2.97 | 0.90 | 0.12 | 0.53 | 0.91 | 2.16 | 0.60 | 0.61 | 1.53 | 0.96 | 0.59 | 0.34 | 1.08 | 0.86 |
| 4.15 | 1.83 | 2.57 | 2.01 | 2.35 | 0.47 | 0.36 | 2.64 | 2.64 | 1.05 | 0.10 | 0.52 | 1.14 | 2.15 | 0.63 | 0.56 | 1.49 | 1.10 | 0.67 | 0.47 | 1.03 | 0.89 |
| 4.25 | 1.37 | 2.58 | 1.39 | 1.72 | 0.64 | 0.48 | 2.96 | 2.12 | 0.91 | 0.03 | 0.54 | 1.09 | 1.66 | 0.62 | 0.65 | 1.33 | 1.10 | 0.74 | 0.89 | 0.97 | 1.00 |
| 4.35 | 1.10 | 2.41 | 1.39 | 1.49 | 0.72 | 0.54 | 2.97 | 1.82 | 1.03 | 0.10 | 0.64 | 1.20 | 1.60 | 0.48 | 0.69 | 1.40 | 1.22 | 0.78 | 1.09 | 1.04 | 0.93 |
| 4.45 | 0.73 | 2.33 | 1.44 | 1.32 | 0.80 | 0.65 | 2.67 | 1.53 | 0.76 | 0.08 | 0.64 | 1.63 | 1.33 | 0.46 | 0.72 | 1.08 | 1.41 | 0.90 | 1.71 | 1.15 | 0.87 |
| 4.55 | 1.01 | 2.03 | 1.28 | 1.11 | 0.79 | 0.69 | 2.26 | 1.31 | 0.73 | 0.19 | 0.66 | 1.22 | 0.96 | 0.38 | 0.76 | 1.37 | 1.67 | 0.93 | 2.35 | 1.13 | 0.83 |
| 4.65 | 0.82 | 1.88 | 1.59 | 1.04 | 0.89 | 0.85 | 2.18 | 1.18 | 0.67 | 0.24 | 0.78 | 1.29 | 0.77 | 0.42 | 0.78 | 1.33 | 2.02 | 1.02 | 2.70 | 1.29 | 0.82 |
| 4.75 | 0.76 | 1.66 | 1.47 | 0.96 | 0.83 | 1.00 | 1.77 | 0.98 | 0.68 | 0.32 | 0.87 | 1.12 | 0.60 | 0.70 | 1.00 | 1.38 | 2.22 | 1.09 | 2.55 | 1.35 | 0.84 |
| 4.85 | 0.55 | 1.39 | 1.31 | 0.89 | 0.73 | 1.13 | 1.48 | 0.88 | 0.81 | 0.25 | 0.98 | 0.75 | 0.56 | 0.90 | 0.99 | 1.31 | 2.54 | 1.08 | 2.53 | 1.24 | 0.88 |
| 4.95 | 0.61 | 1.15 | 1.08 | 0.83 | 0.88 | 1.34 | 1.03 | 0.86 | 0.76 | 0.29 | 1.15 | 0.72 | 0.58 | 1.14 | 1.14 | 1.25 | 2.45 | 1.18 | 2.62 | 1.14 | 0.92 |
| 5.05 | 0.55 | 0.99 | 0.79 | 0.68 | 0.87 | 1.46 | 0.90 | 0.79 | 0.63 | 0.39 | 1.27 | 0.68 | 0.63 | 1.55 | 1.21 | 1.36 | 2.44 | 1.10 | 1.93 | 0.91 | 0.95 |
| 5.15 | 0.47 | 0.81 | 0.62 | 0.63 | 0.97 | 1.58 | 0.80 | 0.61 | 0.64 | 0.40 | 1.40 | 0.53 | 0.73 | 1.74 | 1.22 | 1.30 | 2.55 | 1.03 | 1.87 | 0.79 | 1.02 |
| 5.25 | 0.33 | 0.67 | 0.55 | 0.65 | 0.91 | 1.65 | 0.84 | 0.46 | 0.45 | 0.42 | 1.49 | 0.56 | 0.75 | 1.85 | 1.16 | 1.29 | 2.27 | 1.08 | 2.24 | 0.67 | 1.03 |
| 5.35 | 0.36 | 0.55 | 0.37 | 0.53 | 1.03 | 1.47 | 0.67 | 0.57 | 0.44 | 0.48 | 1.53 | 0.49 | 0.75 | 1.63 | 1.20 | 1.52 | 2.06 | 1.07 | 1.99 | 0.68 | 1.01 |
| 5.45 | 0.28 | 0.64 | 0.43 | 0.52 | 1.03 | 1.35 | 0.67 | 0.54 | 0.42 | 0.52 | 1.60 | 0.51 | 0.62 | 1.26 | 1.23 | 1.40 | 1.67 | 0.91 | 1.88 | 0.65 | 1.01 |
| 5.55 | 0.25 | 0.61 | 0.45 | 0.51 | 1.24 | 1.27 | 0.60 | 0.43 | 0.36 | 0.71 | 1.48 | 0.55 | 0.53 | 1.14 | 1.19 | 1.10 | 1.30 | 0.98 | 1.44 | 0.70 | 1.04 |
| 5.65 | 0.10 | 0.74 | 0.44 | 0.54 | 1.30 | 1.17 | 0.73 | 0.48 | 0.36 | 0.58 | 1.40 | 0.61 | 0.46 | 0.96 | 1.25 | 1.01 | 1.05 | 0.92 | 0.73 | 0.75 | 1.01 |
| 5.75 | 0.08 | 0.67 | 0.51 | 0.55 | 1.49 | 1.17 | 0.61 | 0.44 | 0.33 | 0.62 | 1.31 | 0.66 | 0.53 | 0.76 | 1.22 | 0.88 | 0.97 | 0.93 | 0.51 | 0.80 | 0.99 |
| 5.85 | 0.11 | 0.73 | 0.52 | 0.67 | 1.49 | 1.05 | 0.67 | 0.50 | 0.38 | 0.85 | 1.24 | 0.56 | 0.58 | 0.78 | 1.23 | 0.71 | 0.97 | 0.97 | 0.39 | 0.83 | 0.99 |
| 5.95 | 0.12 | 0.67 | 0.74 | 0.61 | 1.59 | 0.94 | 0.66 | 0.47 | 0.38 | 0.86 | 1.17 | 0.70 | 0.56 | 0.66 | 1.30 | 0.88 | 0.96 | 0.99 | 0.32 | 0.89 | 1.03 |

At 550 K:

| r (Å) | K–K | K–Rb | K–Tl | K–Hg | K–Au | K–F | Rb–Rb | Rb–Tl | Rb–Hg | Rb–Au | Rb–F | Tl–Tl | Tl–Hg | Tl–Au | Tl–F | Hg–Hg | Hg–Au | Hg–F | Au–Au | Au–F | F–F |
| --- | --- | --- | --- | --- | --- | --- | --- | --- | --- | --- | --- | --- | --- | --- | --- | --- | --- | --- | --- | --- | --- |
| 1.95 | 0 | 0 | 0 | 0 | 0 | 0 | 0 | 0 | 0 | 0 | 0 | 0 | 0 | 0 | 0.22 | 0 | 0 | 0.15 | 0 | 0.03 | 0 |
| 2.05 | 0 | 0 | 0 | 0 | 0 | 0 | 0 | 0 | 0 | 0 | 0 | 0 | 0 | 0 | 3.66 | 0 | 0 | 1.56 | 0 | 0.43 | 0 |
| 2.15 | 0 | 0 | 0 | 0 | 0 | 0.02 | 0 | 0 | 0 | 0 | 0 | 0 | 0 | 0 | 8.65 | 0 | 0 | 3.89 | 0 | 0.46 | 0 |
| 2.25 | 0 | 0 | 0 | 0 | 0 | 0.29 | 0 | 0 | 0 | 0 | 0 | 0 | 0 | 0 | 5.87 | 0 | 0 | 4.11 | 0 | 0.30 | 0 |
| 2.35 | 0 | 0 | 0 | 0 | 0 | 1.47 | 0 | 0 | 0 | 0 | 0.12 | 0 | 0 | 0 | 3.01 | 0 | 0 | 3.11 | 0.04 | 0.20 | 0.01 |
| 2.45 | 0 | 0 | 0 | 0 | 0 | 3.56 | 0 | 0 | 0 | 0 | 0.86 | 0 | 0 | 0.08 | 1.94 | 0.04 | 0.22 | 2.02 | 0.44 | 0.22 | 0.10 |
| 2.55 | 0 | 0 | 0 | 0 | 0 | 4.97 | 0 | 0 | 0 | 0 | 2.18 | 0 | 0 | 1.35 | 1.42 | 0.51 | 3.18 | 1.32 | 4.89 | 0.16 | 0.32 |
| 2.65 | 0 | 0 | 0 | 0 | 0 | 4.75 | 0 | 0 | 0 | 0 | 3.54 | 0 | 0 | 2.95 | 0.95 | 1.56 | 9.79 | 0.99 | 14.96 | 0.18 | 0.81 |
| 2.75 | 0 | 0 | 0 | 0 | 0 | 3.82 | 0 | 0 | 0 | 0 | 4.34 | 0 | 0 | 2.86 | 0.73 | 1.73 | 11.80 | 0.68 | 21.19 | 0.17 | 1.41 |
| 2.85 | 0 | 0 | 0 | 0 | 0 | 2.69 | 0 | 0 | 0 | 0 | 4.06 | 0 | 0.06 | 2.03 | 0.70 | 1.74 | 9.45 | 0.55 | 14.42 | 0.21 | 1.84 |
| 2.95 | 0.03 | 0.03 | 0 | 0 | 0 | 2.07 | 0 | 0 | 0 | 0 | 3.28 | 0 | 0.11 | 1.34 | 0.58 | 1.05 | 5.59 | 0.44 | 8.80 | 0.27 | 2.24 |
| 3.05 | 0.06 | 0.11 | 0 | 0.03 | 0 | 1.36 | 0 | 0 | 0 | 0 | 2.45 | 0 | 0.10 | 1.15 | 0.58 | 0.85 | 3.38 | 0.42 | 5.77 | 0.39 | 2.25 |
| 3.15 | 0.09 | 0.20 | 0.06 | 0.13 | 0.10 | 1.00 | 0.03 | 0.06 | 0.04 | 0 | 1.87 | 0 | 0.41 | 0.83 | 0.45 | 1.15 | 2.05 | 0.38 | 3.01 | 0.44 | 2.04 |
| 3.25 | 0.48 | 0.40 | 0.12 | 0.37 | 0.06 | 0.94 | 0.16 | 0.20 | 0.06 | 0.02 | 1.44 | 0 | 0.64 | 0.82 | 0.50 | 1.41 | 1.51 | 0.42 | 1.85 | 0.55 | 1.65 |
| 3.35 | 0.73 | 0.65 | 0.64 | 0.76 | 0.13 | 0.69 | 0.30 | 0.77 | 0.15 | 0.04 | 1.16 | 0 | 0.84 | 0.81 | 0.37 | 1.99 | 1.48 | 0.46 | 1.37 | 0.67 | 1.45 |
| 3.45 | 0.73 | 0.95 | 1.55 | 1.05 | 0.21 | 0.57 | 0.43 | 1.44 | 0.32 | 0.12 | 0.88 | 0.12 | 1.34 | 0.90 | 0.42 | 2.60 | 1.29 | 0.46 | 1.03 | 0.76 | 1.24 |
| 3.55 | 1.21 | 1.50 | 2.32 | 1.53 | 0.29 | 0.51 | 0.99 | 2.44 | 0.58 | 0.13 | 0.75 | 0.18 | 1.50 | 0.99 | 0.37 | 2.50 | 1.02 | 0.48 | 0.89 | 0.81 | 1.08 |
| 3.65 | 1.50 | 1.80 | 2.98 | 1.76 | 0.35 | 0.49 | 1.17 | 3.16 | 0.67 | 0.13 | 0.64 | 0.30 | 1.86 | 0.84 | 0.38 | 2.73 | 0.96 | 0.53 | 0.56 | 0.87 | 0.95 |
| 3.75 | 1.64 | 2.25 | 2.90 | 1.91 | 0.44 | 0.48 | 1.47 | 4.06 | 0.92 | 0.14 | 0.59 | 0.62 | 2.25 | 0.93 | 0.41 | 2.27 | 1.05 | 0.51 | 0.65 | 1.03 | 0.96 |
| 3.85 | 2.17 | 2.69 | 3.28 | 2.11 | 0.30 | 0.51 | 1.73 | 3.97 | 1.08 | 0.19 | 0.53 | 0.72 | 2.05 | 0.86 | 0.44 | 2.20 | 1.10 | 0.56 | 0.71 | 0.94 | 0.92 |
| 3.95 | 1.94 | 2.79 | 2.49 | 1.89 | 0.46 | 0.47 | 2.47 | 4.13 | 1.20 | 0.15 | 0.56 | 0.85 | 1.91 | 0.78 | 0.44 | 2.21 | 1.16 | 0.57 | 0.72 | 1.02 | 0.87 |
| 4.05 | 1.86 | 2.68 | 2.61 | 1.87 | 0.46 | 0.52 | 2.51 | 3.27 | 1.14 | 0.18 | 0.56 | 0.83 | 2.02 | 0.80 | 0.41 | 1.97 | 1.36 | 0.67 | 0.73 | 1.07 | 0.82 |
| 4.15 | 1.72 | 2.44 | 2.34 | 1.73 | 0.53 | 0.53 | 2.49 | 2.59 | 1.03 | 0.18 | 0.57 | 0.85 | 1.65 | 0.68 | 0.53 | 1.71 | 1.33 | 0.70 | 0.84 | 1.05 | 0.87 |
| 4.25 | 1.74 | 2.36 | 1.84 | 1.99 | 0.44 | 0.61 | 2.61 | 2.25 | 1.11 | 0.19 | 0.52 | 0.94 | 1.55 | 0.73 | 0.52 | 1.49 | 1.52 | 0.74 | 1.11 | 1.09 | 0.90 |
| 4.35 | 1.33 | 2.31 | 1.62 | 1.46 | 0.44 | 0.61 | 2.23 | 1.63 | 0.92 | 0.25 | 0.60 | 0.91 | 1.39 | 0.67 | 0.56 | 1.23 | 1.30 | 0.81 | 1.04 | 1.14 | 0.88 |
| 4.45 | 1.62 | 2.19 | 1.61 | 1.47 | 0.50 | 0.64 | 2.00 | 1.26 | 0.78 | 0.30 | 0.56 | 1.22 | 1.09 | 0.65 | 0.67 | 1.38 | 1.42 | 0.83 | 1.58 | 1.20 | 0.85 |
| 4.55 | 1.26 | 2.00 | 1.42 | 1.23 | 0.49 | 0.77 | 1.94 | 1.26 | 0.62 | 0.30 | 0.66 | 1.06 | 1.07 | 0.80 | 0.70 | 1.23 | 1.48 | 0.91 | 1.70 | 1.26 | 0.81 |
| 4.65 | 0.85 | 1.48 | 1.50 | 1.06 | 0.57 | 0.83 | 2.05 | 1.12 | 0.65 | 0.24 | 0.72 | 0.85 | 0.77 | 0.72 | 0.80 | 1.08 | 1.73 | 1.00 | 2.24 | 1.33 | 0.79 |
| 4.75 | 0.74 | 1.60 | 1.32 | 0.96 | 0.49 | 0.99 | 1.67 | 1.15 | 0.59 | 0.24 | 0.84 | 0.76 | 0.73 | 0.86 | 0.90 | 1.23 | 1.84 | 1.08 | 2.04 | 1.38 | 0.80 |
| 4.85 | 0.61 | 1.42 | 1.41 | 0.73 | 0.57 | 1.15 | 1.52 | 0.89 | 0.56 | 0.29 | 0.96 | 0.59 | 0.86 | 0.91 | 1.01 | 1.41 | 2.03 | 1.05 | 2.37 | 1.35 | 0.88 |
| 4.95 | 0.55 | 1.03 | 1.02 | 0.76 | 0.76 | 1.22 | 1.18 | 0.93 | 0.57 | 0.31 | 1.00 | 0.59 | 0.95 | 0.92 | 1.15 | 1.44 | 1.85 | 1.12 | 2.08 | 1.14 | 0.94 |
| 5.05 | 0.43 | 1.29 | 0.81 | 0.73 | 0.82 | 1.33 | 1.36 | 0.82 | 0.42 | 0.37 | 1.17 | 0.52 | 0.93 | 1.11 | 1.17 | 1.46 | 2.07 | 1.11 | 2.35 | 1.00 | 1.00 |
| 5.15 | 0.44 | 1.14 | 0.79 | 0.54 | 0.95 | 1.41 | 1.19 | 0.66 | 0.43 | 0.45 | 1.29 | 0.46 | 0.75 | 1.24 | 1.20 | 1.39 | 2.17 | 1.04 | 2.28 | 0.83 | 1.06 |
| 5.25 | 0.31 | 1.01 | 0.67 | 0.63 | 0.97 | 1.49 | 0.98 | 0.63 | 0.32 | 0.40 | 1.37 | 0.56 | 0.87 | 1.35 | 1.28 | 1.59 | 2.33 | 1.01 | 2.09 | 0.77 | 1.01 |
| 5.35 | 0.40 | 0.85 | 0.60 | 0.53 | 1.20 | 1.38 | 1.01 | 0.48 | 0.30 | 0.50 | 1.49 | 0.46 | 0.60 | 1.22 | 1.27 | 1.32 | 2.19 | 1.06 | 2.05 | 0.75 | 1.03 |
| 5.45 | 0.36 | 0.91 | 0.58 | 0.53 | 1.11 | 1.41 | 0.79 | 0.44 | 0.33 | 0.51 | 1.44 | 0.55 | 0.54 | 1.21 | 1.36 | 1.33 | 1.91 | 1.04 | 2.07 | 0.71 | 1.04 |
| 5.55 | 0.26 | 0.68 | 0.49 | 0.61 | 1.38 | 1.32 | 0.84 | 0.44 | 0.36 | 0.63 | 1.45 | 0.69 | 0.50 | 1.05 | 1.30 | 1.32 | 1.67 | 1.01 | 1.27 | 0.78 | 1.02 |
| 5.65 | 0.25 | 0.76 | 0.54 | 0.47 | 1.33 | 1.21 | 0.82 | 0.42 | 0.28 | 0.65 | 1.38 | 0.55 | 0.49 | 1.15 | 1.30 | 1.01 | 1.48 | 0.98 | 1.07 | 0.77 | 0.99 |
| 5.75 | 0.23 | 0.65 | 0.60 | 0.53 | 1.53 | 1.16 | 0.86 | 0.47 | 0.31 | 0.70 | 1.30 | 0.55 | 0.54 | 1.01 | 1.24 | 1.17 | 1.37 | 1.00 | 0.70 | 0.81 | 1.01 |
| 5.85 | 0.26 | 0.56 | 0.61 | 0.51 | 1.52 | 1.04 | 0.78 | 0.40 | 0.28 | 0.84 | 1.23 | 0.66 | 0.48 | 1.04 | 1.23 | 1.07 | 1.16 | 0.93 | 0.56 | 0.83 | 1.02 |
| 5.95 | 0.35 | 0.63 | 0.58 | 0.62 | 1.51 | 0.97 | 0.65 | 0.41 | 0.41 | 0.81 | 1.21 | 0.84 | 0.52 | 1.03 | 1.20 | 0.95 | 1.12 | 0.99 | 0.46 | 0.88 | 1.00 |

At 700 K:

| r (Å) | K–K | K–Rb | K–Tl | K–Hg | K–Au | K–F | Rb–Rb | Rb–Tl | Rb–Hg | Rb–Au | Rb–F | Tl–Tl | Tl–Hg | Tl–Au | Tl–F | Hg–Hg | Hg–Au | Hg–F | Au–Au | Au–F | F–F |
| --- | --- | --- | --- | --- | --- | --- | --- | --- | --- | --- | --- | --- | --- | --- | --- | --- | --- | --- | --- | --- | --- |
| 1.85 | 0 | 0 | 0 | 0 | 0 | 0 | 0 | 0 | 0 | 0 | 0 | 0 | 0 | 0 | 0.01 | 0 | 0 | 0 | 0 | 0 | 0 |
| 1.95 | 0 | 0 | 0 | 0 | 0 | 0 | 0 | 0 | 0 | 0 | 0 | 0 | 0 | 0 | 0.47 | 0 | 0 | 0.25 | 0 | 0.03 | 0 |
| 2.05 | 0 | 0 | 0 | 0 | 0 | 0 | 0 | 0 | 0 | 0 | 0 | 0 | 0 | 0 | 4.11 | 0 | 0 | 1.76 | 0 | 0.34 | 0 |
| 2.15 | 0 | 0 | 0 | 0 | 0 | 0.02 | 0 | 0 | 0 | 0 | 0 | 0 | 0 | 0 | 7.66 | 0 | 0 | 4.25 | 0 | 0.49 | 0 |
| 2.25 | 0 | 0 | 0 | 0 | 0 | 0.47 | 0 | 0 | 0 | 0 | 0.02 | 0 | 0 | 0 | 5.87 | 0 | 0 | 3.97 | 0 | 0.38 | 0 |
| 2.35 | 0 | 0 | 0 | 0 | 0 | 1.61 | 0 | 0 | 0 | 0 | 0.22 | 0 | 0 | 0 | 3.09 | 0 | 0.02 | 2.91 | 0.04 | 0.28 | 0.02 |
| 2.45 | 0 | 0 | 0 | 0 | 0 | 3.54 | 0 | 0 | 0 | 0 | 1.12 | 0 | 0 | 0.16 | 1.93 | 0.18 | 0.23 | 1.91 | 0.67 | 0.18 | 0.10 |
| 2.55 | 0 | 0 | 0 | 0 | 0 | 4.43 | 0 | 0 | 0 | 0 | 2.37 | 0 | 0 | 1.18 | 1.46 | 0.55 | 3.40 | 1.26 | 5.46 | 0.17 | 0.32 |
| 2.65 | 0 | 0 | 0 | 0 | 0 | 4.18 | 0 | 0 | 0 | 0 | 3.71 | 0 | 0 | 2.83 | 1.10 | 1.88 | 8.65 | 0.84 | 16.21 | 0.20 | 0.71 |
| 2.75 | 0 | 0 | 0 | 0 | 0 | 3.67 | 0 | 0 | 0 | 0 | 4.07 | 0 | 0.02 | 2.68 | 0.90 | 1.92 | 10.42 | 0.65 | 20.42 | 0.21 | 1.31 |
| 2.85 | 0 | 0 | 0 | 0 | 0 | 2.77 | 0 | 0 | 0 | 0 | 3.74 | 0 | 0.14 | 2.39 | 0.74 | 1.55 | 7.92 | 0.58 | 15.43 | 0.25 | 1.72 |
| 2.95 | 0 | 0.03 | 0 | 0 | 0 | 1.89 | 0.03 | 0 | 0 | 0 | 2.91 | 0 | 0.09 | 1.84 | 0.67 | 1.17 | 5.98 | 0.46 | 10.15 | 0.30 | 2.06 |
| 3.05 | 0.09 | 0.08 | 0.09 | 0.01 | 0.01 | 1.53 | 0 | 0 | 0.03 | 0 | 2.39 | 0.03 | 0.19 | 1.23 | 0.53 | 0.89 | 3.84 | 0.41 | 6.15 | 0.38 | 2.10 |
| 3.15 | 0.15 | 0.32 | 0.16 | 0.16 | 0 | 1.20 | 0.26 | 0.12 | 0.09 | 0.03 | 1.80 | 0.06 | 0.31 | 1.14 | 0.43 | 1.18 | 2.47 | 0.44 | 3.12 | 0.42 | 2.00 |
| 3.25 | 0.33 | 0.65 | 0.33 | 0.29 | 0.05 | 0.97 | 0.38 | 0.19 | 0.15 | 0.06 | 1.48 | 0.22 | 0.43 | 1.12 | 0.48 | 1.43 | 2.19 | 0.48 | 1.56 | 0.54 | 1.82 |
| 3.35 | 0.62 | 0.99 | 0.62 | 0.64 | 0.12 | 0.83 | 0.67 | 0.60 | 0.26 | 0.08 | 1.13 | 0.10 | 0.84 | 0.90 | 0.45 | 1.86 | 1.84 | 0.48 | 1.27 | 0.60 | 1.52 |
| 3.45 | 1.07 | 1.56 | 1.44 | 0.95 | 0.17 | 0.71 | 1.00 | 1.02 | 0.47 | 0.08 | 0.94 | 0.71 | 0.98 | 0.66 | 0.43 | 2.01 | 1.33 | 0.48 | 0.93 | 0.72 | 1.35 |
| 3.55 | 1.26 | 1.91 | 1.97 | 1.27 | 0.23 | 0.62 | 1.59 | 1.70 | 0.72 | 0.21 | 0.77 | 0.62 | 1.19 | 0.72 | 0.39 | 2.33 | 1.60 | 0.45 | 0.61 | 0.74 | 1.17 |
| 3.65 | 1.28 | 2.05 | 2.50 | 1.62 | 0.40 | 0.64 | 1.48 | 2.42 | 0.90 | 0.16 | 0.68 | 1.11 | 1.49 | 0.84 | 0.36 | 2.66 | 1.26 | 0.51 | 0.62 | 0.83 | 1.05 |
| 3.75 | 1.63 | 2.42 | 2.80 | 1.92 | 0.35 | 0.54 | 1.65 | 3.05 | 1.26 | 0.19 | 0.65 | 1.24 | 1.57 | 0.74 | 0.38 | 1.94 | 1.42 | 0.53 | 0.49 | 0.89 | 0.96 |
| 3.85 | 1.62 | 2.40 | 2.84 | 2.08 | 0.30 | 0.51 | 1.76 | 3.50 | 1.32 | 0.20 | 0.64 | 1.45 | 1.57 | 0.68 | 0.42 | 2.25 | 1.14 | 0.61 | 0.49 | 0.93 | 0.88 |
| 3.95 | 2.06 | 2.57 | 2.95 | 1.80 | 0.38 | 0.58 | 1.90 | 3.26 | 1.32 | 0.18 | 0.60 | 1.19 | 1.80 | 0.69 | 0.41 | 1.79 | 1.20 | 0.60 | 0.34 | 0.92 | 0.86 |
| 4.05 | 1.70 | 2.81 | 2.97 | 1.85 | 0.59 | 0.52 | 2.19 | 3.13 | 1.31 | 0.18 | 0.56 | 1.22 | 1.52 | 0.56 | 0.47 | 1.87 | 1.18 | 0.59 | 0.60 | 1.10 | 0.90 |
| 4.15 | 1.72 | 2.39 | 2.54 | 1.80 | 0.56 | 0.53 | 2.14 | 2.90 | 1.21 | 0.21 | 0.66 | 1.30 | 1.69 | 0.63 | 0.45 | 1.65 | 1.27 | 0.68 | 0.68 | 1.02 | 0.89 |
| 4.25 | 1.48 | 1.90 | 2.34 | 1.58 | 0.56 | 0.62 | 2.18 | 2.28 | 1.01 | 0.19 | 0.59 | 1.21 | 1.65 | 0.65 | 0.56 | 1.72 | 1.31 | 0.72 | 0.91 | 1.11 | 0.94 |
| 4.35 | 1.23 | 1.78 | 1.91 | 1.35 | 0.56 | 0.65 | 1.87 | 1.83 | 1.04 | 0.25 | 0.61 | 1.63 | 1.25 | 0.56 | 0.59 | 1.46 | 1.25 | 0.75 | 1.07 | 1.04 | 0.90 |
| 4.45 | 1.14 | 1.94 | 1.69 | 1.22 | 0.52 | 0.74 | 1.58 | 1.86 | 0.85 | 0.21 | 0.64 | 1.17 | 1.03 | 0.71 | 0.68 | 1.15 | 1.50 | 0.83 | 1.44 | 1.19 | 0.87 |
| 4.55 | 1.26 | 1.76 | 1.92 | 1.16 | 0.53 | 0.78 | 1.86 | 1.64 | 0.78 | 0.20 | 0.77 | 0.98 | 1.03 | 0.68 | 0.70 | 1.23 | 1.49 | 0.87 | 1.90 | 1.27 | 0.79 |
| 4.65 | 0.99 | 1.41 | 1.60 | 1.02 | 0.55 | 0.79 | 1.43 | 1.61 | 0.74 | 0.18 | 0.79 | 0.78 | 0.98 | 0.66 | 0.84 | 1.28 | 1.72 | 0.89 | 2.41 | 1.32 | 0.80 |
| 4.75 | 1.03 | 1.34 | 1.32 | 0.72 | 0.54 | 0.90 | 1.49 | 1.32 | 0.62 | 0.21 | 0.90 | 0.93 | 0.99 | 0.85 | 0.98 | 1.58 | 2.02 | 0.99 | 2.92 | 1.36 | 0.84 |
| 4.85 | 0.79 | 1.27 | 1.01 | 0.71 | 0.54 | 0.96 | 1.34 | 1.00 | 0.58 | 0.20 | 1.05 | 0.57 | 0.84 | 0.93 | 1.09 | 1.41 | 1.99 | 1.04 | 2.51 | 1.29 | 0.87 |
| 4.95 | 0.66 | 1.07 | 1.07 | 0.78 | 0.57 | 1.13 | 1.19 | 1.03 | 0.61 | 0.23 | 1.07 | 0.51 | 0.97 | 0.97 | 1.20 | 1.57 | 2.25 | 1.03 | 2.56 | 1.15 | 0.96 |
| 5.05 | 0.69 | 0.98 | 0.73 | 0.60 | 0.68 | 1.16 | 1.02 | 0.84 | 0.55 | 0.30 | 1.12 | 0.48 | 1.05 | 1.17 | 1.17 | 1.64 | 2.15 | 1.01 | 2.23 | 0.95 | 0.98 |
| 5.15 | 0.41 | 1.11 | 0.70 | 0.53 | 0.79 | 1.25 | 0.96 | 0.69 | 0.56 | 0.31 | 1.27 | 0.59 | 0.75 | 1.23 | 1.38 | 1.52 | 2.23 | 1.02 | 2.15 | 0.93 | 0.98 |
| 5.25 | 0.54 | 1.03 | 0.65 | 0.56 | 1.03 | 1.36 | 1.03 | 0.61 | 0.43 | 0.32 | 1.36 | 0.60 | 0.86 | 1.20 | 1.40 | 1.44 | 2.20 | 1.00 | 2.13 | 0.86 | 1.02 |
| 5.35 | 0.62 | 1.05 | 0.62 | 0.52 | 0.98 | 1.32 | 0.83 | 0.55 | 0.37 | 0.39 | 1.42 | 0.42 | 0.71 | 1.28 | 1.36 | 1.44 | 2.20 | 1.02 | 2.00 | 0.74 | 1.04 |
| 5.45 | 0.41 | 0.85 | 0.51 | 0.45 | 1.08 | 1.37 | 0.97 | 0.58 | 0.41 | 0.56 | 1.40 | 0.33 | 0.68 | 0.96 | 1.29 | 1.35 | 1.68 | 0.99 | 1.79 | 0.77 | 1.01 |
| 5.55 | 0.45 | 0.90 | 0.41 | 0.51 | 1.18 | 1.37 | 0.76 | 0.54 | 0.36 | 0.58 | 1.42 | 0.26 | 0.69 | 1.01 | 1.30 | 1.18 | 1.69 | 0.98 | 1.44 | 0.81 | 1.02 |
| 5.65 | 0.46 | 0.89 | 0.53 | 0.54 | 1.34 | 1.27 | 0.83 | 0.53 | 0.49 | 0.53 | 1.36 | 0.44 | 0.59 | 0.92 | 1.24 | 1.10 | 1.40 | 0.99 | 1.24 | 0.80 | 1.00 |
| 5.75 | 0.41 | 0.83 | 0.50 | 0.50 | 1.29 | 1.18 | 0.72 | 0.54 | 0.44 | 0.85 | 1.30 | 0.48 | 0.57 | 0.80 | 1.18 | 1.25 | 1.48 | 0.96 | 0.76 | 0.82 | 1.03 |
| 5.85 | 0.42 | 0.81 | 0.44 | 0.57 | 1.47 | 1.13 | 0.91 | 0.48 | 0.49 | 0.88 | 1.26 | 0.57 | 0.56 | 0.89 | 1.20 | 1.16 | 1.23 | 0.98 | 0.50 | 0.81 | 1.06 |
| 5.95 | 0.58 | 0.77 | 0.52 | 0.61 | 1.44 | 1.12 | 0.81 | 0.52 | 0.46 | 1.01 | 1.19 | 0.58 | 0.64 | 0.78 | 1.25 | 1.17 | 1.18 | 1.02 | 0.52 | 0.88 | 1.01 |

At 825 K:

| r (Å) | K–K | K–Rb | K–Tl | K–Hg | K–Au | K–F | Rb–Rb | Rb–Tl | Rb–Hg | Rb–Au | Rb–F | Tl–Tl | Tl–Hg | Tl–Au | Tl–F | Hg–Hg | Hg–Au | Hg–F | Au–Au | Au–F | F–F |
| --- | --- | --- | --- | --- | --- | --- | --- | --- | --- | --- | --- | --- | --- | --- | --- | --- | --- | --- | --- | --- | --- |
| 1.85 | 0 | 0 | 0 | 0 | 0 | 0 | 0 | 0 | 0 | 0 | 0 | 0 | 0 | 0 | 0.01 | 0 | 0 | 0.01 | 0 | 0 | 0 |
| 1.95 | 0 | 0 | 0 | 0 | 0 | 0 | 0 | 0 | 0 | 0 | 0 | 0 | 0 | 0 | 0.58 | 0 | 0 | 0.41 | 0 | 0.09 | 0 |
| 2.05 | 0 | 0 | 0 | 0 | 0 | 0.01 | 0 | 0 | 0 | 0 | 0 | 0 | 0 | 0 | 4.83 | 0 | 0 | 1.83 | 0 | 0.55 | 0 |
| 2.15 | 0 | 0 | 0 | 0 | 0 | 0.06 | 0 | 0 | 0 | 0 | 0.01 | 0 | 0 | 0 | 7.75 | 0 | 0 | 3.86 | 0 | 0.51 | 0 |
| 2.25 | 0 | 0 | 0 | 0 | 0 | 0.63 | 0 | 0 | 0 | 0 | 0.03 | 0 | 0 | 0 | 5.40 | 0 | 0 | 3.62 | 0 | 0.50 | 0 |
| 2.35 | 0 | 0 | 0 | 0 | 0 | 1.88 | 0 | 0 | 0 | 0 | 0.27 | 0 | 0 | 0 | 3.16 | 0 | 0.02 | 2.71 | 0 | 0.44 | 0.04 |
| 2.45 | 0 | 0 | 0 | 0 | 0 | 3.46 | 0 | 0 | 0 | 0 | 1.15 | 0 | 0 | 0.26 | 2.12 | 0.11 | 0.67 | 1.92 | 0.91 | 0.24 | 0.11 |
| 2.55 | 0 | 0 | 0 | 0 | 0 | 4.13 | 0 | 0 | 0 | 0 | 2.47 | 0 | 0 | 1.24 | 1.44 | 0.34 | 4.23 | 1.31 | 7.40 | 0.20 | 0.38 |
| 2.65 | 0 | 0 | 0 | 0 | 0 | 4.05 | 0 | 0 | 0 | 0 | 3.44 | 0 | 0.02 | 1.91 | 1.21 | 1.39 | 9.53 | 0.85 | 16.25 | 0.21 | 0.70 |
| 2.75 | 0 | 0 | 0 | 0 | 0 | 3.41 | 0 | 0 | 0 | 0 | 3.83 | 0 | 0.08 | 2.06 | 0.98 | 1.22 | 9.93 | 0.63 | 17.50 | 0.21 | 1.20 |
| 2.85 | 0.08 | 0.02 | 0 | 0 | 0 | 2.60 | 0 | 0 | 0 | 0 | 3.50 | 0 | 0.16 | 1.27 | 0.88 | 1.66 | 8.71 | 0.55 | 16.38 | 0.22 | 1.74 |
| 2.95 | 0.28 | 0.03 | 0.02 | 0.06 | 0 | 2.24 | 0.03 | 0 | 0 | 0.01 | 3.02 | 0 | 0.21 | 0.93 | 0.78 | 1.37 | 6.26 | 0.40 | 8.86 | 0.27 | 1.95 |
| 3.05 | 0.29 | 0.06 | 0.06 | 0.10 | 0.01 | 1.63 | 0.03 | 0.02 | 0.03 | 0 | 2.26 | 0 | 0.30 | 0.78 | 0.69 | 1.45 | 4.34 | 0.48 | 6.12 | 0.29 | 2.00 |
| 3.15 | 0.48 | 0.23 | 0.23 | 0.12 | 0.01 | 1.27 | 0.15 | 0.08 | 0.05 | 0.04 | 1.73 | 0 | 0.36 | 0.72 | 0.57 | 1.57 | 2.79 | 0.40 | 3.97 | 0.39 | 1.88 |
| 3.25 | 0.63 | 0.40 | 0.36 | 0.32 | 0.07 | 1.09 | 0.20 | 0.35 | 0.04 | 0.01 | 1.41 | 0.20 | 0.76 | 0.65 | 0.51 | 1.87 | 2.45 | 0.40 | 2.77 | 0.53 | 1.68 |
| 3.35 | 1.26 | 0.63 | 1.16 | 0.66 | 0.12 | 0.91 | 0.35 | 0.49 | 0.29 | 0.10 | 1.24 | 0.29 | 1.15 | 0.76 | 0.46 | 1.71 | 2.05 | 0.37 | 2.18 | 0.57 | 1.52 |
| 3.45 | 1.74 | 0.86 | 1.35 | 1.04 | 0.13 | 0.76 | 0.81 | 1.06 | 0.45 | 0.16 | 1.06 | 0.50 | 1.33 | 0.72 | 0.38 | 2.05 | 1.41 | 0.44 | 1.75 | 0.60 | 1.35 |
| 3.55 | 2.05 | 1.23 | 2.11 | 1.30 | 0.16 | 0.70 | 0.93 | 1.89 | 0.51 | 0.20 | 0.91 | 0.72 | 1.33 | 0.67 | 0.42 | 2.07 | 1.59 | 0.45 | 1.35 | 0.78 | 1.17 |
| 3.65 | 2.08 | 1.55 | 2.75 | 1.33 | 0.17 | 0.61 | 1.20 | 2.51 | 0.97 | 0.32 | 0.83 | 0.90 | 1.56 | 0.59 | 0.39 | 2.39 | 1.33 | 0.53 | 1.41 | 0.74 | 1.13 |
| 3.75 | 2.00 | 1.87 | 2.69 | 1.55 | 0.23 | 0.61 | 1.86 | 3.03 | 1.07 | 0.32 | 0.69 | 1.22 | 1.58 | 0.67 | 0.40 | 2.18 | 1.31 | 0.55 | 1.24 | 0.83 | 0.99 |
| 3.85 | 2.50 | 2.09 | 2.80 | 1.52 | 0.23 | 0.58 | 1.99 | 3.25 | 1.24 | 0.30 | 0.62 | 1.08 | 1.64 | 0.59 | 0.39 | 2.20 | 1.28 | 0.50 | 0.99 | 0.91 | 0.97 |
| 3.95 | 2.34 | 2.07 | 2.55 | 1.71 | 0.29 | 0.59 | 2.03 | 3.00 | 1.23 | 0.33 | 0.59 | 1.35 | 1.58 | 0.61 | 0.43 | 1.90 | 1.17 | 0.60 | 1.08 | 0.84 | 0.84 |
| 4.05 | 2.21 | 2.08 | 2.44 | 1.41 | 0.34 | 0.62 | 2.24 | 2.87 | 1.20 | 0.32 | 0.59 | 1.14 | 1.32 | 0.64 | 0.45 | 2.16 | 1.07 | 0.64 | 1.39 | 0.92 | 0.92 |
| 4.15 | 2.80 | 2.19 | 2.28 | 1.44 | 0.36 | 0.62 | 1.85 | 2.97 | 1.28 | 0.37 | 0.58 | 0.93 | 1.31 | 0.69 | 0.48 | 1.65 | 1.29 | 0.64 | 1.08 | 1.02 | 0.92 |
| 4.25 | 1.89 | 2.07 | 2.18 | 1.14 | 0.37 | 0.66 | 1.98 | 2.54 | 1.27 | 0.31 | 0.59 | 1.04 | 1.15 | 0.59 | 0.54 | 1.59 | 1.20 | 0.70 | 1.53 | 0.98 | 0.96 |
| 4.35 | 1.86 | 1.81 | 1.86 | 1.02 | 0.36 | 0.64 | 2.03 | 2.06 | 1.17 | 0.39 | 0.57 | 1.19 | 1.12 | 0.69 | 0.61 | 1.59 | 1.26 | 0.75 | 1.54 | 1.05 | 0.94 |
| 4.45 | 1.93 | 1.65 | 2.26 | 0.93 | 0.45 | 0.74 | 2.01 | 1.87 | 1.11 | 0.35 | 0.65 | 1.25 | 0.95 | 0.75 | 0.63 | 1.40 | 1.39 | 0.77 | 1.62 | 1.11 | 0.90 |
| 4.55 | 1.44 | 1.60 | 1.87 | 0.85 | 0.44 | 0.77 | 1.36 | 1.94 | 1.05 | 0.44 | 0.70 | 0.89 | 0.99 | 0.70 | 0.73 | 1.34 | 1.63 | 0.81 | 2.32 | 1.20 | 0.86 |
| 4.65 | 1.30 | 1.65 | 1.88 | 0.90 | 0.45 | 0.86 | 1.55 | 1.83 | 0.99 | 0.42 | 0.79 | 0.84 | 0.79 | 0.75 | 0.87 | 1.66 | 1.87 | 0.93 | 2.14 | 1.25 | 0.86 |
| 4.75 | 0.96 | 1.38 | 1.55 | 0.74 | 0.46 | 0.98 | 1.40 | 1.58 | 0.88 | 0.46 | 0.81 | 0.83 | 0.85 | 0.74 | 0.99 | 1.33 | 1.93 | 0.94 | 1.95 | 1.22 | 0.90 |
| 4.85 | 1.31 | 1.22 | 1.12 | 0.65 | 0.42 | 1.09 | 1.36 | 1.26 | 0.76 | 0.42 | 0.89 | 0.89 | 0.71 | 0.82 | 1.05 | 1.53 | 2.28 | 0.94 | 2.12 | 1.13 | 0.88 |
| 4.95 | 1.01 | 1.12 | 1.10 | 0.72 | 0.53 | 1.12 | 1.13 | 1.16 | 0.66 | 0.40 | 0.99 | 0.57 | 0.56 | 0.95 | 1.09 | 1.54 | 2.22 | 0.99 | 1.98 | 1.07 | 0.95 |
| 5.05 | 0.97 | 1.08 | 0.85 | 0.60 | 0.47 | 1.26 | 1.16 | 0.97 | 0.73 | 0.48 | 1.11 | 0.61 | 0.65 | 1.14 | 1.14 | 1.62 | 2.55 | 1.00 | 1.94 | 0.98 | 0.95 |
| 5.15 | 0.74 | 0.84 | 0.72 | 0.48 | 0.58 | 1.31 | 1.13 | 0.79 | 0.65 | 0.45 | 1.22 | 0.50 | 0.62 | 1.05 | 1.24 | 1.50 | 2.40 | 1.00 | 2.21 | 0.87 | 1.00 |
| 5.25 | 0.81 | 0.89 | 0.64 | 0.50 | 0.75 | 1.33 | 0.86 | 0.75 | 0.63 | 0.62 | 1.36 | 0.57 | 0.64 | 1.02 | 1.32 | 1.70 | 2.47 | 0.95 | 2.29 | 0.79 | 0.98 |
| 5.35 | 0.75 | 0.77 | 0.66 | 0.51 | 0.83 | 1.37 | 0.82 | 0.61 | 0.52 | 0.55 | 1.36 | 0.41 | 0.69 | 1.05 | 1.39 | 1.62 | 2.31 | 1.01 | 2.00 | 0.76 | 1.01 |
| 5.45 | 0.78 | 0.76 | 0.59 | 0.56 | 0.86 | 1.30 | 0.73 | 0.69 | 0.60 | 0.54 | 1.39 | 0.48 | 0.47 | 1.02 | 1.38 | 1.44 | 1.97 | 1.00 | 1.69 | 0.75 | 1.06 |
| 5.55 | 0.51 | 0.79 | 0.50 | 0.46 | 0.96 | 1.33 | 0.85 | 0.53 | 0.54 | 0.71 | 1.39 | 0.44 | 0.60 | 0.87 | 1.31 | 1.40 | 1.64 | 1.01 | 1.29 | 0.76 | 1.03 |
| 5.65 | 0.84 | 0.76 | 0.51 | 0.49 | 0.90 | 1.23 | 0.82 | 0.67 | 0.51 | 0.79 | 1.36 | 0.47 | 0.53 | 0.85 | 1.27 | 1.39 | 1.71 | 0.91 | 1.09 | 0.78 | 0.99 |
| 5.75 | 0.86 | 0.67 | 0.52 | 0.54 | 1.06 | 1.24 | 0.79 | 0.56 | 0.53 | 0.80 | 1.31 | 0.41 | 0.62 | 0.84 | 1.23 | 1.06 | 1.42 | 0.96 | 1.05 | 0.73 | 1.04 |
| 5.85 | 0.71 | 0.74 | 0.47 | 0.57 | 1.07 | 1.22 | 0.59 | 0.56 | 0.56 | 0.94 | 1.23 | 0.50 | 0.57 | 0.79 | 1.25 | 1.07 | 1.30 | 0.94 | 0.87 | 0.76 | 1.03 |
| 5.95 | 0.71 | 0.83 | 0.45 | 0.60 | 1.19 | 1.10 | 0.88 | 0.57 | 0.64 | 0.97 | 1.16 | 0.58 | 0.83 | 0.82 | 1.17 | 1.15 | 1.23 | 1.01 | 0.68 | 0.88 | 1.03 |

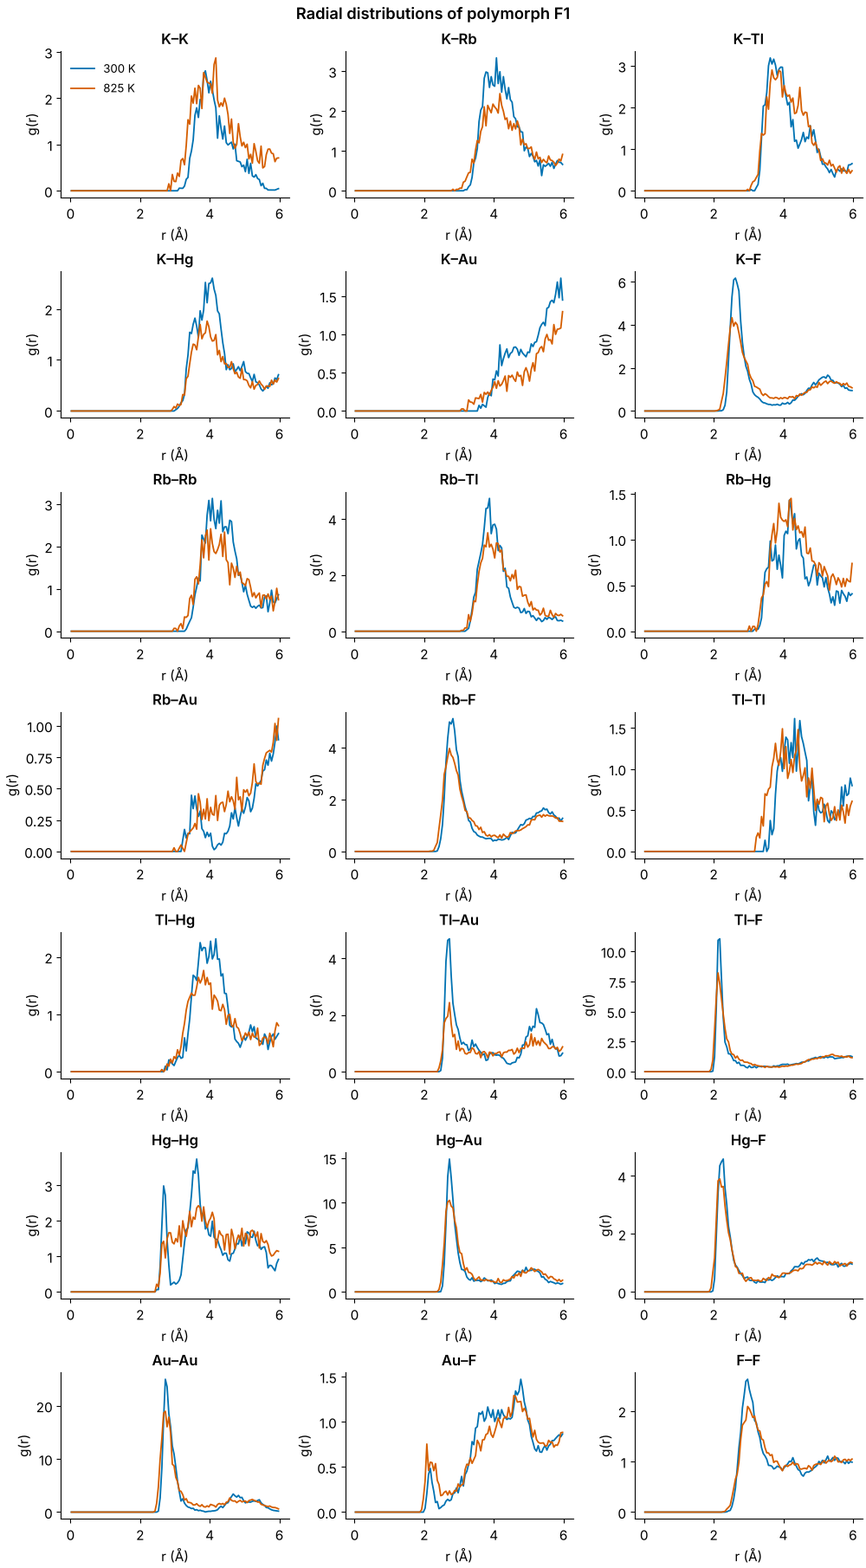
The radial distribution of each pair of elements in polymorph F1, at 300 and 825 K.

The number of neighbours is the integral of 4πr²ρ g(r) out to the minimum after the first peak, on the finer steps. A peak under 0.8 doesn't count, and a pair is left out unless g(r), smoothed, then falls to under 1 and under 0.6 of the peak within the range gathered.

| T (K) | Pair | Peak (Å) | Height | Minimum (Å) | Of the second round the first | Of the first round the second |
| --- | --- | --- | --- | --- | --- | --- |
| 300 | K–K | 3.88 | 2.6 | 5.80 | 2.67 | 2.67 |
| 550 | K–K | 3.83 | 2.2 | 5.80 | 2.71 | 2.71 |
| 700 | K–K | 3.98 | 2.1 | 5.75 | 2.76 | 2.76 |
| 825 | K–K | 4.17 | 2.9 | 5.55 | 3.61 | 3.61 |
| 300 | K–Rb | 4.08 | 3.3 | 5.40 | 4.08 | 4.08 |
| 425 | K–Rb | 3.93 | 3.0 | 5.40 | 4.02 | 4.02 |
| 550 | K–Rb | 3.88 | 2.9 | 5.85 | 4.63 | 4.63 |
| 825 | K–Rb | 4.17 | 2.4 | 5.80 | 3.72 | 3.72 |
| 300 | K–Tl | 3.62 | 3.2 | 5.50 | 3.74 | 3.74 |
| 425 | K–Tl | 3.68 | 3.9 | 5.40 | 3.65 | 3.65 |
| 550 | K–Tl | 3.88 | 3.6 | 5.60 | 3.91 | 3.91 |
| 700 | K–Tl | 3.98 | 3.1 | 5.55 | 3.84 | 3.84 |
| 300 | K–Hg | 4.08 | 2.6 | 5.55 | 3.72 | 3.19 |
| 425 | K–Hg | 3.88 | 2.5 | 5.60 | 3.80 | 3.26 |
| 550 | K–Hg | 3.88 | 2.2 | 5.70 | 3.65 | 3.13 |
| 700 | K–Hg | 3.88 | 2.1 | 5.45 | 3.02 | 2.59 |
| 825 | K–Hg | 3.93 | 1.8 | 5.60 | 2.65 | 2.27 |
| 300 | K–F | 2.62 | 6.2 | 3.70 | 7.27 | 1.36 |
| 425 | K–F | 2.58 | 5.9 | 3.85 | 7.48 | 1.40 |
| 550 | K–F | 2.58 | 5.1 | 3.95 | 7.65 | 1.43 |
| 700 | K–F | 2.53 | 4.5 | 3.85 | 7.34 | 1.38 |
| 825 | K–F | 2.53 | 4.3 | 3.90 | 7.34 | 1.38 |
| 300 | Rb–Rb | 4.08 | 3.1 | 5.35 | 3.86 | 3.86 |
| 425 | Rb–Rb | 4.23 | 3.2 | 5.60 | 4.17 | 4.17 |
| 700 | Rb–Rb | 4.28 | 2.3 | 5.75 | 3.92 | 3.92 |
| 825 | Rb–Rb | 4.03 | 2.4 | 5.85 | 3.78 | 3.78 |
| 425 | Rb–Tl | 3.93 | 4.6 | 5.65 | 4.09 | 4.09 |
| 550 | Rb–Tl | 3.93 | 4.6 | 5.65 | 4.12 | 4.12 |
| 700 | Rb–Tl | 3.83 | 3.7 | 5.75 | 4.10 | 4.10 |
| 825 | Rb–Tl | 3.83 | 3.5 | 5.80 | 4.27 | 4.27 |
| 300 | Rb–Hg | 4.17 | 1.4 | 5.45 | 2.10 | 1.80 |
| 425 | Rb–Hg | 3.62 | 1.1 | 5.75 | 2.32 | 1.99 |
| 550 | Rb–Hg | 3.93 | 1.4 | 5.80 | 2.11 | 1.81 |
| 700 | Rb–Hg | 3.93 | 1.5 | 5.55 | 2.22 | 1.90 |
| 825 | Rb–Hg | 4.23 | 1.4 | 5.70 | 2.63 | 2.25 |
| 300 | Rb–F | 2.83 | 5.1 | 4.05 | 8.62 | 1.62 |
| 425 | Rb–F | 2.73 | 4.8 | 3.95 | 8.21 | 1.54 |
| 550 | Rb–F | 2.73 | 4.5 | 3.90 | 7.97 | 1.49 |
| 700 | Rb–F | 2.78 | 4.2 | 4.05 | 8.17 | 1.53 |
| 825 | Rb–F | 2.73 | 4.0 | 4.15 | 8.16 | 1.53 |
| 300 | Tl–Tl | 4.48 | 1.6 | 5.35 | 1.82 | 1.82 |
| 425 | Tl–Tl | 4.48 | 1.9 | 5.40 | 1.90 | 1.90 |
| 550 | Tl–Tl | 4.48 | 1.4 | 5.15 | 1.37 | 1.37 |
| 700 | Tl–Tl | 3.83 | 1.5 | 5.55 | 2.09 | 2.09 |
| 825 | Tl–Tl | 3.98 | 1.5 | 5.45 | 1.88 | 1.88 |
| 300 | Tl–Hg | 3.73 | 2.3 | 4.90 | 2.81 | 2.41 |
| 425 | Tl–Hg | 3.83 | 2.3 | 5.65 | 3.74 | 3.20 |
| 700 | Tl–Hg | 3.93 | 1.9 | 5.85 | 3.72 | 3.19 |
| 825 | Tl–Hg | 3.83 | 1.8 | 5.50 | 2.79 | 2.39 |
| 300 | Tl–Au | 2.73 | 4.7 | 4.50 | 1.67 | 1.43 |
| 425 | Tl–Au | 2.73 | 4.3 | 4.60 | 1.72 | 1.48 |
| 550 | Tl–Au | 2.73 | 3.2 | 4.40 | 1.65 | 1.41 |
| 700 | Tl–Au | 2.68 | 3.1 | 4.35 | 1.51 | 1.29 |
| 825 | Tl–Au | 2.73 | 2.4 | 3.85 | 0.80 | 0.69 |
| 300 | Tl–F | 2.18 | 11.0 | 3.15 | 4.77 | 0.89 |
| 425 | Tl–F | 2.18 | 10.5 | 3.20 | 4.89 | 0.92 |
| 550 | Tl–F | 2.18 | 8.7 | 3.60 | 5.52 | 1.03 |
| 700 | Tl–F | 2.18 | 7.8 | 3.70 | 5.61 | 1.05 |
| 825 | Tl–F | 2.12 | 8.2 | 3.70 | 5.68 | 1.07 |
| 300 | Hg–Hg | 2.68 | 3.0 | 3.00 | 0.30 | 0.30 |
| 425 | Hg–Hg | 2.73 | 2.6 | 3.05 | 0.32 | 0.32 |
| 550 | Hg–Hg | 2.68 | 1.9 | 3.05 | 0.37 | 0.37 |
| 700 | Hg–Hg | 2.73 | 2.2 | 3.10 | 0.43 | 0.43 |
| 300 | Hg–Au | 2.73 | 14.9 | 4.25 | 3.80 | 3.80 |
| 550 | Hg–Au | 2.73 | 11.9 | 3.70 | 2.96 | 2.96 |
| 300 | Hg–F | 2.27 | 4.6 | 3.40 | 3.88 | 0.85 |
| 425 | Hg–F | 2.23 | 4.5 | 3.30 | 3.70 | 0.81 |
| 550 | Hg–F | 2.23 | 4.3 | 3.20 | 3.52 | 0.77 |
| 700 | Hg–F | 2.18 | 4.4 | 3.10 | 3.28 | 0.72 |
| 825 | Hg–F | 2.18 | 3.9 | 3.35 | 3.36 | 0.74 |
| 300 | Au–Au | 2.73 | 25.0 | 3.95 | 4.85 | 4.85 |
| 425 | Au–Au | 2.78 | 21.8 | 4.00 | 4.87 | 4.87 |
| 550 | Au–Au | 2.78 | 22.7 | 3.75 | 4.46 | 4.46 |
| 700 | Au–Au | 2.73 | 21.3 | 3.95 | 4.59 | 4.59 |
| 550 | Au–F | 4.67 | 1.4 | 5.50 | 14.78 | 3.23 |
| 700 | Au–F | 4.67 | 1.4 | 5.40 | 13.59 | 2.97 |
| 825 | Au–F | 4.58 | 1.3 | 5.80 | 15.18 | 3.32 |
| 300 | F–F | 2.98 | 2.6 | 4.60 | 10.00 | 10.00 |
| 425 | F–F | 2.98 | 2.4 | 4.65 | 10.17 | 10.17 |
| 550 | F–F | 3.03 | 2.4 | 4.65 | 9.84 | 9.84 |
| 700 | F–F | 3.08 | 2.1 | 4.65 | 9.68 | 9.68 |
| 825 | F–F | 2.98 | 2.1 | 4.60 | 9.13 | 9.13 |

### Vibrational spectra

Each element's spectrum is the power of the Fourier transform of its velocities, in overlapping windows of 4 ps, with the frequencies corrected for the time step. For comparison the 768 harmonic modes of the same box were found at 0 K by finite displacements, up to 14.4 THz, and none is imaginary beyond 0.3i THz. The difference between the two is from expansion and anharmonic motion.

The spectrum of K in 1/THz, smoothed by a Gaussian of σ = 0.15 THz, up to 16.4 THz and without the empty rows:

| THz | Harmonic | 300 K | 425 K | 550 K | 700 K | 825 K |
| --- | --- | --- | --- | --- | --- | --- |
| 0.12 | 0.004 | 0.006 | 0.007 | 0.015 | 0.022 | 0.034 |
| 0.38 | 0.005 | 0.018 | 0.020 | 0.031 | 0.040 | 0.054 |
| 0.62 | 0.026 | 0.036 | 0.039 | 0.048 | 0.061 | 0.076 |
| 0.88 | 0.044 | 0.056 | 0.059 | 0.068 | 0.081 | 0.095 |
| 1.12 | 0.050 | 0.074 | 0.076 | 0.092 | 0.101 | 0.117 |
| 1.38 | 0.057 | 0.090 | 0.094 | 0.111 | 0.124 | 0.138 |
| 1.62 | 0.069 | 0.112 | 0.117 | 0.128 | 0.144 | 0.151 |
| 1.88 | 0.086 | 0.131 | 0.136 | 0.147 | 0.166 | 0.164 |
| 2.12 | 0.140 | 0.154 | 0.155 | 0.168 | 0.187 | 0.181 |
| 2.38 | 0.168 | 0.179 | 0.179 | 0.191 | 0.204 | 0.192 |
| 2.62 | 0.191 | 0.195 | 0.197 | 0.213 | 0.213 | 0.199 |
| 2.88 | 0.199 | 0.217 | 0.211 | 0.224 | 0.217 | 0.220 |
| 3.12 | 0.226 | 0.240 | 0.224 | 0.225 | 0.233 | 0.233 |
| 3.38 | 0.289 | 0.240 | 0.240 | 0.230 | 0.243 | 0.233 |
| 3.62 | 0.284 | 0.234 | 0.245 | 0.236 | 0.230 | 0.232 |
| 3.88 | 0.290 | 0.234 | 0.244 | 0.234 | 0.212 | 0.214 |
| 4.12 | 0.258 | 0.234 | 0.241 | 0.225 | 0.194 | 0.185 |
| 4.38 | 0.233 | 0.225 | 0.233 | 0.206 | 0.183 | 0.166 |
| 4.62 | 0.197 | 0.207 | 0.217 | 0.178 | 0.169 | 0.148 |
| 4.88 | 0.178 | 0.188 | 0.182 | 0.153 | 0.140 | 0.129 |
| 5.12 | 0.154 | 0.160 | 0.147 | 0.130 | 0.112 | 0.113 |
| 5.38 | 0.156 | 0.126 | 0.117 | 0.106 | 0.093 | 0.097 |
| 5.62 | 0.125 | 0.101 | 0.087 | 0.086 | 0.078 | 0.080 |
| 5.88 | 0.096 | 0.085 | 0.068 | 0.072 | 0.068 | 0.068 |
| 6.12 | 0.083 | 0.072 | 0.060 | 0.064 | 0.060 | 0.059 |
| 6.38 | 0.057 | 0.058 | 0.055 | 0.057 | 0.053 | 0.050 |
| 6.62 | 0.059 | 0.049 | 0.052 | 0.048 | 0.045 | 0.043 |
| 6.88 | 0.058 | 0.043 | 0.046 | 0.039 | 0.039 | 0.038 |
| 7.12 | 0.048 | 0.035 | 0.039 | 0.035 | 0.034 | 0.033 |
| 7.38 | 0.044 | 0.030 | 0.032 | 0.032 | 0.030 | 0.029 |
| 7.62 | 0.035 | 0.026 | 0.025 | 0.028 | 0.027 | 0.025 |
| 7.88 | 0.031 | 0.022 | 0.021 | 0.023 | 0.024 | 0.021 |
| 8.12 | 0.015 | 0.018 | 0.018 | 0.020 | 0.020 | 0.019 |
| 8.38 | 0.007 | 0.014 | 0.014 | 0.016 | 0.016 | 0.017 |
| 8.62 | 0.002 | 0.011 | 0.012 | 0.013 | 0.014 | 0.014 |
| 8.88 | 0.004 | 0.008 | 0.010 | 0.012 | 0.012 | 0.012 |
| 9.12 | 0.005 | 0.007 | 0.008 | 0.010 | 0.010 | 0.010 |
| 9.38 | 0.003 | 0.007 | 0.007 | 0.009 | 0.009 | 0.009 |
| 9.62 | 0.003 | 0.006 | 0.007 | 0.007 | 0.008 | 0.008 |
| 9.88 | 0.003 | 0.005 | 0.006 | 0.007 | 0.007 | 0.007 |
| 10.12 | 0.002 | 0.004 | 0.005 | 0.006 | 0.006 | 0.006 |
| 10.38 | 0.002 | 0.004 | 0.005 | 0.005 | 0.005 | 0.005 |
| 10.62 | 0.001 | 0.003 | 0.004 | 0.004 | 0.005 | 0.005 |
| 10.88 | 0.001 | 0.003 | 0.003 | 0.004 | 0.004 | 0.004 |
| 11.12 | 0.001 | 0.003 | 0.003 | 0.004 | 0.004 | 0.004 |
| 11.38 | 0.001 | 0.002 | 0.003 | 0.003 | 0.004 | 0.003 |
| 11.62 | 0.001 | 0.002 | 0.002 | 0.003 | 0.003 | 0.003 |
| 11.88 | 0.001 | 0.002 | 0.002 | 0.003 | 0.003 | 0.003 |
| 12.12 | 0.001 | 0.002 | 0.002 | 0.002 | 0.003 | 0.003 |
| 12.38 | 0.001 | 0.001 | 0.002 | 0.002 | 0.002 | 0.002 |
| 12.62 | 0.000 | 0.001 | 0.002 | 0.002 | 0.002 | 0.002 |
| 12.88 | 0.000 | 0.001 | 0.001 | 0.002 | 0.002 | 0.002 |
| 13.12 | 0.000 | 0.001 | 0.001 | 0.001 | 0.002 | 0.002 |
| 13.38 | 0.000 | 0.001 | 0.001 | 0.001 | 0.001 | 0.002 |
| 13.62 | 0.000 | 0.001 | 0.001 | 0.001 | 0.001 | 0.001 |
| 13.88 | 0.000 | 0.001 | 0.001 | 0.001 | 0.001 | 0.001 |
| 14.12 | 0.000 | 0.001 | 0.001 | 0.001 | 0.001 | 0.001 |
| 14.38 | 0.000 | 0.001 | 0.001 | 0.001 | 0.001 | 0.001 |
| 14.62 | 0.000 | 0.000 | 0.001 | 0.001 | 0.001 | 0.001 |
| 14.88 | 0.000 | 0.000 | 0.000 | 0.001 | 0.001 | 0.001 |
| 15.12 | 0.000 | 0.000 | 0.000 | 0.001 | 0.001 | 0.001 |
| 15.38 | 0.000 | 0.000 | 0.000 | 0.000 | 0.001 | 0.001 |
| 15.62 | 0.000 | 0.000 | 0.000 | 0.000 | 0.001 | 0.001 |
| 15.88 | 0.000 | 0.000 | 0.000 | 0.000 | 0.001 | 0.001 |
| 16.12 | 0.000 | 0.000 | 0.000 | 0.000 | 0.000 | 0.001 |

The spectrum of Rb in 1/THz, smoothed by a Gaussian of σ = 0.15 THz, up to 16.4 THz and without the empty rows:

| THz | Harmonic | 300 K | 425 K | 550 K | 700 K | 825 K |
| --- | --- | --- | --- | --- | --- | --- |
| 0.12 | 0.009 | 0.019 | 0.028 | 0.032 | 0.055 | 0.094 |
| 0.38 | 0.016 | 0.065 | 0.074 | 0.081 | 0.107 | 0.142 |
| 0.62 | 0.073 | 0.131 | 0.140 | 0.145 | 0.177 | 0.198 |
| 0.88 | 0.137 | 0.183 | 0.206 | 0.208 | 0.242 | 0.249 |
| 1.12 | 0.183 | 0.222 | 0.266 | 0.272 | 0.307 | 0.303 |
| 1.38 | 0.243 | 0.273 | 0.315 | 0.319 | 0.345 | 0.334 |
| 1.62 | 0.286 | 0.338 | 0.353 | 0.337 | 0.333 | 0.337 |
| 1.88 | 0.346 | 0.381 | 0.379 | 0.352 | 0.318 | 0.328 |
| 2.12 | 0.378 | 0.387 | 0.378 | 0.358 | 0.314 | 0.307 |
| 2.38 | 0.429 | 0.362 | 0.337 | 0.328 | 0.293 | 0.273 |
| 2.62 | 0.385 | 0.310 | 0.281 | 0.288 | 0.260 | 0.240 |
| 2.88 | 0.317 | 0.261 | 0.242 | 0.258 | 0.225 | 0.218 |
| 3.12 | 0.271 | 0.218 | 0.204 | 0.210 | 0.196 | 0.185 |
| 3.38 | 0.244 | 0.177 | 0.165 | 0.161 | 0.160 | 0.143 |
| 3.62 | 0.172 | 0.138 | 0.128 | 0.125 | 0.120 | 0.110 |
| 3.88 | 0.121 | 0.107 | 0.095 | 0.095 | 0.091 | 0.086 |
| 4.12 | 0.087 | 0.085 | 0.075 | 0.073 | 0.068 | 0.067 |
| 4.38 | 0.076 | 0.062 | 0.059 | 0.055 | 0.053 | 0.052 |
| 4.62 | 0.043 | 0.044 | 0.044 | 0.044 | 0.045 | 0.041 |
| 4.88 | 0.026 | 0.034 | 0.034 | 0.037 | 0.038 | 0.033 |
| 5.12 | 0.022 | 0.028 | 0.027 | 0.030 | 0.031 | 0.028 |
| 5.38 | 0.021 | 0.023 | 0.021 | 0.024 | 0.026 | 0.023 |
| 5.62 | 0.021 | 0.019 | 0.017 | 0.020 | 0.021 | 0.019 |
| 5.88 | 0.016 | 0.016 | 0.014 | 0.017 | 0.019 | 0.016 |
| 6.12 | 0.012 | 0.014 | 0.013 | 0.015 | 0.017 | 0.015 |
| 6.38 | 0.007 | 0.012 | 0.012 | 0.013 | 0.015 | 0.013 |
| 6.62 | 0.006 | 0.011 | 0.010 | 0.012 | 0.013 | 0.012 |
| 6.88 | 0.006 | 0.010 | 0.009 | 0.010 | 0.012 | 0.010 |
| 7.12 | 0.008 | 0.009 | 0.008 | 0.009 | 0.010 | 0.009 |
| 7.38 | 0.006 | 0.008 | 0.008 | 0.008 | 0.008 | 0.008 |
| 7.62 | 0.006 | 0.007 | 0.007 | 0.007 | 0.007 | 0.007 |
| 7.88 | 0.005 | 0.005 | 0.006 | 0.006 | 0.006 | 0.006 |
| 8.12 | 0.003 | 0.005 | 0.005 | 0.005 | 0.005 | 0.005 |
| 8.38 | 0.002 | 0.004 | 0.004 | 0.004 | 0.004 | 0.004 |
| 8.62 | 0.001 | 0.003 | 0.003 | 0.003 | 0.004 | 0.004 |
| 8.88 | 0.001 | 0.002 | 0.003 | 0.003 | 0.003 | 0.003 |
| 9.12 | 0.001 | 0.002 | 0.002 | 0.003 | 0.003 | 0.003 |
| 9.38 | 0.001 | 0.002 | 0.002 | 0.002 | 0.002 | 0.003 |
| 9.62 | 0.001 | 0.001 | 0.002 | 0.002 | 0.002 | 0.002 |
| 9.88 | 0.001 | 0.001 | 0.001 | 0.002 | 0.002 | 0.002 |
| 10.12 | 0.001 | 0.001 | 0.001 | 0.002 | 0.002 | 0.002 |
| 10.38 | 0.000 | 0.001 | 0.001 | 0.001 | 0.002 | 0.002 |
| 10.62 | 0.000 | 0.001 | 0.001 | 0.001 | 0.001 | 0.001 |
| 10.88 | 0.000 | 0.001 | 0.001 | 0.001 | 0.001 | 0.001 |
| 11.12 | 0.000 | 0.001 | 0.001 | 0.001 | 0.001 | 0.001 |
| 11.38 | 0.000 | 0.001 | 0.001 | 0.001 | 0.001 | 0.001 |
| 11.62 | 0.000 | 0.001 | 0.001 | 0.001 | 0.001 | 0.001 |
| 11.88 | 0.000 | 0.000 | 0.001 | 0.001 | 0.001 | 0.001 |
| 12.12 | 0.000 | 0.000 | 0.000 | 0.001 | 0.001 | 0.001 |
| 12.38 | 0.000 | 0.000 | 0.000 | 0.001 | 0.001 | 0.001 |
| 12.62 | 0.000 | 0.000 | 0.000 | 0.001 | 0.001 | 0.001 |
| 12.88 | 0.000 | 0.000 | 0.000 | 0.000 | 0.001 | 0.001 |
| 13.12 | 0.000 | 0.000 | 0.000 | 0.000 | 0.001 | 0.000 |

The spectrum of Tl in 1/THz, smoothed by a Gaussian of σ = 0.15 THz, up to 16.4 THz and without the empty rows:

| THz | Harmonic | 300 K | 425 K | 550 K | 700 K | 825 K |
| --- | --- | --- | --- | --- | --- | --- |
| 0.12 | 0.020 | 0.037 | 0.046 | 0.065 | 0.086 | 0.142 |
| 0.38 | 0.037 | 0.138 | 0.139 | 0.169 | 0.186 | 0.236 |
| 0.62 | 0.180 | 0.284 | 0.283 | 0.308 | 0.305 | 0.345 |
| 0.88 | 0.330 | 0.391 | 0.407 | 0.397 | 0.398 | 0.411 |
| 1.12 | 0.412 | 0.422 | 0.445 | 0.413 | 0.440 | 0.423 |
| 1.38 | 0.417 | 0.398 | 0.404 | 0.392 | 0.408 | 0.380 |
| 1.62 | 0.402 | 0.340 | 0.350 | 0.341 | 0.334 | 0.309 |
| 1.88 | 0.349 | 0.270 | 0.295 | 0.274 | 0.260 | 0.234 |
| 2.12 | 0.251 | 0.221 | 0.221 | 0.211 | 0.199 | 0.171 |
| 2.38 | 0.184 | 0.180 | 0.165 | 0.163 | 0.157 | 0.137 |
| 2.62 | 0.130 | 0.136 | 0.129 | 0.133 | 0.128 | 0.113 |
| 2.88 | 0.120 | 0.106 | 0.103 | 0.111 | 0.106 | 0.093 |
| 3.12 | 0.104 | 0.094 | 0.087 | 0.091 | 0.090 | 0.078 |
| 3.38 | 0.110 | 0.085 | 0.076 | 0.077 | 0.076 | 0.069 |
| 3.62 | 0.099 | 0.076 | 0.072 | 0.071 | 0.064 | 0.061 |
| 3.88 | 0.081 | 0.070 | 0.068 | 0.063 | 0.057 | 0.055 |
| 4.12 | 0.064 | 0.067 | 0.062 | 0.054 | 0.050 | 0.054 |
| 4.38 | 0.059 | 0.061 | 0.053 | 0.050 | 0.046 | 0.051 |
| 4.62 | 0.045 | 0.051 | 0.048 | 0.050 | 0.045 | 0.045 |
| 4.88 | 0.042 | 0.044 | 0.044 | 0.046 | 0.044 | 0.042 |
| 5.12 | 0.042 | 0.040 | 0.039 | 0.040 | 0.042 | 0.039 |
| 5.38 | 0.054 | 0.035 | 0.033 | 0.035 | 0.036 | 0.036 |
| 5.62 | 0.039 | 0.032 | 0.026 | 0.031 | 0.030 | 0.032 |
| 5.88 | 0.026 | 0.027 | 0.023 | 0.027 | 0.026 | 0.028 |
| 6.12 | 0.022 | 0.023 | 0.022 | 0.023 | 0.022 | 0.023 |
| 6.38 | 0.016 | 0.020 | 0.020 | 0.018 | 0.018 | 0.019 |
| 6.62 | 0.020 | 0.016 | 0.016 | 0.016 | 0.015 | 0.015 |
| 6.88 | 0.019 | 0.014 | 0.014 | 0.014 | 0.013 | 0.012 |
| 7.12 | 0.012 | 0.013 | 0.013 | 0.012 | 0.011 | 0.011 |
| 7.38 | 0.013 | 0.011 | 0.012 | 0.011 | 0.010 | 0.009 |
| 7.62 | 0.015 | 0.010 | 0.010 | 0.010 | 0.009 | 0.009 |
| 7.88 | 0.011 | 0.010 | 0.009 | 0.009 | 0.008 | 0.008 |
| 8.12 | 0.005 | 0.008 | 0.008 | 0.008 | 0.007 | 0.008 |
| 8.38 | 0.003 | 0.007 | 0.007 | 0.008 | 0.007 | 0.007 |
| 8.62 | 0.002 | 0.006 | 0.007 | 0.007 | 0.007 | 0.007 |
| 8.88 | 0.003 | 0.006 | 0.007 | 0.008 | 0.007 | 0.007 |
| 9.12 | 0.005 | 0.006 | 0.008 | 0.008 | 0.007 | 0.007 |
| 9.38 | 0.004 | 0.007 | 0.008 | 0.008 | 0.008 | 0.007 |
| 9.62 | 0.003 | 0.007 | 0.008 | 0.008 | 0.008 | 0.007 |
| 9.88 | 0.004 | 0.008 | 0.009 | 0.009 | 0.008 | 0.008 |
| 10.12 | 0.007 | 0.010 | 0.010 | 0.010 | 0.009 | 0.009 |
| 10.38 | 0.009 | 0.013 | 0.011 | 0.011 | 0.010 | 0.010 |
| 10.62 | 0.013 | 0.017 | 0.013 | 0.013 | 0.012 | 0.012 |
| 10.88 | 0.021 | 0.019 | 0.014 | 0.014 | 0.012 | 0.012 |
| 11.12 | 0.023 | 0.019 | 0.015 | 0.015 | 0.013 | 0.013 |
| 11.38 | 0.025 | 0.016 | 0.014 | 0.016 | 0.013 | 0.013 |
| 11.62 | 0.019 | 0.015 | 0.014 | 0.016 | 0.014 | 0.013 |
| 11.88 | 0.020 | 0.014 | 0.013 | 0.016 | 0.014 | 0.014 |
| 12.12 | 0.015 | 0.014 | 0.013 | 0.014 | 0.013 | 0.013 |
| 12.38 | 0.008 | 0.015 | 0.012 | 0.011 | 0.013 | 0.012 |
| 12.62 | 0.008 | 0.015 | 0.011 | 0.009 | 0.012 | 0.010 |
| 12.88 | 0.014 | 0.012 | 0.009 | 0.008 | 0.010 | 0.008 |
| 13.12 | 0.024 | 0.009 | 0.008 | 0.007 | 0.008 | 0.006 |
| 13.38 | 0.018 | 0.007 | 0.006 | 0.005 | 0.006 | 0.005 |
| 13.62 | 0.003 | 0.004 | 0.004 | 0.004 | 0.004 | 0.004 |
| 13.88 | 0.000 | 0.002 | 0.003 | 0.003 | 0.003 | 0.004 |
| 14.12 | 0.000 | 0.002 | 0.002 | 0.002 | 0.003 | 0.003 |
| 14.38 | 0.000 | 0.001 | 0.001 | 0.001 | 0.002 | 0.002 |
| 14.62 | 0.000 | 0.001 | 0.001 | 0.001 | 0.002 | 0.002 |
| 14.88 | 0.000 | 0.001 | 0.001 | 0.001 | 0.001 | 0.002 |
| 15.12 | 0.000 | 0.001 | 0.001 | 0.001 | 0.001 | 0.001 |
| 15.38 | 0.000 | 0.000 | 0.001 | 0.001 | 0.001 | 0.001 |
| 15.62 | 0.000 | 0.000 | 0.001 | 0.001 | 0.001 | 0.001 |
| 15.88 | 0.000 | 0.000 | 0.000 | 0.001 | 0.001 | 0.001 |
| 16.12 | 0.000 | 0.000 | 0.000 | 0.001 | 0.001 | 0.001 |
| 16.38 | 0.000 | 0.000 | 0.000 | 0.000 | 0.001 | 0.001 |

The spectrum of Hg in 1/THz, smoothed by a Gaussian of σ = 0.15 THz, up to 16.4 THz and without the empty rows:

| THz | Harmonic | 300 K | 425 K | 550 K | 700 K | 825 K |
| --- | --- | --- | --- | --- | --- | --- |
| 0.12 | 0.020 | 0.030 | 0.034 | 0.068 | 0.095 | 0.150 |
| 0.38 | 0.036 | 0.104 | 0.115 | 0.152 | 0.195 | 0.233 |
| 0.62 | 0.178 | 0.226 | 0.248 | 0.264 | 0.310 | 0.311 |
| 0.88 | 0.302 | 0.349 | 0.369 | 0.352 | 0.382 | 0.363 |
| 1.12 | 0.372 | 0.407 | 0.409 | 0.387 | 0.402 | 0.384 |
| 1.38 | 0.386 | 0.391 | 0.383 | 0.370 | 0.369 | 0.360 |
| 1.62 | 0.382 | 0.341 | 0.339 | 0.317 | 0.307 | 0.308 |
| 1.88 | 0.334 | 0.281 | 0.286 | 0.265 | 0.256 | 0.250 |
| 2.12 | 0.281 | 0.244 | 0.234 | 0.234 | 0.218 | 0.197 |
| 2.38 | 0.247 | 0.220 | 0.201 | 0.200 | 0.188 | 0.167 |
| 2.62 | 0.205 | 0.182 | 0.178 | 0.164 | 0.162 | 0.152 |
| 2.88 | 0.157 | 0.154 | 0.152 | 0.144 | 0.137 | 0.136 |
| 3.12 | 0.124 | 0.134 | 0.128 | 0.125 | 0.114 | 0.117 |
| 3.38 | 0.117 | 0.110 | 0.108 | 0.111 | 0.098 | 0.096 |
| 3.62 | 0.093 | 0.093 | 0.093 | 0.103 | 0.088 | 0.081 |
| 3.88 | 0.083 | 0.084 | 0.090 | 0.090 | 0.076 | 0.075 |
| 4.12 | 0.078 | 0.080 | 0.089 | 0.076 | 0.067 | 0.072 |
| 4.38 | 0.095 | 0.078 | 0.084 | 0.073 | 0.061 | 0.067 |
| 4.62 | 0.083 | 0.071 | 0.071 | 0.070 | 0.056 | 0.055 |
| 4.88 | 0.061 | 0.061 | 0.052 | 0.061 | 0.050 | 0.044 |
| 5.12 | 0.038 | 0.049 | 0.040 | 0.049 | 0.040 | 0.035 |
| 5.38 | 0.038 | 0.036 | 0.031 | 0.036 | 0.031 | 0.027 |
| 5.62 | 0.027 | 0.025 | 0.023 | 0.027 | 0.023 | 0.021 |
| 5.88 | 0.019 | 0.018 | 0.017 | 0.021 | 0.019 | 0.017 |
| 6.12 | 0.015 | 0.015 | 0.014 | 0.016 | 0.015 | 0.014 |
| 6.38 | 0.011 | 0.012 | 0.012 | 0.013 | 0.012 | 0.012 |
| 6.62 | 0.013 | 0.011 | 0.011 | 0.011 | 0.011 | 0.010 |
| 6.88 | 0.011 | 0.010 | 0.010 | 0.010 | 0.010 | 0.010 |
| 7.12 | 0.010 | 0.009 | 0.010 | 0.009 | 0.009 | 0.009 |
| 7.38 | 0.013 | 0.009 | 0.009 | 0.009 | 0.008 | 0.009 |
| 7.62 | 0.017 | 0.009 | 0.009 | 0.009 | 0.008 | 0.008 |
| 7.88 | 0.009 | 0.009 | 0.008 | 0.008 | 0.008 | 0.008 |
| 8.12 | 0.005 | 0.009 | 0.008 | 0.008 | 0.008 | 0.007 |
| 8.38 | 0.006 | 0.008 | 0.008 | 0.007 | 0.008 | 0.007 |
| 8.62 | 0.006 | 0.007 | 0.007 | 0.007 | 0.007 | 0.007 |
| 8.88 | 0.012 | 0.006 | 0.007 | 0.007 | 0.007 | 0.007 |
| 9.12 | 0.010 | 0.007 | 0.007 | 0.007 | 0.007 | 0.007 |
| 9.38 | 0.005 | 0.007 | 0.007 | 0.007 | 0.007 | 0.007 |
| 9.62 | 0.007 | 0.007 | 0.007 | 0.007 | 0.007 | 0.007 |
| 9.88 | 0.010 | 0.007 | 0.007 | 0.007 | 0.006 | 0.007 |
| 10.12 | 0.008 | 0.008 | 0.006 | 0.006 | 0.006 | 0.006 |
| 10.38 | 0.006 | 0.007 | 0.006 | 0.006 | 0.006 | 0.006 |
| 10.62 | 0.007 | 0.007 | 0.006 | 0.006 | 0.007 | 0.006 |
| 10.88 | 0.007 | 0.007 | 0.006 | 0.006 | 0.007 | 0.006 |
| 11.12 | 0.009 | 0.006 | 0.006 | 0.006 | 0.006 | 0.006 |
| 11.38 | 0.007 | 0.006 | 0.005 | 0.006 | 0.006 | 0.005 |
| 11.62 | 0.004 | 0.005 | 0.005 | 0.005 | 0.005 | 0.005 |
| 11.88 | 0.004 | 0.005 | 0.005 | 0.005 | 0.004 | 0.005 |
| 12.12 | 0.009 | 0.005 | 0.004 | 0.004 | 0.004 | 0.004 |
| 12.38 | 0.006 | 0.004 | 0.004 | 0.004 | 0.004 | 0.004 |
| 12.62 | 0.001 | 0.004 | 0.003 | 0.003 | 0.003 | 0.003 |
| 12.88 | 0.000 | 0.003 | 0.003 | 0.002 | 0.003 | 0.003 |
| 13.12 | 0.001 | 0.002 | 0.002 | 0.002 | 0.002 | 0.002 |
| 13.38 | 0.000 | 0.001 | 0.002 | 0.001 | 0.002 | 0.002 |
| 13.62 | 0.000 | 0.001 | 0.001 | 0.001 | 0.001 | 0.001 |
| 13.88 | 0.000 | 0.001 | 0.001 | 0.001 | 0.001 | 0.001 |
| 14.12 | 0.000 | 0.000 | 0.001 | 0.001 | 0.001 | 0.001 |
| 14.38 | 0.000 | 0.000 | 0.000 | 0.001 | 0.001 | 0.001 |
| 14.62 | 0.000 | 0.000 | 0.000 | 0.000 | 0.001 | 0.001 |
| 14.88 | 0.000 | 0.000 | 0.000 | 0.000 | 0.001 | 0.001 |
| 15.12 | 0.000 | 0.000 | 0.000 | 0.000 | 0.001 | 0.001 |
| 15.38 | 0.000 | 0.000 | 0.000 | 0.000 | 0.000 | 0.001 |

The spectrum of Au in 1/THz, smoothed by a Gaussian of σ = 0.15 THz, up to 16.4 THz and without the empty rows:

| THz | Harmonic | 300 K | 425 K | 550 K | 700 K | 825 K |
| --- | --- | --- | --- | --- | --- | --- |
| 0.12 | 0.020 | 0.031 | 0.030 | 0.053 | 0.072 | 0.132 |
| 0.38 | 0.039 | 0.094 | 0.090 | 0.110 | 0.155 | 0.186 |
| 0.62 | 0.167 | 0.184 | 0.177 | 0.186 | 0.236 | 0.229 |
| 0.88 | 0.255 | 0.258 | 0.259 | 0.248 | 0.266 | 0.249 |
| 1.12 | 0.291 | 0.276 | 0.293 | 0.272 | 0.265 | 0.258 |
| 1.38 | 0.282 | 0.259 | 0.275 | 0.256 | 0.267 | 0.255 |
| 1.62 | 0.265 | 0.246 | 0.254 | 0.224 | 0.253 | 0.238 |
| 1.88 | 0.282 | 0.238 | 0.243 | 0.210 | 0.232 | 0.214 |
| 2.12 | 0.264 | 0.225 | 0.227 | 0.210 | 0.218 | 0.194 |
| 2.38 | 0.208 | 0.210 | 0.213 | 0.204 | 0.201 | 0.183 |
| 2.62 | 0.201 | 0.196 | 0.200 | 0.200 | 0.187 | 0.176 |
| 2.88 | 0.176 | 0.186 | 0.188 | 0.202 | 0.177 | 0.175 |
| 3.12 | 0.158 | 0.187 | 0.181 | 0.187 | 0.168 | 0.165 |
| 3.38 | 0.167 | 0.173 | 0.170 | 0.172 | 0.160 | 0.150 |
| 3.62 | 0.148 | 0.153 | 0.158 | 0.170 | 0.156 | 0.141 |
| 3.88 | 0.133 | 0.146 | 0.153 | 0.159 | 0.152 | 0.137 |
| 4.12 | 0.120 | 0.149 | 0.154 | 0.145 | 0.133 | 0.136 |
| 4.38 | 0.157 | 0.153 | 0.153 | 0.143 | 0.114 | 0.128 |
| 4.62 | 0.139 | 0.149 | 0.140 | 0.136 | 0.107 | 0.119 |
| 4.88 | 0.104 | 0.143 | 0.120 | 0.119 | 0.102 | 0.108 |
| 5.12 | 0.136 | 0.118 | 0.098 | 0.099 | 0.091 | 0.089 |
| 5.38 | 0.165 | 0.076 | 0.066 | 0.074 | 0.071 | 0.067 |
| 5.62 | 0.061 | 0.042 | 0.039 | 0.050 | 0.047 | 0.046 |
| 5.88 | 0.012 | 0.023 | 0.025 | 0.035 | 0.032 | 0.032 |
| 6.12 | 0.005 | 0.015 | 0.016 | 0.024 | 0.022 | 0.023 |
| 6.38 | 0.002 | 0.010 | 0.011 | 0.016 | 0.016 | 0.018 |
| 6.62 | 0.002 | 0.007 | 0.008 | 0.010 | 0.012 | 0.014 |
| 6.88 | 0.002 | 0.005 | 0.006 | 0.008 | 0.009 | 0.011 |
| 7.12 | 0.002 | 0.004 | 0.005 | 0.006 | 0.007 | 0.008 |
| 7.38 | 0.003 | 0.003 | 0.004 | 0.005 | 0.006 | 0.007 |
| 7.62 | 0.002 | 0.003 | 0.003 | 0.005 | 0.005 | 0.006 |
| 7.88 | 0.001 | 0.002 | 0.003 | 0.004 | 0.004 | 0.005 |
| 8.12 | 0.001 | 0.002 | 0.003 | 0.003 | 0.003 | 0.004 |
| 8.38 | 0.003 | 0.002 | 0.002 | 0.003 | 0.003 | 0.004 |
| 8.62 | 0.002 | 0.002 | 0.002 | 0.002 | 0.003 | 0.003 |
| 8.88 | 0.002 | 0.001 | 0.002 | 0.002 | 0.002 | 0.003 |
| 9.12 | 0.001 | 0.001 | 0.002 | 0.002 | 0.002 | 0.003 |
| 9.38 | 0.001 | 0.001 | 0.001 | 0.002 | 0.002 | 0.002 |
| 9.62 | 0.000 | 0.001 | 0.001 | 0.002 | 0.002 | 0.002 |
| 9.88 | 0.000 | 0.001 | 0.001 | 0.002 | 0.002 | 0.002 |
| 10.12 | 0.000 | 0.001 | 0.001 | 0.001 | 0.001 | 0.002 |
| 10.38 | 0.000 | 0.001 | 0.001 | 0.001 | 0.001 | 0.002 |
| 10.62 | 0.000 | 0.001 | 0.001 | 0.002 | 0.001 | 0.002 |
| 10.88 | 0.000 | 0.001 | 0.001 | 0.001 | 0.001 | 0.001 |
| 11.12 | 0.000 | 0.001 | 0.001 | 0.001 | 0.001 | 0.001 |
| 11.38 | 0.000 | 0.001 | 0.001 | 0.001 | 0.001 | 0.001 |
| 11.62 | 0.000 | 0.001 | 0.001 | 0.001 | 0.001 | 0.001 |
| 11.88 | 0.000 | 0.001 | 0.001 | 0.001 | 0.001 | 0.001 |
| 12.12 | 0.000 | 0.000 | 0.000 | 0.001 | 0.001 | 0.001 |
| 12.38 | 0.000 | 0.000 | 0.000 | 0.001 | 0.001 | 0.001 |
| 12.62 | 0.000 | 0.000 | 0.000 | 0.001 | 0.001 | 0.001 |
| 12.88 | 0.000 | 0.000 | 0.000 | 0.001 | 0.000 | 0.000 |
| 13.12 | 0.000 | 0.000 | 0.000 | 0.001 | 0.000 | 0.000 |

The spectrum of F in 1/THz, smoothed by a Gaussian of σ = 0.15 THz, up to 16.4 THz and without the empty rows:

| THz | Harmonic | 300 K | 425 K | 550 K | 700 K | 825 K |
| --- | --- | --- | --- | --- | --- | --- |
| 0.12 | 0.002 | 0.005 | 0.007 | 0.010 | 0.015 | 0.024 |
| 0.38 | 0.004 | 0.014 | 0.016 | 0.019 | 0.026 | 0.035 |
| 0.62 | 0.017 | 0.026 | 0.029 | 0.031 | 0.039 | 0.047 |
| 0.88 | 0.027 | 0.035 | 0.041 | 0.041 | 0.049 | 0.056 |
| 1.12 | 0.033 | 0.042 | 0.049 | 0.049 | 0.057 | 0.062 |
| 1.38 | 0.034 | 0.047 | 0.052 | 0.055 | 0.063 | 0.069 |
| 1.62 | 0.038 | 0.050 | 0.055 | 0.060 | 0.068 | 0.074 |
| 1.88 | 0.042 | 0.053 | 0.059 | 0.065 | 0.073 | 0.076 |
| 2.12 | 0.045 | 0.059 | 0.065 | 0.070 | 0.079 | 0.082 |
| 2.38 | 0.051 | 0.067 | 0.073 | 0.075 | 0.085 | 0.088 |
| 2.62 | 0.058 | 0.076 | 0.081 | 0.082 | 0.090 | 0.094 |
| 2.88 | 0.069 | 0.088 | 0.088 | 0.089 | 0.097 | 0.099 |
| 3.12 | 0.085 | 0.099 | 0.094 | 0.096 | 0.103 | 0.103 |
| 3.38 | 0.098 | 0.105 | 0.102 | 0.103 | 0.105 | 0.106 |
| 3.62 | 0.101 | 0.106 | 0.106 | 0.106 | 0.106 | 0.107 |
| 3.88 | 0.110 | 0.110 | 0.108 | 0.109 | 0.110 | 0.108 |
| 4.12 | 0.110 | 0.117 | 0.111 | 0.113 | 0.113 | 0.110 |
| 4.38 | 0.125 | 0.122 | 0.115 | 0.115 | 0.113 | 0.110 |
| 4.62 | 0.121 | 0.121 | 0.121 | 0.117 | 0.113 | 0.111 |
| 4.88 | 0.136 | 0.119 | 0.122 | 0.118 | 0.115 | 0.114 |
| 5.12 | 0.119 | 0.122 | 0.121 | 0.117 | 0.117 | 0.113 |
| 5.38 | 0.138 | 0.125 | 0.119 | 0.118 | 0.117 | 0.112 |
| 5.62 | 0.141 | 0.123 | 0.116 | 0.118 | 0.114 | 0.113 |
| 5.88 | 0.138 | 0.121 | 0.115 | 0.117 | 0.112 | 0.111 |
| 6.12 | 0.130 | 0.119 | 0.115 | 0.116 | 0.109 | 0.105 |
| 6.38 | 0.100 | 0.113 | 0.112 | 0.111 | 0.104 | 0.097 |
| 6.62 | 0.115 | 0.105 | 0.108 | 0.102 | 0.099 | 0.090 |
| 6.88 | 0.117 | 0.099 | 0.104 | 0.095 | 0.093 | 0.086 |
| 7.12 | 0.113 | 0.096 | 0.098 | 0.092 | 0.085 | 0.082 |
| 7.38 | 0.124 | 0.091 | 0.091 | 0.088 | 0.079 | 0.077 |
| 7.62 | 0.125 | 0.085 | 0.083 | 0.081 | 0.072 | 0.072 |
| 7.88 | 0.095 | 0.077 | 0.076 | 0.075 | 0.067 | 0.068 |
| 8.12 | 0.051 | 0.070 | 0.072 | 0.071 | 0.066 | 0.065 |
| 8.38 | 0.048 | 0.067 | 0.069 | 0.070 | 0.065 | 0.063 |
| 8.62 | 0.038 | 0.063 | 0.066 | 0.069 | 0.062 | 0.060 |
| 8.88 | 0.071 | 0.060 | 0.065 | 0.068 | 0.060 | 0.058 |
| 9.12 | 0.084 | 0.062 | 0.068 | 0.068 | 0.059 | 0.057 |
| 9.38 | 0.054 | 0.066 | 0.068 | 0.065 | 0.059 | 0.055 |
| 9.62 | 0.070 | 0.066 | 0.063 | 0.062 | 0.057 | 0.054 |
| 9.88 | 0.067 | 0.062 | 0.059 | 0.059 | 0.052 | 0.053 |
| 10.12 | 0.058 | 0.060 | 0.056 | 0.055 | 0.049 | 0.051 |
| 10.38 | 0.054 | 0.060 | 0.055 | 0.054 | 0.049 | 0.049 |
| 10.62 | 0.057 | 0.061 | 0.055 | 0.053 | 0.050 | 0.049 |
| 10.88 | 0.068 | 0.062 | 0.055 | 0.051 | 0.051 | 0.048 |
| 11.12 | 0.074 | 0.059 | 0.053 | 0.050 | 0.049 | 0.046 |
| 11.38 | 0.072 | 0.051 | 0.051 | 0.049 | 0.047 | 0.043 |
| 11.62 | 0.046 | 0.046 | 0.047 | 0.048 | 0.045 | 0.042 |
| 11.88 | 0.046 | 0.042 | 0.042 | 0.045 | 0.042 | 0.041 |
| 12.12 | 0.054 | 0.038 | 0.039 | 0.039 | 0.040 | 0.039 |
| 12.38 | 0.037 | 0.038 | 0.035 | 0.033 | 0.038 | 0.035 |
| 12.62 | 0.020 | 0.035 | 0.031 | 0.028 | 0.033 | 0.031 |
| 12.88 | 0.022 | 0.028 | 0.027 | 0.025 | 0.028 | 0.028 |
| 13.12 | 0.036 | 0.024 | 0.024 | 0.022 | 0.025 | 0.025 |
| 13.38 | 0.027 | 0.021 | 0.022 | 0.021 | 0.023 | 0.023 |
| 13.62 | 0.005 | 0.021 | 0.020 | 0.021 | 0.021 | 0.023 |
| 13.88 | 0.011 | 0.022 | 0.019 | 0.021 | 0.020 | 0.022 |
| 14.12 | 0.037 | 0.019 | 0.017 | 0.017 | 0.017 | 0.019 |
| 14.38 | 0.030 | 0.014 | 0.013 | 0.012 | 0.014 | 0.014 |
| 14.62 | 0.005 | 0.009 | 0.008 | 0.008 | 0.011 | 0.011 |
| 14.88 | 0.000 | 0.005 | 0.005 | 0.006 | 0.008 | 0.009 |
| 15.12 | 0.000 | 0.003 | 0.004 | 0.004 | 0.006 | 0.007 |
| 15.38 | 0.000 | 0.002 | 0.003 | 0.004 | 0.005 | 0.006 |
| 15.62 | 0.000 | 0.002 | 0.003 | 0.003 | 0.004 | 0.005 |
| 15.88 | 0.000 | 0.002 | 0.002 | 0.003 | 0.004 | 0.004 |
| 16.12 | 0.000 | 0.001 | 0.002 | 0.003 | 0.003 | 0.004 |
| 16.38 | 0.000 | 0.001 | 0.002 | 0.002 | 0.003 | 0.003 |

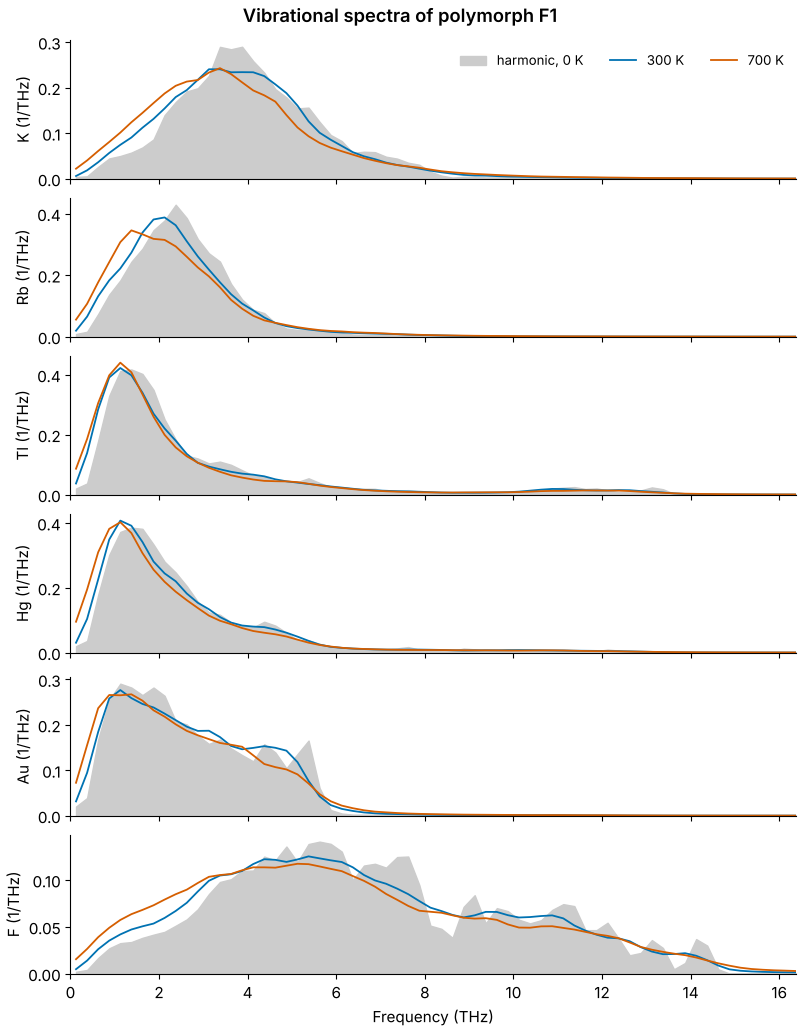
Each element's vibrational spectrum in polymorph F1, from its velocities at 300 and 700 K, over the harmonic spectrum of the same box at 0 K (grey). Each curve has an area of 1.

Each element's mean frequency is the first moment of its spectrum before smoothing, from 0.2 THz to a quarter above the highest harmonic mode. Broad tails count in it, so it can rise while the peaks fall. The table has it in THz, with the error from the scatter between parts of the run, and its change from the harmonic one.

| Element | Harmonic | 300 K | 425 K | 550 K | 700 K | 825 K |
| --- | --- | --- | --- | --- | --- | --- |
| K | 4.05 | 3.93 ± 0.03 (−3.0%) | 3.92 ± 0.03 (−3.2%) | 3.84 ± 0.04 (−5.1%) | 3.75 ± 0.05 (−7.4%) | 3.68 ± 0.02 (−9.1%) |
| Rb | 2.58 | 2.48 ± 0.04 (−4.1%) | 2.40 ± 0.02 (−7.0%) | 2.43 ± 0.05 (−6.0%) | 2.38 ± 0.02 (−7.8%) | 2.30 ± 0.01 (−10.7%) |
| Tl | 2.86 | 2.72 ± 0.04 (−4.9%) | 2.62 ± 0.03 (−8.2%) | 2.62 ± 0.03 (−8.3%) | 2.57 ± 0.05 (−10.1%) | 2.52 ± 0.04 (−11.8%) |
| Hg | 2.57 | 2.50 ± 0.05 (−3.0%) | 2.45 ± 0.04 (−4.9%) | 2.45 ± 0.05 (−4.9%) | 2.34 ± 0.02 (−9.1%) | 2.30 ± 0.04 (−10.5%) |
| Au | 2.70 | 2.71 ± 0.03 (+0.4%) | 2.68 ± 0.04 (−0.7%) | 2.75 ± 0.08 (+1.9%) | 2.60 ± 0.03 (−3.6%) | 2.62 ± 0.02 (−2.8%) |
| F | 6.78 | 6.57 ± 0.02 (−3.2%) | 6.50 ± 0.04 (−4.2%) | 6.45 ± 0.04 (−4.9%) | 6.33 ± 0.07 (−6.7%) | 6.25 ± 0.01 (−7.8%) |

## Valence photoemission of K6Rb6Tl6Hg7Au7F32, polymorph F1

An X-ray ejects a valence electron from close to a nucleus, where its orbital is much as in the free atom. So the spectrum is the density of filled states, with each element's s, p, d and f parts weighted by that atomic shell's cross-section: I(E) = Σ (σ/s) × D(E), with s the share that is explained below. The weights fall at different rates as the photons harden, so two photon energies tell the orbitals apart.

The states are from r²SCAN, at a cutoff of 500 eV, on the structure that r²SCAN+rVV10 relaxed, and are repeated in LAK, a meta-GGA of another design, for an error bar. Their energies are Kohn–Sham levels, which put localised bands at too small a binding energy. Spin–orbit splitting, satellites, lifetimes and the angle of emission are left out. Spectra are broadened to 0.6 eV at half height.

A cross-section is for a whole electron, while D(E) counts only the part of each state that lies inside the atoms' spheres. So each cross-section is divided by the share of the free atom's orbital that lies inside the same sphere. That is rough where the share is small, as for a cation's empty outer shells.

Nothing bound by more than 34 eV is shown.

Ordering of polymorph F1: F1-27, P1, 64 atoms, standing for orderings with 94% of the polymorph's weight at 300 K. Taken as metals: K6Rb6Tl6Hg7Au7F32, HgAu3, HgAu8.

For reference, KRb2TlF6, K2TlF5, HgF, HgAu3, TlF and HgAu8 are relaxed in the same way and put through the same calculation. They made up the lowest mixture of competing phases at 0 K in the learned potential of the structure search. DFT may favour another mixture, so a sample that split could hold other phases, with other spectra.

The cross-sections are calculated for free atoms in their ground configurations, in the Hartree–Fock–Slater model, without relativity. For each electron of a shell l they are σ = (4π²αω/3)[l R(l − 1)² + (l + 1) R(l + 1)²]/(2l + 1), with R the radial dipole integral to the continuum. Each orbital is given the cross-section of the element's outermost shell of that kind. Where the filled s or p shell beneath is in the valence too, states within 6 eV of that deep band's peak are given the deep shell's cross-section instead. A d or f part with no such shell in the valence is mostly the neighbours' tails, and gets no weight.

| Shell | Level in the free atom (eV) | Barns per electron at 1.5 keV | Barns per electron at 6 keV | Radius set for the sphere (Å) | Share inside it |
| --- | --- | --- | --- | --- | --- |
| F 2s | -35.9 | 1400 | 29.8 | 0.85 | 0.908 |
| F 2p | -17.0 | 126 | 0.679 | 0.85 | 0.846 |
| K 4s | -4.2 | 92.7 | 3.65 | 1.45 | 0.0918 |
| K 3s | -40.2 | 1890 | 75.2 | 1.45 | 0.992 |
| K 4p | -2.7 | 19.1 | 0.226 | 1.45 | 0.0236 |
| K 3p | -23.6 | 799 | 9.34 | 1.45 | 0.975 |
| Rb 5s | -4.0 | 94.8 | 5.84 | 1.45 | 0.0643 |
| Rb 4s | -35.6 | 1690 | 105 | 1.45 | 0.981 |
| Rb 5p | -2.5 | 39.7 | 1.16 | 1.45 | 0.0171 |
| Rb 4p | -20.1 | 1380 | 40.5 | 1.45 | 0.94 |
| Au 6s | -6.5 | 273 | 21.2 | 1.36 | 0.304 |
| Au 6p | -3.3 | 84.4 | 5.98 | 1.36 | 0.0732 |
| Au 5d | -12.6 | 2590 | 94.9 | 1.36 | 0.938 |
| Hg 6s | -7.7 | 355 | 27.6 | 1.32 | 0.361 |
| Hg 6p | -3.6 | 130 | 9.32 | 1.32 | 0.107 |
| Hg 5d | -17.3 | 2990 | 113 | 1.32 | 0.955 |
| Tl 6s | -10.0 | 470 | 36.6 | 1.45 | 0.576 |
| Tl 6p | -4.6 | 237 | 17.1 | 1.45 | 0.273 |
| Tl 5d | -24.0 | 3410 | 132 | 1.45 | 0.985 |
| K 3d | -1.8 | 2.96 | 0.00784 | 1.45 | 0.185 |
| Rb 4d | -1.8 | 39.5 | 0.28 | 1.45 | 0.128 |

### K6Rb6Tl6Hg7Au7F32, polymorph F1, ordering F1-27

In r²SCAN, on a 6×4×3 mesh, the Fermi level is at 1.8706 eV. The settings and the last cycles are below, and then, as a sample of VASP's projections, those of the highest filled band at the first k-point. The atoms are 32 F, 6 K, 6 Rb, 7 Au, 7 Hg, 6 Tl, in that order.

```
ENCUT = 500
ISMEAR = 0
SIGMA = 0.1
METAGGA = R2SCAN
LORBIT = 1
RWIGS = 0.85 1.45 1.45 1.36 1.32 1.45

       N       E                     dE             d eps       ncg     rms          rms(c)
DAV:  10    -0.138494066441E+04    0.10358E-03   -0.51620E-04 39576   0.146E-01    0.447E-01
DAV:  11    -0.138494067256E+04   -0.81546E-05   -0.46338E-04 39464   0.869E-02
   1 F= -.13849407E+04 E0= -.13849335E+04  d E =-.143043E-01

band   347 # energy    1.36580459 # occ.  2.00000000
ion      s     py     pz     px    dxy    dyz    dz2    dxz  x2-y2  fy3x2   fxyz   fyz2    fz3   fxz2   fzx2    fx3    tot
    1  0.000  0.001  0.008  0.000  0.000  0.000  0.000  0.000  0.000  0.000  0.000  0.000  0.000  0.000  0.000  0.000  0.009
    2  0.000  0.001  0.000  0.000  0.000  0.000  0.000  0.000  0.000  0.000  0.000  0.000  0.000  0.000  0.000  0.000  0.001
    3  0.000  0.000  0.000  0.000  0.000  0.000  0.000  0.000  0.000  0.000  0.000  0.000  0.000  0.000  0.000  0.000  0.000
    4  0.000  0.000  0.000  0.000  0.000  0.000  0.000  0.000  0.000  0.000  0.000  0.000  0.000  0.000  0.000  0.000  0.000
    5  0.000  0.000  0.001  0.005  0.000  0.000  0.000  0.000  0.000  0.000  0.000  0.000  0.000  0.000  0.000  0.000  0.005
    6  0.000  0.001  0.000  0.000  0.000  0.000  0.000  0.000  0.000  0.000  0.000  0.000  0.000  0.000  0.000  0.000  0.001
    7  0.000  0.000  0.004  0.000  0.000  0.000  0.000  0.000  0.000  0.000  0.000  0.000  0.000  0.000  0.000  0.000  0.004
    8  0.000  0.016  0.007  0.000  0.000  0.000  0.000  0.000  0.000  0.000  0.000  0.000  0.000  0.000  0.000  0.000  0.023
    9  0.000  0.000  0.002  0.000  0.000  0.000  0.000  0.000  0.000  0.000  0.000  0.000  0.000  0.000  0.000  0.000  0.002
   10  0.000  0.002  0.008  0.001  0.000  0.000  0.000  0.000  0.000  0.000  0.000  0.000  0.000  0.000  0.000  0.000  0.012
   11  0.000  0.001  0.000  0.000  0.000  0.000  0.000  0.000  0.000  0.000  0.000  0.000  0.000  0.000  0.000  0.000  0.002
   12  0.000  0.000  0.000  0.000  0.000  0.000  0.000  0.000  0.000  0.000  0.000  0.000  0.000  0.000  0.000  0.000  0.000
   13  0.000  0.008  0.000  0.000  0.000  0.000  0.000  0.000  0.000  0.000  0.000  0.000  0.000  0.000  0.000  0.000  0.008
   14  0.001  0.007  0.027  0.001  0.000  0.000  0.000  0.000  0.000  0.000  0.000  0.000  0.000  0.000  0.000  0.000  0.036
   15  0.000  0.000  0.000  0.000  0.000  0.000  0.000  0.000  0.000  0.000  0.000  0.000  0.000  0.000  0.000  0.000  0.000
   16  0.000  0.000  0.003  0.000  0.000  0.000  0.000  0.000  0.000  0.000  0.000  0.000  0.000  0.000  0.000  0.000  0.004
   17  0.000  0.000  0.007  0.003  0.000  0.000  0.000  0.000  0.000  0.000  0.000  0.000  0.000  0.000  0.000  0.000  0.010
   18  0.000  0.007  0.001  0.000  0.000  0.000  0.000  0.000  0.000  0.000  0.000  0.000  0.000  0.000  0.000  0.000  0.009
   19  0.000  0.003  0.002  0.002  0.000  0.000  0.000  0.000  0.000  0.000  0.000  0.000  0.000  0.000  0.000  0.000  0.007
   20  0.000  0.000  0.002  0.001  0.000  0.000  0.000  0.000  0.000  0.000  0.000  0.000  0.000  0.000  0.000  0.000  0.002
   21  0.000  0.001  0.000  0.000  0.000  0.000  0.000  0.000  0.000  0.000  0.000  0.000  0.000  0.000  0.000  0.000  0.001
   22  0.000  0.000  0.000  0.000  0.000  0.000  0.000  0.000  0.000  0.000  0.000  0.000  0.000  0.000  0.000  0.000  0.000
   23  0.000  0.000  0.007  0.002  0.000  0.000  0.000  0.000  0.000  0.000  0.000  0.000  0.000  0.000  0.000  0.000  0.009
   24  0.000  0.000  0.000  0.000  0.000  0.000  0.000  0.000  0.000  0.000  0.000  0.000  0.000  0.000  0.000  0.000  0.000
   25  0.000  0.002  0.010  0.003  0.000  0.000  0.000  0.000  0.000  0.000  0.000  0.000  0.000  0.000  0.000  0.000  0.015
   26  0.000  0.000  0.000  0.000  0.000  0.000  0.000  0.000  0.000  0.000  0.000  0.000  0.000  0.000  0.000  0.000  0.000
   27  0.001  0.005  0.001  0.000  0.000  0.000  0.000  0.000  0.000  0.000  0.000  0.000  0.000  0.000  0.000  0.000  0.006
   28  0.000  0.000  0.000  0.000  0.000  0.000  0.000  0.000  0.000  0.000  0.000  0.000  0.000  0.000  0.000  0.000  0.000
   29  0.000  0.000  0.000  0.000  0.000  0.000  0.000  0.000  0.000  0.000  0.000  0.000  0.000  0.000  0.000  0.000  0.001
   30  0.000  0.005  0.001  0.000  0.000  0.000  0.000  0.000  0.000  0.000  0.000  0.000  0.000  0.000  0.000  0.000  0.006
   31  0.000  0.000  0.000  0.000  0.000  0.000  0.000  0.000  0.000  0.000  0.000  0.000  0.000  0.000  0.000  0.000  0.000
   32  0.000  0.001  0.008  0.000  0.000  0.000  0.000  0.000  0.000  0.000  0.000  0.000  0.000  0.000  0.000  0.000  0.009
   33  0.000  0.000  0.000  0.000  0.000  0.000  0.000  0.000  0.000  0.000  0.000  0.000  0.000  0.000  0.000  0.000  0.000
   34  0.000  0.000  0.000  0.000  0.000  0.000  0.000  0.000  0.000  0.000  0.000  0.000  0.000  0.000  0.000  0.000  0.000
   35  0.000  0.000  0.000  0.000  0.000  0.000  0.000  0.000  0.000  0.000  0.000  0.000  0.000  0.000  0.000  0.000  0.000
   36  0.000  0.000  0.000  0.000  0.000  0.000  0.000  0.000  0.000  0.000  0.000  0.000  0.000  0.000  0.000  0.000  0.000
   37  0.000  0.000  0.000  0.000  0.000  0.000  0.000  0.000  0.000  0.000  0.000  0.000  0.000  0.000  0.000  0.000  0.000
   38  0.000  0.000  0.000  0.000  0.000  0.000  0.000  0.000  0.000  0.000  0.000  0.000  0.000  0.000  0.000  0.000  0.000
   39  0.000  0.000  0.000  0.000  0.000  0.000  0.000  0.000  0.000  0.000  0.000  0.000  0.000  0.000  0.000  0.000  0.000
   40  0.000  0.000  0.000  0.000  0.000  0.000  0.000  0.000  0.000  0.000  0.000  0.000  0.000  0.000  0.000  0.000  0.000
   41  0.000  0.000  0.000  0.000  0.000  0.000  0.000  0.000  0.000  0.000  0.000  0.000  0.000  0.000  0.000  0.000  0.000
   42  0.000  0.000  0.000  0.000  0.000  0.000  0.000  0.000  0.000  0.000  0.000  0.000  0.000  0.000  0.000  0.000  0.000
   43  0.000  0.000  0.000  0.000  0.000  0.000  0.000  0.000  0.000  0.000  0.000  0.000  0.000  0.000  0.000  0.000  0.000
   44  0.000  0.000  0.000  0.000  0.000  0.000  0.000  0.000  0.000  0.000  0.000  0.000  0.000  0.000  0.000  0.000  0.000
   45  0.011  0.001  0.001  0.001  0.021  0.000  0.000  0.001  0.000  0.000  0.000  0.000  0.000  0.000  0.000  0.000  0.037
   46  0.001  0.006  0.004  0.006  0.007  0.004  0.010  0.000  0.001  0.000  0.000  0.000  0.000  0.000  0.000  0.000  0.039
   47  0.003  0.000  0.005  0.002  0.002  0.005  0.001  0.001  0.044  0.000  0.000  0.000  0.000  0.000  0.000  0.000  0.064
   48  0.001  0.003  0.000  0.001  0.004  0.006  0.030  0.000  0.007  0.000  0.000  0.000  0.000  0.000  0.000  0.000  0.051
   49  0.009  0.000  0.004  0.010  0.004  0.001  0.004  0.004  0.004  0.000  0.000  0.000  0.000  0.000  0.000  0.000  0.040
   50  0.000  0.000  0.002  0.002  0.010  0.000  0.000  0.013  0.002  0.000  0.000  0.000  0.000  0.000  0.000  0.000  0.030
   51  0.000  0.002  0.006  0.000  0.002  0.002  0.002  0.002  0.006  0.000  0.000  0.000  0.000  0.000  0.000  0.000  0.021
   52  0.002  0.001  0.001  0.000  0.000  0.003  0.000  0.002  0.000  0.000  0.000  0.000  0.000  0.000  0.000  0.000  0.010
   53  0.022  0.000  0.002  0.000  0.000  0.000  0.000  0.000  0.000  0.000  0.000  0.000  0.000  0.000  0.000  0.000  0.025
   54  0.051  0.000  0.004  0.000  0.000  0.003  0.000  0.002  0.001  0.000  0.000  0.000  0.000  0.000  0.000  0.000  0.062
   55  0.008  0.000  0.001  0.000  0.000  0.000  0.000  0.000  0.001  0.000  0.000  0.000  0.000  0.000  0.000  0.000  0.011
   56  0.004  0.001  0.000  0.000  0.000  0.000  0.000  0.000  0.000  0.000  0.000  0.000  0.000  0.000  0.000  0.000  0.006
   57  0.045  0.002  0.002  0.001  0.000  0.000  0.000  0.000  0.001  0.000  0.000  0.000  0.000  0.000  0.000  0.000  0.052
   58  0.004  0.000  0.001  0.000  0.000  0.000  0.001  0.001  0.003  0.000  0.000  0.000  0.000  0.000  0.000  0.000  0.011
   59  0.006  0.001  0.000  0.000  0.000  0.000  0.000  0.000  0.000  0.000  0.000  0.000  0.000  0.000  0.000  0.000  0.007
   60  0.000  0.000  0.000  0.000  0.000  0.000  0.000  0.000  0.000  0.000  0.000  0.000  0.000  0.000  0.000  0.000  0.000
   61  0.000  0.000  0.000  0.000  0.000  0.000  0.000  0.000  0.000  0.000  0.000  0.000  0.000  0.000  0.000  0.000  0.001
   62  0.017  0.000  0.000  0.001  0.000  0.001  0.000  0.000  0.002  0.000  0.000  0.000  0.000  0.000  0.000  0.000  0.021
   63  0.004  0.001  0.000  0.000  0.000  0.000  0.000  0.000  0.000  0.000  0.000  0.000  0.000  0.000  0.000  0.000  0.005
   64  0.010  0.000  0.001  0.000  0.000  0.000  0.000  0.000  0.000  0.000  0.000  0.000  0.000  0.000  0.000  0.000  0.012
tot    0.205  0.081  0.135  0.046  0.051  0.027  0.048  0.027  0.072  0.000  0.000  0.000  0.001  0.000  0.000  0.000  0.695
```

In LAK, on a 6×4×3 mesh, the Fermi level is at 2.0310 eV. The settings and the last cycles are below, and then, as a sample of VASP's projections, those of the highest filled band at the first k-point. The atoms are 32 F, 6 K, 6 Rb, 7 Au, 7 Hg, 6 Tl, in that order.

```
ENCUT = 500
ISMEAR = 0
SIGMA = 0.1
METAGGA = LAK
LORBIT = 1
RWIGS = 0.85 1.45 1.45 1.36 1.32 1.45

       N       E                     dE             d eps       ncg     rms          rms(c)
DAV:  10     0.106817970777E+04   -0.16432E-03   -0.29392E-04 29664   0.103E-01    0.835E-02
DAV:  11     0.106817964774E+04   -0.60027E-04   -0.25633E-04 30912   0.637E-02
   1 F= 0.10681796E+04 E0= 0.10681861E+04  d E =-.129034E-01

band   347 # energy    1.52097339 # occ.  2.00000000
ion      s     py     pz     px    dxy    dyz    dz2    dxz  x2-y2  fy3x2   fxyz   fyz2    fz3   fxz2   fzx2    fx3    tot
    1  0.000  0.001  0.008  0.001  0.000  0.000  0.000  0.000  0.000  0.000  0.000  0.000  0.000  0.000  0.000  0.000  0.009
    2  0.000  0.001  0.000  0.000  0.000  0.000  0.000  0.000  0.000  0.000  0.000  0.000  0.000  0.000  0.000  0.000  0.001
    3  0.000  0.000  0.000  0.000  0.000  0.000  0.000  0.000  0.000  0.000  0.000  0.000  0.000  0.000  0.000  0.000  0.000
    4  0.000  0.000  0.000  0.000  0.000  0.000  0.000  0.000  0.000  0.000  0.000  0.000  0.000  0.000  0.000  0.000  0.000
    5  0.000  0.000  0.001  0.004  0.000  0.000  0.000  0.000  0.000  0.000  0.000  0.000  0.000  0.000  0.000  0.000  0.005
    6  0.000  0.001  0.001  0.000  0.000  0.000  0.000  0.000  0.000  0.000  0.000  0.000  0.000  0.000  0.000  0.000  0.002
    7  0.000  0.000  0.004  0.000  0.000  0.000  0.000  0.000  0.000  0.000  0.000  0.000  0.000  0.000  0.000  0.000  0.004
    8  0.000  0.015  0.007  0.000  0.000  0.000  0.000  0.000  0.000  0.000  0.000  0.000  0.000  0.000  0.000  0.000  0.022
    9  0.000  0.000  0.001  0.000  0.000  0.000  0.000  0.000  0.000  0.000  0.000  0.000  0.000  0.000  0.000  0.000  0.002
   10  0.000  0.002  0.009  0.001  0.000  0.000  0.000  0.000  0.000  0.000  0.000  0.000  0.000  0.000  0.000  0.000  0.013
   11  0.000  0.001  0.000  0.000  0.000  0.000  0.000  0.000  0.000  0.000  0.000  0.000  0.000  0.000  0.000  0.000  0.002
   12  0.000  0.000  0.000  0.000  0.000  0.000  0.000  0.000  0.000  0.000  0.000  0.000  0.000  0.000  0.000  0.000  0.000
   13  0.000  0.007  0.000  0.000  0.000  0.000  0.000  0.000  0.000  0.000  0.000  0.000  0.000  0.000  0.000  0.000  0.008
   14  0.001  0.007  0.027  0.001  0.000  0.000  0.000  0.000  0.000  0.000  0.000  0.000  0.000  0.000  0.000  0.000  0.037
   15  0.000  0.000  0.000  0.000  0.000  0.000  0.000  0.000  0.000  0.000  0.000  0.000  0.000  0.000  0.000  0.000  0.000
   16  0.000  0.000  0.003  0.000  0.000  0.000  0.000  0.000  0.000  0.000  0.000  0.000  0.000  0.000  0.000  0.000  0.004
   17  0.000  0.000  0.006  0.004  0.000  0.000  0.000  0.000  0.000  0.000  0.000  0.000  0.000  0.000  0.000  0.000  0.010
   18  0.000  0.008  0.001  0.000  0.000  0.000  0.000  0.000  0.000  0.000  0.000  0.000  0.000  0.000  0.000  0.000  0.010
   19  0.000  0.003  0.002  0.002  0.000  0.000  0.000  0.000  0.000  0.000  0.000  0.000  0.000  0.000  0.000  0.000  0.006
   20  0.000  0.000  0.002  0.001  0.000  0.000  0.000  0.000  0.000  0.000  0.000  0.000  0.000  0.000  0.000  0.000  0.003
   21  0.000  0.001  0.000  0.000  0.000  0.000  0.000  0.000  0.000  0.000  0.000  0.000  0.000  0.000  0.000  0.000  0.001
   22  0.000  0.000  0.000  0.000  0.000  0.000  0.000  0.000  0.000  0.000  0.000  0.000  0.000  0.000  0.000  0.000  0.000
   23  0.000  0.000  0.006  0.002  0.000  0.000  0.000  0.000  0.000  0.000  0.000  0.000  0.000  0.000  0.000  0.000  0.009
   24  0.000  0.000  0.000  0.000  0.000  0.000  0.000  0.000  0.000  0.000  0.000  0.000  0.000  0.000  0.000  0.000  0.000
   25  0.000  0.001  0.009  0.003  0.000  0.000  0.000  0.000  0.000  0.000  0.000  0.000  0.000  0.000  0.000  0.000  0.013
   26  0.000  0.000  0.000  0.000  0.000  0.000  0.000  0.000  0.000  0.000  0.000  0.000  0.000  0.000  0.000  0.000  0.000
   27  0.001  0.005  0.001  0.000  0.000  0.000  0.000  0.000  0.000  0.000  0.000  0.000  0.000  0.000  0.000  0.000  0.006
   28  0.000  0.000  0.000  0.000  0.000  0.000  0.000  0.000  0.000  0.000  0.000  0.000  0.000  0.000  0.000  0.000  0.000
   29  0.000  0.000  0.000  0.000  0.000  0.000  0.000  0.000  0.000  0.000  0.000  0.000  0.000  0.000  0.000  0.000  0.001
   30  0.000  0.005  0.001  0.000  0.000  0.000  0.000  0.000  0.000  0.000  0.000  0.000  0.000  0.000  0.000  0.000  0.006
   31  0.000  0.000  0.000  0.000  0.000  0.000  0.000  0.000  0.000  0.000  0.000  0.000  0.000  0.000  0.000  0.000  0.000
   32  0.000  0.000  0.007  0.000  0.000  0.000  0.000  0.000  0.000  0.000  0.000  0.000  0.000  0.000  0.000  0.000  0.008
   33  0.000  0.000  0.000  0.000  0.000  0.000  0.000  0.000  0.000  0.000  0.000  0.000  0.000  0.000  0.000  0.000  0.000
   34  0.000  0.000  0.000  0.000  0.000  0.000  0.000  0.000  0.000  0.000  0.000  0.000  0.000  0.000  0.000  0.000  0.000
   35  0.000  0.000  0.000  0.000  0.000  0.000  0.000  0.000  0.000  0.000  0.000  0.000  0.000  0.000  0.000  0.000  0.000
   36  0.000  0.000  0.000  0.000  0.000  0.000  0.000  0.000  0.000  0.000  0.000  0.000  0.000  0.000  0.000  0.000  0.001
   37  0.000  0.000  0.000  0.000  0.000  0.000  0.000  0.000  0.000  0.000  0.000  0.000  0.000  0.000  0.000  0.000  0.000
   38  0.000  0.000  0.000  0.000  0.000  0.000  0.000  0.000  0.000  0.000  0.000  0.000  0.000  0.000  0.000  0.000  0.000
   39  0.000  0.000  0.000  0.000  0.000  0.000  0.000  0.000  0.000  0.000  0.000  0.000  0.000  0.000  0.000  0.000  0.000
   40  0.000  0.000  0.000  0.000  0.000  0.000  0.000  0.000  0.000  0.000  0.000  0.000  0.000  0.000  0.000  0.000  0.000
   41  0.000  0.000  0.000  0.000  0.000  0.000  0.000  0.000  0.000  0.000  0.000  0.000  0.000  0.000  0.000  0.000  0.000
   42  0.000  0.000  0.000  0.000  0.000  0.000  0.000  0.000  0.000  0.000  0.000  0.000  0.000  0.000  0.000  0.000  0.000
   43  0.000  0.000  0.000  0.000  0.000  0.000  0.000  0.000  0.000  0.000  0.000  0.000  0.000  0.000  0.000  0.000  0.000
   44  0.000  0.000  0.000  0.000  0.000  0.000  0.000  0.000  0.000  0.000  0.000  0.000  0.000  0.000  0.000  0.000  0.000
   45  0.010  0.001  0.001  0.001  0.019  0.000  0.000  0.001  0.000  0.000  0.000  0.000  0.000  0.000  0.000  0.000  0.034
   46  0.001  0.006  0.004  0.007  0.006  0.004  0.009  0.000  0.001  0.000  0.000  0.000  0.000  0.000  0.000  0.000  0.039
   47  0.004  0.000  0.005  0.003  0.001  0.006  0.001  0.001  0.042  0.000  0.000  0.000  0.000  0.000  0.000  0.000  0.063
   48  0.000  0.003  0.000  0.000  0.004  0.007  0.028  0.000  0.006  0.000  0.000  0.000  0.000  0.000  0.000  0.000  0.049
   49  0.010  0.000  0.004  0.011  0.003  0.001  0.003  0.004  0.003  0.000  0.000  0.000  0.000  0.000  0.000  0.000  0.040
   50  0.000  0.000  0.002  0.002  0.010  0.000  0.000  0.014  0.002  0.000  0.000  0.000  0.000  0.000  0.000  0.000  0.030
   51  0.000  0.002  0.006  0.000  0.001  0.001  0.002  0.002  0.005  0.000  0.000  0.000  0.000  0.000  0.000  0.000  0.018
   52  0.002  0.001  0.001  0.000  0.000  0.003  0.000  0.002  0.000  0.000  0.000  0.000  0.000  0.000  0.000  0.000  0.008
   53  0.021  0.000  0.002  0.000  0.000  0.000  0.000  0.000  0.000  0.000  0.000  0.000  0.000  0.000  0.000  0.000  0.023
   54  0.057  0.000  0.004  0.001  0.000  0.003  0.000  0.002  0.001  0.000  0.000  0.000  0.000  0.000  0.000  0.000  0.068
   55  0.009  0.000  0.001  0.000  0.000  0.000  0.000  0.000  0.001  0.000  0.000  0.000  0.000  0.000  0.000  0.000  0.011
   56  0.003  0.001  0.000  0.000  0.000  0.000  0.000  0.000  0.000  0.000  0.000  0.000  0.000  0.000  0.000  0.000  0.005
   57  0.054  0.002  0.002  0.001  0.000  0.000  0.000  0.000  0.001  0.000  0.000  0.000  0.000  0.000  0.000  0.000  0.061
   58  0.004  0.000  0.001  0.000  0.000  0.000  0.001  0.001  0.003  0.000  0.000  0.000  0.000  0.000  0.000  0.000  0.009
   59  0.006  0.001  0.000  0.000  0.000  0.000  0.000  0.000  0.000  0.000  0.000  0.000  0.000  0.000  0.000  0.000  0.007
   60  0.000  0.000  0.000  0.000  0.000  0.000  0.000  0.000  0.000  0.000  0.000  0.000  0.000  0.000  0.000  0.000  0.000
   61  0.000  0.000  0.000  0.000  0.000  0.000  0.000  0.000  0.000  0.000  0.000  0.000  0.000  0.000  0.000  0.000  0.001
   62  0.013  0.000  0.000  0.001  0.000  0.001  0.000  0.000  0.002  0.000  0.000  0.000  0.000  0.000  0.000  0.000  0.017
   63  0.005  0.001  0.000  0.000  0.000  0.000  0.000  0.000  0.000  0.000  0.000  0.000  0.000  0.000  0.000  0.000  0.007
   64  0.010  0.000  0.001  0.000  0.000  0.000  0.000  0.000  0.000  0.000  0.000  0.000  0.000  0.000  0.000  0.000  0.012
tot    0.216  0.077  0.133  0.046  0.046  0.027  0.045  0.026  0.066  0.000  0.001  0.000  0.001  0.000  0.000  0.000  0.687
```

The filled states of r²SCAN, per eV and atom, summed from VASP's projections with a Gaussian of standard deviation 0.15 eV, and the two spectra in barns per eV and atom, are below. Rows with next to no filled states are left out.

| Binding energy (eV) | F s | F p | K s | K p | Rb s | Rb p | Au s | Au p | Au d | Hg s | Hg p | Hg d | Tl s | Tl p | Tl d | Tl f | At 1.5 keV | At 6 keV |
| --- | --- | --- | --- | --- | --- | --- | --- | --- | --- | --- | --- | --- | --- | --- | --- | --- | --- | --- |
| -0.2 | 0.000 | 0.001 | 0.000 | 0.000 | 0.000 | 0.000 | 0.000 | 0.000 | 0.001 | 0.000 | 0.000 | 0.000 | 0.001 | 0.000 | 0.000 | 0.000 | 12 | 0.579 |
| 0.0 | 0.000 | 0.006 | 0.000 | 0.000 | 0.000 | 0.000 | 0.001 | 0.002 | 0.005 | 0.002 | 0.000 | 0.001 | 0.004 | 0.001 | 0.000 | 0.000 | 28.7 | 1.38 |
| 0.2 | 0.000 | 0.011 | 0.000 | 0.000 | 0.000 | 0.000 | 0.001 | 0.003 | 0.010 | 0.005 | 0.001 | 0.001 | 0.006 | 0.001 | 0.000 | 0.000 | 50.9 | 2.43 |
| 0.4 | 0.000 | 0.014 | 0.000 | 0.000 | 0.000 | 0.000 | 0.002 | 0.005 | 0.015 | 0.009 | 0.001 | 0.002 | 0.005 | 0.001 | 0.000 | 0.000 | 74.5 | 3.52 |
| 0.6 | 0.000 | 0.021 | 0.000 | 0.000 | 0.000 | 0.000 | 0.003 | 0.007 | 0.022 | 0.012 | 0.002 | 0.004 | 0.007 | 0.001 | 0.000 | 0.000 | 90 | 4.22 |
| 0.8 | 0.000 | 0.017 | 0.000 | 0.000 | 0.000 | 0.000 | 0.003 | 0.005 | 0.018 | 0.009 | 0.001 | 0.003 | 0.006 | 0.001 | 0.000 | 0.000 | 91.9 | 4.29 |
| 1.0 | 0.000 | 0.017 | 0.000 | 0.000 | 0.000 | 0.000 | 0.004 | 0.004 | 0.016 | 0.006 | 0.001 | 0.003 | 0.006 | 0.001 | 0.000 | 0.000 | 96.8 | 4.48 |
| 1.2 | 0.000 | 0.033 | 0.000 | 0.000 | 0.000 | 0.000 | 0.006 | 0.005 | 0.021 | 0.006 | 0.001 | 0.005 | 0.016 | 0.002 | 0.001 | 0.000 | 118 | 5.39 |
| 1.4 | 0.001 | 0.047 | 0.000 | 0.000 | 0.000 | 0.000 | 0.006 | 0.004 | 0.031 | 0.005 | 0.001 | 0.006 | 0.024 | 0.002 | 0.001 | 0.000 | 151 | 6.59 |
| 1.6 | 0.000 | 0.041 | 0.000 | 0.000 | 0.000 | 0.000 | 0.006 | 0.003 | 0.042 | 0.005 | 0.001 | 0.006 | 0.015 | 0.001 | 0.001 | 0.000 | 196 | 8.1 |
| 1.8 | 0.000 | 0.044 | 0.000 | 0.000 | 0.000 | 0.000 | 0.007 | 0.003 | 0.061 | 0.004 | 0.001 | 0.009 | 0.009 | 0.001 | 0.001 | 0.000 | 288 | 11.2 |
| 2.0 | 0.000 | 0.076 | 0.000 | 0.000 | 0.000 | 0.000 | 0.007 | 0.002 | 0.120 | 0.003 | 0.001 | 0.020 | 0.005 | 0.001 | 0.001 | 0.000 | 455 | 16.9 |
| 2.2 | 0.000 | 0.173 | 0.000 | 0.000 | 0.000 | 0.001 | 0.006 | 0.002 | 0.181 | 0.002 | 0.001 | 0.038 | 0.003 | 0.001 | 0.003 | 0.000 | 675 | 24.4 |
| 2.4 | 0.000 | 0.363 | 0.000 | 0.001 | 0.000 | 0.003 | 0.005 | 0.002 | 0.222 | 0.003 | 0.002 | 0.058 | 0.002 | 0.001 | 0.015 | 0.001 | 903 | 31.9 |
| 2.6 | 0.000 | 0.695 | 0.000 | 0.002 | 0.000 | 0.006 | 0.004 | 0.002 | 0.245 | 0.003 | 0.002 | 0.071 | 0.001 | 0.001 | 0.032 | 0.001 | 1090 | 37.6 |
| 2.8 | 0.000 | 1.039 | 0.000 | 0.004 | 0.000 | 0.008 | 0.004 | 0.002 | 0.263 | 0.002 | 0.002 | 0.081 | 0.001 | 0.001 | 0.026 | 0.001 | 1220 | 40.6 |
| 3.0 | 0.000 | 1.311 | 0.001 | 0.006 | 0.000 | 0.010 | 0.004 | 0.002 | 0.266 | 0.002 | 0.003 | 0.079 | 0.001 | 0.002 | 0.017 | 0.002 | 1270 | 41.5 |
| 3.2 | 0.000 | 1.340 | 0.001 | 0.007 | 0.001 | 0.012 | 0.004 | 0.003 | 0.286 | 0.002 | 0.005 | 0.065 | 0.001 | 0.003 | 0.017 | 0.004 | 1270 | 41.3 |
| 3.4 | 0.000 | 1.215 | 0.002 | 0.007 | 0.001 | 0.012 | 0.004 | 0.004 | 0.277 | 0.002 | 0.006 | 0.058 | 0.001 | 0.005 | 0.019 | 0.004 | 1200 | 39.7 |
| 3.6 | 0.000 | 0.917 | 0.002 | 0.005 | 0.001 | 0.008 | 0.004 | 0.004 | 0.245 | 0.002 | 0.006 | 0.051 | 0.001 | 0.007 | 0.017 | 0.003 | 1090 | 36.7 |
| 3.8 | 0.000 | 0.525 | 0.001 | 0.003 | 0.001 | 0.003 | 0.004 | 0.004 | 0.234 | 0.002 | 0.007 | 0.043 | 0.001 | 0.009 | 0.010 | 0.001 | 978 | 34.1 |
| 4.0 | 0.001 | 0.377 | 0.000 | 0.002 | 0.000 | 0.003 | 0.005 | 0.004 | 0.234 | 0.002 | 0.007 | 0.043 | 0.002 | 0.014 | 0.006 | 0.001 | 918 | 32.9 |
| 4.2 | 0.001 | 0.392 | 0.000 | 0.002 | 0.000 | 0.004 | 0.006 | 0.004 | 0.235 | 0.003 | 0.007 | 0.042 | 0.002 | 0.021 | 0.004 | 0.001 | 888 | 32.2 |
| 4.4 | 0.002 | 0.405 | 0.000 | 0.002 | 0.000 | 0.004 | 0.005 | 0.004 | 0.226 | 0.004 | 0.007 | 0.038 | 0.003 | 0.027 | 0.003 | 0.001 | 845 | 30.9 |
| 4.6 | 0.002 | 0.295 | 0.000 | 0.001 | 0.000 | 0.003 | 0.005 | 0.003 | 0.204 | 0.006 | 0.005 | 0.036 | 0.004 | 0.020 | 0.002 | 0.001 | 776 | 28.7 |
| 4.8 | 0.001 | 0.157 | 0.000 | 0.001 | 0.000 | 0.001 | 0.004 | 0.003 | 0.174 | 0.010 | 0.004 | 0.041 | 0.007 | 0.007 | 0.002 | 0.000 | 712 | 26.7 |
| 5.0 | 0.001 | 0.126 | 0.000 | 0.001 | 0.000 | 0.001 | 0.005 | 0.003 | 0.162 | 0.014 | 0.003 | 0.052 | 0.012 | 0.004 | 0.002 | 0.000 | 679 | 25.9 |
| 5.2 | 0.001 | 0.097 | 0.000 | 0.000 | 0.000 | 0.001 | 0.006 | 0.003 | 0.134 | 0.020 | 0.002 | 0.066 | 0.011 | 0.003 | 0.002 | 0.000 | 680 | 26.3 |
| 5.4 | 0.001 | 0.076 | 0.000 | 0.000 | 0.000 | 0.001 | 0.007 | 0.003 | 0.120 | 0.023 | 0.001 | 0.099 | 0.009 | 0.002 | 0.002 | 0.000 | 722 | 28.1 |
| 5.6 | 0.001 | 0.058 | 0.000 | 0.000 | 0.000 | 0.001 | 0.008 | 0.003 | 0.098 | 0.019 | 0.001 | 0.148 | 0.008 | 0.001 | 0.002 | 0.000 | 806 | 31.2 |
| 5.8 | 0.001 | 0.051 | 0.000 | 0.000 | 0.000 | 0.000 | 0.007 | 0.002 | 0.061 | 0.012 | 0.001 | 0.216 | 0.010 | 0.001 | 0.001 | 0.000 | 947 | 36.4 |
| 6.0 | 0.001 | 0.045 | 0.000 | 0.000 | 0.000 | 0.001 | 0.005 | 0.002 | 0.035 | 0.007 | 0.001 | 0.310 | 0.014 | 0.001 | 0.001 | 0.000 | 1180 | 45.1 |
| 6.2 | 0.001 | 0.049 | 0.000 | 0.000 | 0.000 | 0.001 | 0.004 | 0.002 | 0.034 | 0.005 | 0.001 | 0.438 | 0.018 | 0.000 | 0.001 | 0.000 | 1480 | 56.5 |
| 6.4 | 0.003 | 0.077 | 0.000 | 0.001 | 0.000 | 0.002 | 0.004 | 0.003 | 0.040 | 0.006 | 0.001 | 0.541 | 0.030 | 0.001 | 0.002 | 0.000 | 1730 | 66.2 |
| 6.6 | 0.004 | 0.116 | 0.000 | 0.001 | 0.000 | 0.003 | 0.004 | 0.003 | 0.043 | 0.006 | 0.001 | 0.528 | 0.051 | 0.001 | 0.002 | 0.000 | 1840 | 70.6 |
| 6.8 | 0.004 | 0.113 | 0.000 | 0.001 | 0.000 | 0.003 | 0.004 | 0.004 | 0.052 | 0.007 | 0.001 | 0.541 | 0.044 | 0.001 | 0.002 | 0.000 | 1820 | 69.7 |
| 7.0 | 0.002 | 0.078 | 0.000 | 0.001 | 0.000 | 0.002 | 0.007 | 0.004 | 0.062 | 0.008 | 0.001 | 0.490 | 0.021 | 0.000 | 0.002 | 0.000 | 1630 | 62.3 |
| 7.2 | 0.002 | 0.050 | 0.000 | 0.000 | 0.000 | 0.001 | 0.011 | 0.003 | 0.056 | 0.008 | 0.001 | 0.349 | 0.012 | 0.000 | 0.002 | 0.000 | 1260 | 48.2 |
| 7.4 | 0.001 | 0.029 | 0.000 | 0.000 | 0.000 | 0.001 | 0.015 | 0.002 | 0.035 | 0.007 | 0.001 | 0.198 | 0.010 | 0.000 | 0.001 | 0.000 | 813 | 31.5 |
| 7.6 | 0.001 | 0.013 | 0.000 | 0.000 | 0.000 | 0.001 | 0.015 | 0.001 | 0.018 | 0.005 | 0.001 | 0.084 | 0.007 | 0.000 | 0.001 | 0.000 | 435 | 17.3 |
| 7.8 | 0.000 | 0.004 | 0.000 | 0.000 | 0.000 | 0.000 | 0.010 | 0.001 | 0.007 | 0.003 | 0.000 | 0.024 | 0.003 | 0.000 | 0.001 | 0.000 | 198 | 8.2 |
| 8.0 | 0.000 | 0.002 | 0.000 | 0.000 | 0.000 | 0.000 | 0.012 | 0.001 | 0.004 | 0.003 | 0.000 | 0.011 | 0.002 | 0.000 | 0.001 | 0.000 | 90.1 | 4.02 |
| 8.2 | 0.000 | 0.002 | 0.000 | 0.000 | 0.000 | 0.000 | 0.013 | 0.000 | 0.003 | 0.003 | 0.000 | 0.006 | 0.002 | 0.000 | 0.001 | 0.000 | 47 | 2.27 |
| 8.4 | 0.000 | 0.000 | 0.000 | 0.000 | 0.000 | 0.000 | 0.004 | 0.000 | 0.001 | 0.001 | 0.000 | 0.002 | 0.001 | 0.000 | 0.000 | 0.000 | 24.8 | 1.2 |
| 8.6 | 0.000 | 0.000 | 0.000 | 0.000 | 0.000 | 0.000 | 0.000 | 0.000 | 0.000 | 0.000 | 0.000 | 0.000 | 0.000 | 0.000 | 0.000 | 0.000 | 29.9 | 1.04 |
| 8.8 | 0.000 | 0.000 | 0.000 | 0.000 | 0.000 | 0.013 | 0.000 | 0.000 | 0.000 | 0.000 | 0.000 | 0.000 | 0.000 | 0.000 | 0.000 | 0.000 | 117 | 3.5 |
| 9.0 | 0.000 | 0.002 | 0.000 | 0.000 | 0.000 | 0.150 | 0.000 | 0.000 | 0.000 | 0.000 | 0.000 | 0.000 | 0.000 | 0.000 | 0.002 | 0.000 | 352 | 10.5 |
| 9.2 | 0.001 | 0.007 | 0.000 | 0.000 | 0.000 | 0.515 | 0.000 | 0.000 | 0.000 | 0.000 | 0.000 | 0.001 | 0.000 | 0.000 | 0.009 | 0.000 | 688 | 20.7 |
| 9.4 | 0.001 | 0.009 | 0.000 | 0.001 | 0.000 | 0.665 | 0.000 | 0.000 | 0.000 | 0.000 | 0.000 | 0.001 | 0.000 | 0.000 | 0.017 | 0.000 | 969 | 29.9 |
| 9.6 | 0.001 | 0.008 | 0.000 | 0.001 | 0.000 | 0.604 | 0.000 | 0.000 | 0.000 | 0.000 | 0.000 | 0.001 | 0.000 | 0.000 | 0.063 | 0.000 | 1160 | 37.9 |
| 9.8 | 0.001 | 0.005 | 0.000 | 0.001 | 0.000 | 0.325 | 0.000 | 0.000 | 0.000 | 0.000 | 0.000 | 0.000 | 0.000 | 0.000 | 0.289 | 0.000 | 1230 | 42.9 |
| 10.0 | 0.000 | 0.002 | 0.000 | 0.000 | 0.000 | 0.076 | 0.000 | 0.000 | 0.000 | 0.000 | 0.000 | 0.000 | 0.000 | 0.000 | 0.325 | 0.000 | 1040 | 38.2 |
| 10.2 | 0.000 | 0.001 | 0.000 | 0.000 | 0.000 | 0.007 | 0.000 | 0.000 | 0.000 | 0.000 | 0.000 | 0.000 | 0.000 | 0.000 | 0.078 | 0.000 | 919 | 34.9 |
| 10.4 | 0.001 | 0.005 | 0.000 | 0.001 | 0.000 | 0.002 | 0.000 | 0.000 | 0.000 | 0.000 | 0.000 | 0.000 | 0.000 | 0.000 | 0.206 | 0.000 | 1620 | 62.5 |
| 10.6 | 0.005 | 0.027 | 0.000 | 0.005 | 0.000 | 0.010 | 0.000 | 0.000 | 0.001 | 0.000 | 0.000 | 0.000 | 0.000 | 0.000 | 1.054 | 0.000 | 2960 | 114 |
| 10.8 | 0.007 | 0.036 | 0.000 | 0.007 | 0.000 | 0.011 | 0.001 | 0.001 | 0.003 | 0.000 | 0.000 | 0.000 | 0.000 | 0.000 | 1.414 | 0.000 | 3460 | 134 |
| 11.0 | 0.003 | 0.015 | 0.000 | 0.003 | 0.000 | 0.003 | 0.001 | 0.001 | 0.004 | 0.000 | 0.000 | 0.000 | 0.000 | 0.000 | 0.689 | 0.000 | 2470 | 95.6 |
| 11.2 | 0.001 | 0.003 | 0.000 | 0.001 | 0.000 | 0.000 | 0.001 | 0.000 | 0.001 | 0.000 | 0.000 | 0.000 | 0.000 | 0.000 | 0.147 | 0.000 | 1110 | 42.7 |
| 11.4 | 0.000 | 0.000 | 0.000 | 0.006 | 0.000 | 0.000 | 0.000 | 0.000 | 0.000 | 0.000 | 0.000 | 0.000 | 0.000 | 0.000 | 0.010 | 0.000 | 363 | 12.6 |
| 11.6 | 0.000 | 0.001 | 0.000 | 0.114 | 0.000 | 0.000 | 0.000 | 0.000 | 0.000 | 0.000 | 0.000 | 0.000 | 0.000 | 0.000 | 0.001 | 0.000 | 243 | 4.39 |
| 11.8 | 0.001 | 0.004 | 0.000 | 0.527 | 0.000 | 0.000 | 0.000 | 0.000 | 0.000 | 0.000 | 0.000 | 0.000 | 0.000 | 0.000 | 0.003 | 0.000 | 409 | 5.18 |
| 12.0 | 0.002 | 0.005 | 0.000 | 0.830 | 0.000 | 0.000 | 0.000 | 0.000 | 0.000 | 0.000 | 0.000 | 0.000 | 0.000 | 0.000 | 0.004 | 0.000 | 556 | 6.83 |
| 12.2 | 0.002 | 0.005 | 0.000 | 0.775 | 0.000 | 0.001 | 0.000 | 0.000 | 0.000 | 0.000 | 0.000 | 0.000 | 0.000 | 0.000 | 0.004 | 0.000 | 507 | 6.24 |
| 12.4 | 0.001 | 0.002 | 0.000 | 0.287 | 0.000 | 0.000 | 0.000 | 0.000 | 0.000 | 0.000 | 0.000 | 0.000 | 0.000 | 0.000 | 0.002 | 0.000 | 300 | 3.69 |
| 12.6 | 0.000 | 0.000 | 0.000 | 0.024 | 0.000 | 0.000 | 0.000 | 0.000 | 0.000 | 0.000 | 0.000 | 0.000 | 0.000 | 0.000 | 0.000 | 0.000 | 109 | 1.34 |
| 22.2 | 0.001 | 0.000 | 0.000 | 0.000 | 0.000 | 0.000 | 0.000 | 0.000 | 0.000 | 0.000 | 0.000 | 0.000 | 0.000 | 0.000 | 0.000 | 0.000 | 18 | 0.395 |
| 22.4 | 0.015 | 0.000 | 0.000 | 0.000 | 0.000 | 0.000 | 0.000 | 0.000 | 0.000 | 0.000 | 0.000 | 0.000 | 0.000 | 0.000 | 0.000 | 0.000 | 81.5 | 1.78 |
| 22.6 | 0.093 | 0.000 | 0.000 | 0.000 | 0.000 | 0.000 | 0.000 | 0.000 | 0.000 | 0.000 | 0.000 | 0.000 | 0.000 | 0.000 | 0.001 | 0.000 | 263 | 5.72 |
| 22.8 | 0.312 | 0.000 | 0.000 | 0.000 | 0.001 | 0.000 | 0.000 | 0.000 | 0.000 | 0.000 | 0.000 | 0.000 | 0.000 | 0.001 | 0.002 | 0.000 | 631 | 13.7 |
| 23.0 | 0.758 | 0.001 | 0.000 | 0.001 | 0.002 | 0.000 | 0.000 | 0.000 | 0.000 | 0.000 | 0.001 | 0.001 | 0.001 | 0.002 | 0.004 | 0.001 | 1120 | 24.3 |
| 23.2 | 1.137 | 0.001 | 0.001 | 0.001 | 0.002 | 0.000 | 0.000 | 0.000 | 0.000 | 0.001 | 0.001 | 0.001 | 0.001 | 0.003 | 0.006 | 0.001 | 1430 | 31.2 |
| 23.4 | 0.965 | 0.001 | 0.001 | 0.001 | 0.003 | 0.000 | 0.000 | 0.000 | 0.000 | 0.001 | 0.001 | 0.001 | 0.003 | 0.003 | 0.005 | 0.001 | 1320 | 28.8 |
| 23.6 | 0.542 | 0.000 | 0.000 | 0.000 | 0.002 | 0.000 | 0.000 | 0.000 | 0.000 | 0.001 | 0.000 | 0.001 | 0.003 | 0.001 | 0.002 | 0.000 | 894 | 19.5 |
| 23.8 | 0.201 | 0.000 | 0.000 | 0.000 | 0.000 | 0.000 | 0.000 | 0.000 | 0.000 | 0.000 | 0.000 | 0.000 | 0.001 | 0.000 | 0.001 | 0.000 | 451 | 9.85 |
| 24.0 | 0.056 | 0.000 | 0.000 | 0.000 | 0.000 | 0.000 | 0.000 | 0.000 | 0.000 | 0.000 | 0.000 | 0.000 | 0.000 | 0.000 | 0.000 | 0.000 | 172 | 3.75 |
| 24.2 | 0.006 | 0.000 | 0.000 | 0.000 | 0.000 | 0.000 | 0.000 | 0.000 | 0.000 | 0.000 | 0.000 | 0.000 | 0.000 | 0.000 | 0.000 | 0.000 | 48.3 | 1.05 |
| 25.2 | 0.000 | 0.000 | 0.000 | 0.000 | 0.001 | 0.000 | 0.000 | 0.000 | 0.000 | 0.000 | 0.000 | 0.000 | 0.000 | 0.000 | 0.000 | 0.000 | 38.3 | 2.36 |
| 25.4 | 0.000 | 0.000 | 0.000 | 0.000 | 0.037 | 0.000 | 0.000 | 0.000 | 0.000 | 0.000 | 0.000 | 0.000 | 0.000 | 0.000 | 0.000 | 0.000 | 132 | 8.16 |
| 25.6 | 0.002 | 0.000 | 0.000 | 0.000 | 0.186 | 0.000 | 0.000 | 0.000 | 0.000 | 0.000 | 0.000 | 0.000 | 0.000 | 0.000 | 0.000 | 0.000 | 274 | 16.9 |
| 25.8 | 0.002 | 0.000 | 0.000 | 0.000 | 0.253 | 0.000 | 0.000 | 0.000 | 0.000 | 0.000 | 0.000 | 0.000 | 0.000 | 0.000 | 0.000 | 0.000 | 369 | 22.8 |
| 26.0 | 0.002 | 0.000 | 0.000 | 0.000 | 0.250 | 0.000 | 0.000 | 0.000 | 0.000 | 0.000 | 0.000 | 0.000 | 0.000 | 0.000 | 0.000 | 0.000 | 344 | 21.3 |
| 26.2 | 0.001 | 0.000 | 0.000 | 0.000 | 0.119 | 0.000 | 0.000 | 0.000 | 0.000 | 0.000 | 0.000 | 0.000 | 0.000 | 0.000 | 0.000 | 0.000 | 218 | 13.5 |
| 26.4 | 0.000 | 0.000 | 0.000 | 0.000 | 0.012 | 0.000 | 0.000 | 0.000 | 0.000 | 0.000 | 0.000 | 0.000 | 0.000 | 0.000 | 0.000 | 0.000 | 86.1 | 5.32 |
| 28.6 | 0.000 | 0.000 | 0.001 | 0.000 | 0.000 | 0.000 | 0.000 | 0.000 | 0.000 | 0.000 | 0.000 | 0.000 | 0.000 | 0.000 | 0.000 | 0.000 | 31.7 | 1.26 |
| 28.8 | 0.000 | 0.000 | 0.024 | 0.000 | 0.000 | 0.000 | 0.000 | 0.000 | 0.000 | 0.000 | 0.000 | 0.000 | 0.000 | 0.000 | 0.000 | 0.000 | 122 | 4.86 |
| 29.0 | 0.000 | 0.000 | 0.150 | 0.000 | 0.000 | 0.000 | 0.000 | 0.000 | 0.000 | 0.000 | 0.000 | 0.000 | 0.000 | 0.000 | 0.000 | 0.000 | 287 | 11.4 |
| 29.2 | 0.000 | 0.000 | 0.282 | 0.000 | 0.000 | 0.000 | 0.000 | 0.000 | 0.000 | 0.000 | 0.000 | 0.000 | 0.000 | 0.000 | 0.000 | 0.000 | 430 | 17.1 |
| 29.4 | 0.000 | 0.000 | 0.294 | 0.000 | 0.000 | 0.000 | 0.000 | 0.000 | 0.000 | 0.000 | 0.000 | 0.000 | 0.000 | 0.000 | 0.000 | 0.000 | 422 | 16.8 |
| 29.6 | 0.000 | 0.000 | 0.122 | 0.000 | 0.000 | 0.000 | 0.000 | 0.000 | 0.000 | 0.000 | 0.000 | 0.000 | 0.000 | 0.000 | 0.000 | 0.000 | 264 | 10.5 |
| 29.8 | 0.000 | 0.000 | 0.010 | 0.000 | 0.000 | 0.000 | 0.000 | 0.000 | 0.000 | 0.000 | 0.000 | 0.000 | 0.000 | 0.000 | 0.000 | 0.000 | 99.9 | 3.97 |

The peaks at 1.5 keV are below. A peak's place in LAK is the energy that has the same share of the electrons above it.

| Phase | Binding energy (eV) | In LAK (eV) | Height (b/eV per atom) | Made of |
| --- | --- | --- | --- | --- |
| F1-27 | 3.1 ± 0.1 | 3.2 | 1270 | Au d 59%, Hg d 17%, F p 15% |
| F1-27 | 6.7 ± 0.1 | 6.8 | 1850 | Hg d 88% |
| F1-27 | 9.8 ± 0.1 | 9.9 | 1230 | Tl d 60%, Rb p 40% |
| F1-27 | 10.8 ± 0.2 | 11.0 | 3460 | Tl d 99% |
| F1-27 | 12.1 ± 0.2 | 12.3 | 559 | K p 97% |
| F1-27 | 23.3 ± 0.7 | 24.0 | 1430 | F s 98% |
| F1-27 | 25.9 ± 0.1 | 26.0 | 373 | Rb s 99% |
| F1-27 | 29.3 ± 0.5 | 29.8 | 449 | K s 100% |

### KRb2TlF6, a competing phase

In r²SCAN, on a 4×4×3 mesh, the highest filled level is at -1.8954 eV. The settings and the last cycles are below, and then, as a sample of VASP's projections, those of the highest filled band at the first k-point. The atoms are 12 F, 2 K, 4 Rb, 2 Tl, in that order.

```
ENCUT = 500
ISMEAR = 0
SIGMA = 0.03
METAGGA = R2SCAN
LORBIT = 1
RWIGS = 0.85 1.45 1.45 1.45

       N       E                     dE             d eps       ncg     rms          rms(c)
DAV:   7    -0.278305941167E+03    0.13863E-03   -0.11836E-03  7360   0.201E-01    0.267E-01
DAV:   8    -0.278305949685E+03   -0.85176E-05   -0.94067E-05  4560   0.527E-02
   1 F= -.27830595E+03 E0= -.27830595E+03  d E =-.333176E-14

band    84 # energy   -2.05337489 # occ.  2.00000000
ion      s     py     pz     px    dxy    dyz    dz2    dxz  x2-y2  fy3x2   fxyz   fyz2    fz3   fxz2   fzx2    fx3    tot
    1  0.000  0.002  0.001  0.002  0.000  0.000  0.000  0.000  0.000  0.000  0.000  0.000  0.000  0.000  0.000  0.000  0.005
    2  0.000  0.002  0.001  0.002  0.000  0.000  0.000  0.000  0.000  0.000  0.000  0.000  0.000  0.000  0.000  0.000  0.005
    3  0.000  0.002  0.001  0.002  0.000  0.000  0.000  0.000  0.000  0.000  0.000  0.000  0.000  0.000  0.000  0.000  0.005
    4  0.000  0.002  0.001  0.002  0.000  0.000  0.000  0.000  0.000  0.000  0.000  0.000  0.000  0.000  0.000  0.000  0.005
    5  0.000  0.071  0.006  0.028  0.000  0.000  0.000  0.000  0.000  0.000  0.000  0.000  0.000  0.000  0.000  0.000  0.105
    6  0.000  0.071  0.006  0.028  0.000  0.000  0.000  0.000  0.000  0.000  0.000  0.000  0.000  0.000  0.000  0.000  0.105
    7  0.000  0.071  0.006  0.028  0.000  0.000  0.000  0.000  0.000  0.000  0.000  0.000  0.000  0.000  0.000  0.000  0.105
    8  0.000  0.071  0.006  0.028  0.000  0.000  0.000  0.000  0.000  0.000  0.000  0.000  0.000  0.000  0.000  0.000  0.105
    9  0.000  0.002  0.057  0.004  0.000  0.000  0.000  0.000  0.000  0.000  0.000  0.000  0.000  0.000  0.000  0.000  0.064
   10  0.000  0.002  0.057  0.004  0.000  0.000  0.000  0.000  0.000  0.000  0.000  0.000  0.000  0.000  0.000  0.000  0.064
   11  0.000  0.002  0.057  0.004  0.000  0.000  0.000  0.000  0.000  0.000  0.000  0.000  0.000  0.000  0.000  0.000  0.064
   12  0.000  0.002  0.057  0.004  0.000  0.000  0.000  0.000  0.000  0.000  0.000  0.000  0.000  0.000  0.000  0.000  0.064
   13  0.000  0.000  0.000  0.000  0.002  0.000  0.002  0.001  0.000  0.000  0.000  0.000  0.000  0.000  0.000  0.000  0.005
   14  0.000  0.000  0.000  0.000  0.002  0.000  0.002  0.001  0.000  0.000  0.000  0.000  0.000  0.000  0.000  0.000  0.005
   15  0.000  0.000  0.000  0.001  0.000  0.000  0.000  0.000  0.000  0.000  0.000  0.000  0.000  0.000  0.000  0.000  0.001
   16  0.000  0.000  0.000  0.001  0.000  0.000  0.000  0.000  0.000  0.000  0.000  0.000  0.000  0.000  0.000  0.000  0.001
   17  0.000  0.000  0.000  0.001  0.000  0.000  0.000  0.000  0.000  0.000  0.000  0.000  0.000  0.000  0.000  0.000  0.001
   18  0.000  0.000  0.000  0.001  0.000  0.000  0.000  0.000  0.000  0.000  0.000  0.000  0.000  0.000  0.000  0.000  0.001
   19  0.000  0.000  0.000  0.000  0.020  0.004  0.026  0.006  0.004  0.000  0.000  0.000  0.000  0.000  0.000  0.000  0.060
   20  0.000  0.000  0.000  0.000  0.020  0.004  0.026  0.006  0.004  0.000  0.000  0.000  0.000  0.000  0.000  0.000  0.060
tot    0.001  0.301  0.256  0.141  0.043  0.008  0.057  0.014  0.009  0.000  0.000  0.000  0.000  0.000  0.000  0.000  0.831
```

In LAK, on a 4×4×3 mesh, the highest filled level is at -1.9561 eV. The settings and the last cycles are below, and then, as a sample of VASP's projections, those of the highest filled band at the first k-point. The atoms are 12 F, 2 K, 4 Rb, 2 Tl, in that order.

```
ENCUT = 500
ISMEAR = 0
SIGMA = 0.03
METAGGA = LAK
LORBIT = 1
RWIGS = 0.85 1.45 1.45 1.45

       N       E                     dE             d eps       ncg     rms          rms(c)
DAV:  44     0.110087940299E+03   -0.20327E-04   -0.45675E-04  3994   0.974E-02    0.547E-01
DAV:  45     0.110087950208E+03    0.99087E-05   -0.34296E-05  3536   0.318E-02
   1 F= 0.11008795E+03 E0= 0.11008795E+03  d E =-.197209E-41

band    84 # energy   -2.11401507 # occ.  2.00000000
ion      s     py     pz     px    dxy    dyz    dz2    dxz  x2-y2  fy3x2   fxyz   fyz2    fz3   fxz2   fzx2    fx3    tot
    1  0.000  0.002  0.001  0.002  0.000  0.000  0.000  0.000  0.000  0.000  0.000  0.000  0.000  0.000  0.000  0.000  0.004
    2  0.000  0.002  0.001  0.002  0.000  0.000  0.000  0.000  0.000  0.000  0.000  0.000  0.000  0.000  0.000  0.000  0.004
    3  0.000  0.002  0.001  0.002  0.000  0.000  0.000  0.000  0.000  0.000  0.000  0.000  0.000  0.000  0.000  0.000  0.004
    4  0.000  0.002  0.001  0.002  0.000  0.000  0.000  0.000  0.000  0.000  0.000  0.000  0.000  0.000  0.000  0.000  0.004
    5  0.000  0.069  0.006  0.027  0.000  0.000  0.000  0.000  0.000  0.000  0.000  0.000  0.000  0.000  0.000  0.000  0.103
    6  0.000  0.069  0.006  0.027  0.000  0.000  0.000  0.000  0.000  0.000  0.000  0.000  0.000  0.000  0.000  0.000  0.103
    7  0.000  0.069  0.006  0.027  0.000  0.000  0.000  0.000  0.000  0.000  0.000  0.000  0.000  0.000  0.000  0.000  0.103
    8  0.000  0.069  0.006  0.027  0.000  0.000  0.000  0.000  0.000  0.000  0.000  0.000  0.000  0.000  0.000  0.000  0.103
    9  0.000  0.003  0.060  0.005  0.000  0.000  0.000  0.000  0.000  0.000  0.000  0.000  0.000  0.000  0.000  0.000  0.068
   10  0.000  0.003  0.060  0.005  0.000  0.000  0.000  0.000  0.000  0.000  0.000  0.000  0.000  0.000  0.000  0.000  0.068
   11  0.000  0.003  0.060  0.005  0.000  0.000  0.000  0.000  0.000  0.000  0.000  0.000  0.000  0.000  0.000  0.000  0.068
   12  0.000  0.003  0.060  0.005  0.000  0.000  0.000  0.000  0.000  0.000  0.000  0.000  0.000  0.000  0.000  0.000  0.068
   13  0.000  0.000  0.000  0.000  0.002  0.000  0.002  0.001  0.000  0.000  0.000  0.000  0.000  0.000  0.000  0.000  0.005
   14  0.000  0.000  0.000  0.000  0.002  0.000  0.002  0.001  0.000  0.000  0.000  0.000  0.000  0.000  0.000  0.000  0.005
   15  0.000  0.000  0.000  0.001  0.000  0.000  0.000  0.000  0.000  0.000  0.000  0.000  0.000  0.000  0.000  0.000  0.001
   16  0.000  0.000  0.000  0.001  0.000  0.000  0.000  0.000  0.000  0.000  0.000  0.000  0.000  0.000  0.000  0.000  0.001
   17  0.000  0.000  0.000  0.001  0.000  0.000  0.000  0.000  0.000  0.000  0.000  0.000  0.000  0.000  0.000  0.000  0.001
   18  0.000  0.000  0.000  0.001  0.000  0.000  0.000  0.000  0.000  0.000  0.000  0.000  0.000  0.000  0.000  0.000  0.001
   19  0.000  0.000  0.000  0.000  0.018  0.004  0.027  0.006  0.004  0.000  0.000  0.000  0.000  0.000  0.000  0.000  0.058
   20  0.000  0.000  0.000  0.000  0.018  0.004  0.027  0.006  0.004  0.000  0.000  0.000  0.000  0.000  0.000  0.000  0.058
tot    0.001  0.295  0.268  0.137  0.039  0.008  0.058  0.014  0.009  0.000  0.000  0.000  0.000  0.000  0.000  0.000  0.829
```

The filled states of r²SCAN, per eV and atom, summed from VASP's projections with a Gaussian of standard deviation 0.15 eV, and the two spectra in barns per eV and atom, are below. Rows with next to no filled states are left out.

| Binding energy (eV) | F s | F p | K s | K p | K d | Rb s | Rb p | Rb d | Tl s | Tl p | Tl d | Tl f | At 1.5 keV | At 6 keV |
| --- | --- | --- | --- | --- | --- | --- | --- | --- | --- | --- | --- | --- | --- | --- |
| -0.4 | 0.000 | 0.005 | 0.000 | 0.000 | 0.000 | 0.000 | 0.000 | 0.000 | 0.000 | 0.000 | 0.001 | 0.000 | 52.1 | 1.65 |
| -0.2 | 0.000 | 0.123 | 0.000 | 0.002 | 0.000 | 0.000 | 0.000 | 0.000 | 0.000 | 0.000 | 0.021 | 0.000 | 170 | 5.34 |
| 0.0 | 0.000 | 0.586 | 0.001 | 0.007 | 0.003 | 0.000 | 0.002 | 0.000 | 0.000 | 0.000 | 0.098 | 0.000 | 313 | 9.65 |
| 0.2 | 0.000 | 0.625 | 0.001 | 0.006 | 0.003 | 0.000 | 0.003 | 0.001 | 0.000 | 0.000 | 0.095 | 0.000 | 358 | 10.1 |
| 0.4 | 0.000 | 0.775 | 0.001 | 0.003 | 0.001 | 0.000 | 0.008 | 0.001 | 0.000 | 0.000 | 0.020 | 0.001 | 350 | 7.44 |
| 0.6 | 0.000 | 2.012 | 0.001 | 0.005 | 0.002 | 0.000 | 0.026 | 0.004 | 0.000 | 0.001 | 0.009 | 0.007 | 422 | 6.6 |
| 0.8 | 0.000 | 2.868 | 0.001 | 0.008 | 0.004 | 0.001 | 0.044 | 0.008 | 0.000 | 0.001 | 0.029 | 0.017 | 505 | 7.75 |
| 1.0 | 0.000 | 2.164 | 0.001 | 0.007 | 0.004 | 0.004 | 0.033 | 0.007 | 0.000 | 0.001 | 0.039 | 0.013 | 447 | 7.46 |
| 1.2 | 0.000 | 0.835 | 0.001 | 0.003 | 0.002 | 0.004 | 0.009 | 0.002 | 0.000 | 0.000 | 0.023 | 0.004 | 270 | 4.92 |
| 1.4 | 0.000 | 0.144 | 0.000 | 0.001 | 0.000 | 0.001 | 0.001 | 0.000 | 0.000 | 0.000 | 0.005 | 0.001 | 121 | 2.48 |
| 1.6 | 0.000 | 0.074 | 0.000 | 0.001 | 0.000 | 0.000 | 0.001 | 0.000 | 0.000 | 0.006 | 0.000 | 0.000 | 84.4 | 2.19 |
| 1.8 | 0.003 | 0.533 | 0.001 | 0.007 | 0.002 | 0.000 | 0.005 | 0.001 | 0.000 | 0.051 | 0.000 | 0.003 | 131 | 3.73 |
| 2.0 | 0.005 | 0.944 | 0.002 | 0.010 | 0.004 | 0.000 | 0.009 | 0.001 | 0.000 | 0.091 | 0.000 | 0.006 | 160 | 4.58 |
| 2.2 | 0.002 | 0.405 | 0.001 | 0.003 | 0.002 | 0.000 | 0.003 | 0.001 | 0.000 | 0.039 | 0.000 | 0.002 | 113 | 3.26 |
| 2.4 | 0.000 | 0.042 | 0.000 | 0.000 | 0.000 | 0.000 | 0.000 | 0.000 | 0.000 | 0.004 | 0.000 | 0.000 | 45.6 | 1.32 |
| 2.6 | 0.000 | 0.001 | 0.000 | 0.000 | 0.000 | 0.000 | 0.000 | 0.000 | 0.000 | 0.000 | 0.000 | 0.000 | 10.4 | 0.302 |
| 3.6 | 0.000 | 0.001 | 0.000 | 0.000 | 0.000 | 0.000 | 0.000 | 0.000 | 0.001 | 0.000 | 0.000 | 0.000 | 14.8 | 0.829 |
| 3.8 | 0.001 | 0.028 | 0.000 | 0.001 | 0.000 | 0.000 | 0.000 | 0.000 | 0.019 | 0.000 | 0.000 | 0.000 | 51.5 | 2.89 |
| 4.0 | 0.009 | 0.173 | 0.000 | 0.004 | 0.001 | 0.000 | 0.002 | 0.000 | 0.114 | 0.000 | 0.000 | 0.000 | 97.6 | 5.49 |
| 4.2 | 0.009 | 0.191 | 0.000 | 0.004 | 0.001 | 0.000 | 0.002 | 0.000 | 0.125 | 0.000 | 0.000 | 0.000 | 101 | 5.67 |
| 4.4 | 0.002 | 0.038 | 0.000 | 0.001 | 0.000 | 0.000 | 0.000 | 0.000 | 0.025 | 0.000 | 0.000 | 0.000 | 56.7 | 3.19 |
| 4.6 | 0.000 | 0.001 | 0.000 | 0.000 | 0.000 | 0.000 | 0.000 | 0.000 | 0.001 | 0.000 | 0.000 | 0.000 | 17.4 | 0.978 |
| 6.4 | 0.000 | 0.000 | 0.000 | 0.000 | 0.000 | 0.000 | 0.001 | 0.000 | 0.000 | 0.000 | 0.000 | 0.000 | 128 | 3.81 |
| 6.6 | 0.000 | 0.000 | 0.000 | 0.000 | 0.000 | 0.000 | 0.061 | 0.000 | 0.000 | 0.000 | 0.001 | 0.000 | 619 | 18.4 |
| 6.8 | 0.002 | 0.007 | 0.000 | 0.002 | 0.000 | 0.000 | 0.907 | 0.000 | 0.000 | 0.000 | 0.019 | 0.000 | 1640 | 49 |
| 7.0 | 0.005 | 0.022 | 0.000 | 0.005 | 0.000 | 0.000 | 2.558 | 0.000 | 0.000 | 0.000 | 0.051 | 0.000 | 2400 | 71.5 |
| 7.2 | 0.003 | 0.013 | 0.000 | 0.003 | 0.000 | 0.000 | 1.391 | 0.000 | 0.000 | 0.000 | 0.027 | 0.000 | 1930 | 57.7 |
| 7.4 | 0.000 | 0.001 | 0.000 | 0.000 | 0.000 | 0.000 | 0.146 | 0.000 | 0.000 | 0.000 | 0.003 | 0.000 | 986 | 30.6 |
| 7.6 | 0.000 | 0.000 | 0.000 | 0.000 | 0.000 | 0.000 | 0.003 | 0.000 | 0.000 | 0.000 | 0.018 | 0.000 | 1030 | 37.8 |
| 7.8 | 0.002 | 0.013 | 0.000 | 0.005 | 0.000 | 0.000 | 0.006 | 0.000 | 0.000 | 0.000 | 0.430 | 0.000 | 2640 | 101 |
| 8.0 | 0.014 | 0.071 | 0.000 | 0.027 | 0.000 | 0.000 | 0.030 | 0.000 | 0.000 | 0.000 | 1.959 | 0.000 | 4520 | 174 |
| 8.2 | 0.016 | 0.073 | 0.000 | 0.027 | 0.000 | 0.000 | 0.028 | 0.000 | 0.000 | 0.000 | 1.683 | 0.000 | 4280 | 165 |
| 8.4 | 0.003 | 0.014 | 0.000 | 0.005 | 0.000 | 0.000 | 0.005 | 0.000 | 0.000 | 0.000 | 0.275 | 0.000 | 2220 | 85.5 |
| 8.6 | 0.000 | 0.001 | 0.000 | 0.000 | 0.000 | 0.000 | 0.000 | 0.000 | 0.000 | 0.000 | 0.009 | 0.000 | 648 | 24.5 |
| 8.8 | 0.000 | 0.000 | 0.000 | 0.005 | 0.000 | 0.000 | 0.000 | 0.000 | 0.000 | 0.000 | 0.000 | 0.000 | 197 | 5.11 |
| 9.0 | 0.000 | 0.002 | 0.000 | 0.170 | 0.000 | 0.000 | 0.000 | 0.000 | 0.000 | 0.000 | 0.002 | 0.000 | 358 | 5.05 |
| 9.2 | 0.002 | 0.015 | 0.000 | 1.070 | 0.000 | 0.000 | 0.002 | 0.000 | 0.001 | 0.000 | 0.017 | 0.000 | 671 | 9.14 |
| 9.4 | 0.002 | 0.018 | 0.000 | 1.184 | 0.000 | 0.000 | 0.003 | 0.000 | 0.001 | 0.000 | 0.022 | 0.000 | 698 | 9.57 |
| 9.6 | 0.000 | 0.004 | 0.000 | 0.231 | 0.000 | 0.000 | 0.001 | 0.000 | 0.000 | 0.000 | 0.005 | 0.000 | 394 | 5.44 |
| 9.8 | 0.000 | 0.000 | 0.000 | 0.008 | 0.000 | 0.000 | 0.000 | 0.000 | 0.000 | 0.000 | 0.000 | 0.000 | 121 | 1.68 |
| 20.2 | 0.002 | 0.000 | 0.000 | 0.000 | 0.000 | 0.000 | 0.000 | 0.000 | 0.000 | 0.000 | 0.000 | 0.000 | 168 | 3.68 |
| 20.4 | 0.109 | 0.000 | 0.000 | 0.000 | 0.000 | 0.000 | 0.000 | 0.000 | 0.000 | 0.001 | 0.001 | 0.000 | 723 | 15.8 |
| 20.6 | 1.122 | 0.001 | 0.001 | 0.001 | 0.000 | 0.003 | 0.000 | 0.000 | 0.001 | 0.007 | 0.009 | 0.003 | 1730 | 37.9 |
| 20.8 | 2.297 | 0.002 | 0.002 | 0.002 | 0.001 | 0.007 | 0.001 | 0.000 | 0.005 | 0.012 | 0.022 | 0.005 | 2320 | 50.9 |
| 21.0 | 1.157 | 0.001 | 0.001 | 0.001 | 0.000 | 0.004 | 0.000 | 0.000 | 0.010 | 0.004 | 0.009 | 0.002 | 1780 | 39.1 |
| 21.2 | 0.196 | 0.000 | 0.000 | 0.000 | 0.000 | 0.001 | 0.000 | 0.000 | 0.003 | 0.000 | 0.001 | 0.000 | 795 | 17.5 |
| 21.4 | 0.009 | 0.000 | 0.000 | 0.000 | 0.000 | 0.000 | 0.000 | 0.000 | 0.000 | 0.000 | 0.000 | 0.000 | 210 | 4.63 |
| 23.0 | 0.000 | 0.000 | 0.000 | 0.000 | 0.000 | 0.008 | 0.000 | 0.000 | 0.000 | 0.000 | 0.000 | 0.000 | 190 | 11.8 |
| 23.2 | 0.001 | 0.000 | 0.000 | 0.000 | 0.000 | 0.209 | 0.000 | 0.000 | 0.000 | 0.000 | 0.000 | 0.000 | 583 | 36.1 |
| 23.4 | 0.005 | 0.000 | 0.000 | 0.000 | 0.000 | 0.892 | 0.000 | 0.000 | 0.000 | 0.000 | 0.000 | 0.000 | 966 | 59.8 |
| 23.6 | 0.004 | 0.000 | 0.000 | 0.000 | 0.000 | 0.650 | 0.000 | 0.000 | 0.000 | 0.000 | 0.000 | 0.000 | 866 | 53.6 |
| 23.8 | 0.000 | 0.000 | 0.000 | 0.000 | 0.000 | 0.081 | 0.000 | 0.000 | 0.000 | 0.000 | 0.000 | 0.000 | 419 | 25.9 |
| 24.0 | 0.000 | 0.000 | 0.000 | 0.000 | 0.000 | 0.002 | 0.000 | 0.000 | 0.000 | 0.000 | 0.000 | 0.000 | 110 | 6.79 |
| 26.0 | 0.000 | 0.000 | 0.002 | 0.000 | 0.000 | 0.000 | 0.000 | 0.000 | 0.000 | 0.000 | 0.000 | 0.000 | 79.8 | 3.17 |
| 26.2 | 0.000 | 0.000 | 0.065 | 0.000 | 0.000 | 0.000 | 0.000 | 0.000 | 0.000 | 0.000 | 0.000 | 0.000 | 277 | 11 |
| 26.4 | 0.001 | 0.000 | 0.394 | 0.000 | 0.000 | 0.000 | 0.000 | 0.000 | 0.000 | 0.000 | 0.000 | 0.000 | 518 | 20.6 |
| 26.6 | 0.001 | 0.000 | 0.407 | 0.000 | 0.000 | 0.000 | 0.000 | 0.000 | 0.000 | 0.000 | 0.000 | 0.000 | 524 | 20.8 |
| 26.8 | 0.000 | 0.000 | 0.071 | 0.000 | 0.000 | 0.000 | 0.000 | 0.000 | 0.000 | 0.000 | 0.000 | 0.000 | 286 | 11.4 |
| 27.0 | 0.000 | 0.000 | 0.002 | 0.000 | 0.000 | 0.000 | 0.000 | 0.000 | 0.000 | 0.000 | 0.000 | 0.000 | 84.3 | 3.35 |

The peaks at 1.5 keV are below. A peak's place in LAK is the energy that has the same share of the electrons above it.

| Phase | Binding energy (eV) | In LAK (eV) | Height (b/eV per atom) | Made of |
| --- | --- | --- | --- | --- |
| KRb2TlF6 | 0.8 ± <0.1 | 0.8 | 505 | F p 65%, Tl d 18%, Rb p 15% |
| KRb2TlF6 | 2.0 ± 0.1 | 1.9 | 160 | F p 56%, Tl p 31% |
| KRb2TlF6 | 4.1 ± 0.1 | 4.0 | 107 | Tl s 67%, F p 19% |
| KRb2TlF6 | 7.0 ± <0.1 | 7.0 | 2400 | Rb p 95% |
| KRb2TlF6 | 8.1 ± <0.1 | 8.1 | 4740 | Tl d 98% |
| KRb2TlF6 | 9.3 ± <0.1 | 9.3 | 738 | K p 92% |
| KRb2TlF6 | 20.8 ± 0.6 | 21.4 | 2320 | F s 97% |
| KRb2TlF6 | 23.5 ± <0.1 | 23.5 | 988 | Rb s 100% |
| KRb2TlF6 | 26.5 ± 0.3 | 26.8 | 563 | K s 100% |

### K2TlF5, a competing phase

In r²SCAN, on a 4×4×3 mesh, the highest filled level is at -1.0335 eV. The settings and the last cycles are below, and then, as a sample of VASP's projections, those of the highest filled band at the first k-point. The atoms are 20 F, 8 K, 4 Tl, in that order.

```
ENCUT = 500
ISMEAR = 0
SIGMA = 0.03
METAGGA = R2SCAN
LORBIT = 1
RWIGS = 0.85 1.45 1.45

       N       E                     dE             d eps       ncg     rms          rms(c)
DAV:   7    -0.425241960072E+03    0.43554E-04   -0.16409E-04  6152   0.143E-01    0.551E-02
DAV:   8    -0.425241969940E+03   -0.98681E-05   -0.75555E-05  5184   0.479E-02
   1 F= -.42524197E+03 E0= -.42524197E+03  d E =-.341618E-58

band   136 # energy   -1.03351904 # occ.  2.00000000
ion      s     py     pz     px    dxy    dyz    dz2    dxz  x2-y2  fy3x2   fxyz   fyz2    fz3   fxz2   fzx2    fx3    tot
    1  0.000  0.000  0.013  0.085  0.000  0.000  0.000  0.000  0.000  0.000  0.000  0.000  0.000  0.000  0.000  0.000  0.097
    2  0.000  0.000  0.013  0.085  0.000  0.000  0.000  0.000  0.000  0.000  0.000  0.000  0.000  0.000  0.000  0.000  0.097
    3  0.000  0.000  0.013  0.085  0.000  0.000  0.000  0.000  0.000  0.000  0.000  0.000  0.000  0.000  0.000  0.000  0.097
    4  0.000  0.000  0.013  0.085  0.000  0.000  0.000  0.000  0.000  0.000  0.000  0.000  0.000  0.000  0.000  0.000  0.097
    5  0.000  0.003  0.001  0.000  0.000  0.000  0.000  0.000  0.000  0.000  0.000  0.000  0.000  0.000  0.000  0.000  0.004
    6  0.000  0.003  0.001  0.000  0.000  0.000  0.000  0.000  0.000  0.000  0.000  0.000  0.000  0.000  0.000  0.000  0.004
    7  0.000  0.003  0.001  0.000  0.000  0.000  0.000  0.000  0.000  0.000  0.000  0.000  0.000  0.000  0.000  0.000  0.004
    8  0.000  0.003  0.001  0.000  0.000  0.000  0.000  0.000  0.000  0.000  0.000  0.000  0.000  0.000  0.000  0.000  0.004
    9  0.000  0.003  0.001  0.000  0.000  0.000  0.000  0.000  0.000  0.000  0.000  0.000  0.000  0.000  0.000  0.000  0.004
   10  0.000  0.003  0.001  0.000  0.000  0.000  0.000  0.000  0.000  0.000  0.000  0.000  0.000  0.000  0.000  0.000  0.004
   11  0.000  0.003  0.001  0.000  0.000  0.000  0.000  0.000  0.000  0.000  0.000  0.000  0.000  0.000  0.000  0.000  0.004
   12  0.000  0.003  0.001  0.000  0.000  0.000  0.000  0.000  0.000  0.000  0.000  0.000  0.000  0.000  0.000  0.000  0.004
   13  0.000  0.000  0.011  0.062  0.000  0.000  0.000  0.000  0.000  0.000  0.000  0.000  0.000  0.000  0.000  0.000  0.072
   14  0.000  0.000  0.011  0.062  0.000  0.000  0.000  0.000  0.000  0.000  0.000  0.000  0.000  0.000  0.000  0.000  0.072
   15  0.000  0.000  0.011  0.062  0.000  0.000  0.000  0.000  0.000  0.000  0.000  0.000  0.000  0.000  0.000  0.000  0.072
   16  0.000  0.000  0.011  0.062  0.000  0.000  0.000  0.000  0.000  0.000  0.000  0.000  0.000  0.000  0.000  0.000  0.072
   17  0.000  0.000  0.013  0.001  0.000  0.000  0.000  0.000  0.000  0.000  0.000  0.000  0.000  0.000  0.000  0.000  0.014
   18  0.000  0.000  0.013  0.001  0.000  0.000  0.000  0.000  0.000  0.000  0.000  0.000  0.000  0.000  0.000  0.000  0.014
   19  0.000  0.000  0.013  0.001  0.000  0.000  0.000  0.000  0.000  0.000  0.000  0.000  0.000  0.000  0.000  0.000  0.014
   20  0.000  0.000  0.013  0.001  0.000  0.000  0.000  0.000  0.000  0.000  0.000  0.000  0.000  0.000  0.000  0.000  0.014
   21  0.000  0.000  0.000  0.001  0.000  0.000  0.000  0.000  0.000  0.000  0.000  0.000  0.000  0.000  0.000  0.000  0.001
   22  0.000  0.000  0.000  0.001  0.000  0.000  0.000  0.000  0.000  0.000  0.000  0.000  0.000  0.000  0.000  0.000  0.001
   23  0.000  0.000  0.000  0.001  0.000  0.000  0.000  0.000  0.000  0.000  0.000  0.000  0.000  0.000  0.000  0.000  0.001
   24  0.000  0.000  0.000  0.001  0.000  0.000  0.000  0.000  0.000  0.000  0.000  0.000  0.000  0.000  0.000  0.000  0.001
   25  0.000  0.000  0.000  0.001  0.000  0.000  0.000  0.000  0.000  0.000  0.000  0.000  0.000  0.000  0.000  0.000  0.001
   26  0.000  0.000  0.000  0.001  0.000  0.000  0.000  0.000  0.000  0.000  0.000  0.000  0.000  0.000  0.000  0.000  0.001
   27  0.000  0.000  0.000  0.001  0.000  0.000  0.000  0.000  0.000  0.000  0.000  0.000  0.000  0.000  0.000  0.000  0.001
   28  0.000  0.000  0.000  0.001  0.000  0.000  0.000  0.000  0.000  0.000  0.000  0.000  0.000  0.000  0.000  0.000  0.001
   29  0.000  0.000  0.000  0.000  0.000  0.000  0.002  0.002  0.003  0.000  0.000  0.000  0.000  0.000  0.000  0.000  0.009
   30  0.000  0.000  0.000  0.000  0.000  0.000  0.002  0.002  0.003  0.000  0.000  0.000  0.000  0.000  0.000  0.000  0.009
   31  0.000  0.000  0.000  0.000  0.000  0.000  0.002  0.002  0.003  0.000  0.000  0.000  0.000  0.000  0.000  0.000  0.009
   32  0.000  0.000  0.000  0.000  0.000  0.000  0.002  0.002  0.003  0.000  0.000  0.000  0.000  0.000  0.000  0.000  0.009
tot    0.001  0.022  0.156  0.598  0.001  0.000  0.011  0.009  0.014  0.000  0.000  0.000  0.001  0.001  0.000  0.002  0.816
```

In LAK, on a 4×4×3 mesh, the highest filled level is at -1.0212 eV. The settings and the last cycles are below, and then, as a sample of VASP's projections, those of the highest filled band at the first k-point. The atoms are 20 F, 8 K, 4 Tl, in that order.

```
ENCUT = 500
ISMEAR = 0
SIGMA = 0.03
METAGGA = LAK
LORBIT = 1
RWIGS = 0.85 1.45 1.45

       N       E                     dE             d eps       ncg     rms          rms(c)
DAV:   7     0.108682746117E+03   -0.11860E-03   -0.33844E-04  8048   0.156E-01    0.201E-02
DAV:   8     0.108682754563E+03    0.84463E-05   -0.64268E-05  5048   0.685E-02
   1 F= 0.10868275E+03 E0= 0.10868275E+03  d E =-.285179E-39

band   136 # energy   -1.02121925 # occ.  2.00000000
ion      s     py     pz     px    dxy    dyz    dz2    dxz  x2-y2  fy3x2   fxyz   fyz2    fz3   fxz2   fzx2    fx3    tot
    1  0.000  0.000  0.013  0.091  0.000  0.000  0.000  0.000  0.000  0.000  0.000  0.000  0.000  0.000  0.000  0.000  0.103
    2  0.000  0.000  0.013  0.091  0.000  0.000  0.000  0.000  0.000  0.000  0.000  0.000  0.000  0.000  0.000  0.000  0.103
    3  0.000  0.000  0.013  0.091  0.000  0.000  0.000  0.000  0.000  0.000  0.000  0.000  0.000  0.000  0.000  0.000  0.103
    4  0.000  0.000  0.013  0.091  0.000  0.000  0.000  0.000  0.000  0.000  0.000  0.000  0.000  0.000  0.000  0.000  0.103
    5  0.000  0.002  0.001  0.000  0.000  0.000  0.000  0.000  0.000  0.000  0.000  0.000  0.000  0.000  0.000  0.000  0.003
    6  0.000  0.002  0.001  0.000  0.000  0.000  0.000  0.000  0.000  0.000  0.000  0.000  0.000  0.000  0.000  0.000  0.003
    7  0.000  0.002  0.001  0.000  0.000  0.000  0.000  0.000  0.000  0.000  0.000  0.000  0.000  0.000  0.000  0.000  0.003
    8  0.000  0.002  0.001  0.000  0.000  0.000  0.000  0.000  0.000  0.000  0.000  0.000  0.000  0.000  0.000  0.000  0.003
    9  0.000  0.002  0.001  0.000  0.000  0.000  0.000  0.000  0.000  0.000  0.000  0.000  0.000  0.000  0.000  0.000  0.003
   10  0.000  0.002  0.001  0.000  0.000  0.000  0.000  0.000  0.000  0.000  0.000  0.000  0.000  0.000  0.000  0.000  0.003
   11  0.000  0.002  0.001  0.000  0.000  0.000  0.000  0.000  0.000  0.000  0.000  0.000  0.000  0.000  0.000  0.000  0.003
   12  0.000  0.002  0.001  0.000  0.000  0.000  0.000  0.000  0.000  0.000  0.000  0.000  0.000  0.000  0.000  0.000  0.003
   13  0.000  0.000  0.013  0.059  0.000  0.000  0.000  0.000  0.000  0.000  0.000  0.000  0.000  0.000  0.000  0.000  0.072
   14  0.000  0.000  0.013  0.059  0.000  0.000  0.000  0.000  0.000  0.000  0.000  0.000  0.000  0.000  0.000  0.000  0.072
   15  0.000  0.000  0.013  0.059  0.000  0.000  0.000  0.000  0.000  0.000  0.000  0.000  0.000  0.000  0.000  0.000  0.072
   16  0.000  0.000  0.013  0.059  0.000  0.000  0.000  0.000  0.000  0.000  0.000  0.000  0.000  0.000  0.000  0.000  0.072
   17  0.000  0.000  0.011  0.000  0.000  0.000  0.000  0.000  0.000  0.000  0.000  0.000  0.000  0.000  0.000  0.000  0.011
   18  0.000  0.000  0.011  0.000  0.000  0.000  0.000  0.000  0.000  0.000  0.000  0.000  0.000  0.000  0.000  0.000  0.011
   19  0.000  0.000  0.011  0.000  0.000  0.000  0.000  0.000  0.000  0.000  0.000  0.000  0.000  0.000  0.000  0.000  0.011
   20  0.000  0.000  0.011  0.000  0.000  0.000  0.000  0.000  0.000  0.000  0.000  0.000  0.000  0.000  0.000  0.000  0.011
   21  0.000  0.000  0.000  0.001  0.000  0.000  0.000  0.000  0.000  0.000  0.000  0.000  0.000  0.000  0.000  0.000  0.001
   22  0.000  0.000  0.000  0.001  0.000  0.000  0.000  0.000  0.000  0.000  0.000  0.000  0.000  0.000  0.000  0.000  0.001
   23  0.000  0.000  0.000  0.001  0.000  0.000  0.000  0.000  0.000  0.000  0.000  0.000  0.000  0.000  0.000  0.000  0.001
   24  0.000  0.000  0.000  0.001  0.000  0.000  0.000  0.000  0.000  0.000  0.000  0.000  0.000  0.000  0.000  0.000  0.001
   25  0.000  0.000  0.000  0.001  0.000  0.000  0.000  0.000  0.000  0.000  0.000  0.000  0.000  0.000  0.000  0.000  0.001
   26  0.000  0.000  0.000  0.001  0.000  0.000  0.000  0.000  0.000  0.000  0.000  0.000  0.000  0.000  0.000  0.000  0.001
   27  0.000  0.000  0.000  0.001  0.000  0.000  0.000  0.000  0.000  0.000  0.000  0.000  0.000  0.000  0.000  0.000  0.001
   28  0.000  0.000  0.000  0.001  0.000  0.000  0.000  0.000  0.000  0.000  0.000  0.000  0.000  0.000  0.000  0.000  0.001
   29  0.000  0.000  0.000  0.000  0.000  0.000  0.002  0.001  0.003  0.000  0.000  0.000  0.000  0.000  0.000  0.000  0.007
   30  0.000  0.000  0.000  0.000  0.000  0.000  0.002  0.001  0.003  0.000  0.000  0.000  0.000  0.000  0.000  0.000  0.007
   31  0.000  0.000  0.000  0.000  0.000  0.000  0.002  0.001  0.003  0.000  0.000  0.000  0.000  0.000  0.000  0.000  0.007
   32  0.000  0.000  0.000  0.000  0.000  0.000  0.002  0.001  0.003  0.000  0.000  0.000  0.000  0.000  0.000  0.000  0.007
tot    0.001  0.016  0.154  0.609  0.001  0.000  0.010  0.006  0.011  0.000  0.001  0.000  0.001  0.001  0.000  0.002  0.813
```

The filled states of r²SCAN, per eV and atom, summed from VASP's projections with a Gaussian of standard deviation 0.15 eV, and the two spectra in barns per eV and atom, are below. Rows with next to no filled states are left out.

| Binding energy (eV) | F s | F p | K s | K p | K d | Tl s | Tl p | Tl d | Tl f | At 1.5 keV | At 6 keV |
| --- | --- | --- | --- | --- | --- | --- | --- | --- | --- | --- | --- |
| -0.4 | 0.000 | 0.007 | 0.000 | 0.000 | 0.000 | 0.000 | 0.000 | 0.000 | 0.000 | 36.6 | 0.91 |
| -0.2 | 0.000 | 0.159 | 0.000 | 0.001 | 0.001 | 0.000 | 0.000 | 0.010 | 0.001 | 129 | 3.15 |
| 0.0 | 0.000 | 0.865 | 0.000 | 0.006 | 0.003 | 0.000 | 0.001 | 0.050 | 0.004 | 279 | 6.6 |
| 0.2 | 0.000 | 1.448 | 0.001 | 0.012 | 0.006 | 0.001 | 0.002 | 0.070 | 0.007 | 408 | 9.21 |
| 0.4 | 0.000 | 1.607 | 0.001 | 0.017 | 0.008 | 0.001 | 0.003 | 0.063 | 0.007 | 467 | 9.8 |
| 0.6 | 0.000 | 2.022 | 0.001 | 0.025 | 0.012 | 0.002 | 0.003 | 0.056 | 0.009 | 459 | 8.84 |
| 0.8 | 0.000 | 1.661 | 0.003 | 0.026 | 0.011 | 0.001 | 0.003 | 0.036 | 0.009 | 390 | 7.02 |
| 1.0 | 0.001 | 1.115 | 0.004 | 0.020 | 0.006 | 0.001 | 0.004 | 0.022 | 0.007 | 302 | 5.4 |
| 1.2 | 0.001 | 0.921 | 0.006 | 0.014 | 0.004 | 0.000 | 0.007 | 0.024 | 0.006 | 230 | 4.45 |
| 1.4 | 0.001 | 0.517 | 0.004 | 0.006 | 0.002 | 0.000 | 0.008 | 0.019 | 0.002 | 165 | 3.64 |
| 1.6 | 0.001 | 0.227 | 0.001 | 0.002 | 0.001 | 0.000 | 0.013 | 0.007 | 0.001 | 123 | 3.17 |
| 1.8 | 0.002 | 0.370 | 0.001 | 0.003 | 0.001 | 0.000 | 0.032 | 0.007 | 0.002 | 128 | 3.68 |
| 2.0 | 0.003 | 0.602 | 0.001 | 0.006 | 0.002 | 0.000 | 0.054 | 0.008 | 0.003 | 154 | 4.55 |
| 2.2 | 0.004 | 0.654 | 0.001 | 0.007 | 0.003 | 0.001 | 0.059 | 0.010 | 0.002 | 150 | 4.46 |
| 2.4 | 0.002 | 0.316 | 0.000 | 0.003 | 0.001 | 0.000 | 0.030 | 0.005 | 0.001 | 101 | 3.03 |
| 2.6 | 0.000 | 0.074 | 0.000 | 0.000 | 0.000 | 0.000 | 0.008 | 0.001 | 0.000 | 44.6 | 1.36 |
| 2.8 | 0.000 | 0.008 | 0.000 | 0.000 | 0.000 | 0.000 | 0.001 | 0.000 | 0.000 | 12.9 | 0.401 |
| 3.4 | 0.000 | 0.005 | 0.000 | 0.000 | 0.000 | 0.003 | 0.000 | 0.000 | 0.000 | 17.1 | 0.918 |
| 3.6 | 0.003 | 0.047 | 0.000 | 0.000 | 0.000 | 0.029 | 0.000 | 0.001 | 0.000 | 43.2 | 2.34 |
| 3.8 | 0.006 | 0.108 | 0.000 | 0.001 | 0.000 | 0.066 | 0.000 | 0.002 | 0.000 | 68.8 | 3.77 |
| 4.0 | 0.005 | 0.101 | 0.000 | 0.001 | 0.000 | 0.063 | 0.000 | 0.001 | 0.000 | 79.7 | 4.46 |
| 4.2 | 0.004 | 0.106 | 0.000 | 0.001 | 0.000 | 0.069 | 0.000 | 0.001 | 0.000 | 79.6 | 4.54 |
| 4.4 | 0.004 | 0.111 | 0.000 | 0.001 | 0.000 | 0.073 | 0.000 | 0.001 | 0.000 | 68.7 | 3.98 |
| 4.6 | 0.002 | 0.054 | 0.000 | 0.000 | 0.000 | 0.036 | 0.000 | 0.001 | 0.000 | 43.7 | 2.54 |
| 4.8 | 0.000 | 0.007 | 0.000 | 0.000 | 0.000 | 0.004 | 0.000 | 0.000 | 0.000 | 17.8 | 1.04 |
| 7.4 | 0.000 | 0.000 | 0.000 | 0.000 | 0.000 | 0.000 | 0.000 | 0.003 | 0.000 | 277 | 10.7 |
| 7.6 | 0.001 | 0.002 | 0.000 | 0.001 | 0.000 | 0.000 | 0.000 | 0.093 | 0.000 | 1220 | 47 |
| 7.8 | 0.007 | 0.017 | 0.000 | 0.010 | 0.000 | 0.000 | 0.000 | 0.748 | 0.000 | 3230 | 125 |
| 8.0 | 0.015 | 0.057 | 0.000 | 0.040 | 0.000 | 0.000 | 0.000 | 2.061 | 0.000 | 5200 | 200 |
| 8.2 | 0.015 | 0.073 | 0.000 | 0.041 | 0.000 | 0.000 | 0.000 | 1.925 | 0.000 | 5090 | 196 |
| 8.4 | 0.005 | 0.033 | 0.000 | 0.016 | 0.000 | 0.000 | 0.000 | 0.669 | 0.000 | 3110 | 118 |
| 8.6 | 0.000 | 0.005 | 0.000 | 0.081 | 0.000 | 0.000 | 0.000 | 0.088 | 0.000 | 1450 | 47.4 |
| 8.8 | 0.001 | 0.004 | 0.000 | 0.851 | 0.000 | 0.000 | 0.000 | 0.010 | 0.000 | 1160 | 21.4 |
| 9.0 | 0.004 | 0.015 | 0.000 | 2.335 | 0.000 | 0.000 | 0.000 | 0.024 | 0.000 | 1550 | 21 |
| 9.2 | 0.005 | 0.022 | 0.000 | 2.402 | 0.000 | 0.000 | 0.000 | 0.035 | 0.000 | 1560 | 20.6 |
| 9.4 | 0.002 | 0.011 | 0.000 | 0.992 | 0.000 | 0.000 | 0.000 | 0.017 | 0.000 | 993 | 13.2 |
| 9.6 | 0.000 | 0.001 | 0.000 | 0.110 | 0.000 | 0.000 | 0.000 | 0.002 | 0.000 | 385 | 5.18 |
| 9.8 | 0.000 | 0.000 | 0.000 | 0.003 | 0.000 | 0.000 | 0.000 | 0.000 | 0.000 | 88.2 | 1.19 |
| 20.0 | 0.006 | 0.000 | 0.000 | 0.000 | 0.000 | 0.000 | 0.000 | 0.000 | 0.000 | 121 | 2.63 |
| 20.2 | 0.133 | 0.000 | 0.000 | 0.000 | 0.000 | 0.000 | 0.000 | 0.002 | 0.000 | 426 | 9.28 |
| 20.4 | 0.602 | 0.001 | 0.001 | 0.001 | 0.000 | 0.001 | 0.002 | 0.006 | 0.002 | 970 | 21.2 |
| 20.6 | 1.044 | 0.001 | 0.002 | 0.002 | 0.000 | 0.002 | 0.006 | 0.010 | 0.002 | 1560 | 34 |
| 20.8 | 1.474 | 0.001 | 0.002 | 0.002 | 0.000 | 0.003 | 0.008 | 0.015 | 0.003 | 1840 | 40.1 |
| 21.0 | 1.088 | 0.001 | 0.001 | 0.001 | 0.000 | 0.004 | 0.006 | 0.009 | 0.002 | 1570 | 34.3 |
| 21.2 | 0.564 | 0.001 | 0.001 | 0.001 | 0.000 | 0.007 | 0.003 | 0.002 | 0.001 | 976 | 21.3 |
| 21.4 | 0.176 | 0.000 | 0.000 | 0.000 | 0.000 | 0.003 | 0.001 | 0.000 | 0.000 | 442 | 9.68 |
| 21.6 | 0.015 | 0.000 | 0.000 | 0.000 | 0.000 | 0.000 | 0.000 | 0.000 | 0.000 | 138 | 3.03 |
| 25.8 | 0.000 | 0.000 | 0.003 | 0.000 | 0.000 | 0.000 | 0.000 | 0.000 | 0.000 | 166 | 6.58 |
| 26.0 | 0.000 | 0.000 | 0.119 | 0.000 | 0.000 | 0.000 | 0.000 | 0.000 | 0.000 | 613 | 24.3 |
| 26.2 | 0.001 | 0.000 | 0.860 | 0.000 | 0.000 | 0.000 | 0.000 | 0.000 | 0.000 | 1230 | 49 |
| 26.4 | 0.002 | 0.000 | 1.107 | 0.000 | 0.000 | 0.000 | 0.000 | 0.000 | 0.000 | 1350 | 53.5 |
| 26.6 | 0.001 | 0.000 | 0.255 | 0.000 | 0.000 | 0.000 | 0.000 | 0.000 | 0.000 | 802 | 31.9 |
| 26.8 | 0.000 | 0.000 | 0.011 | 0.000 | 0.000 | 0.000 | 0.000 | 0.000 | 0.000 | 259 | 10.3 |

The peaks at 1.5 keV are below. A peak's place in LAK is the energy that has the same share of the electrons above it.

| Phase | Binding energy (eV) | In LAK (eV) | Height (b/eV per atom) | Made of |
| --- | --- | --- | --- | --- |
| K2TlF5 | 0.5 ± <0.1 | 0.5 | 471 | F p 54%, Tl d 42% |
| K2TlF5 | 2.1 ± <0.1 | 2.1 | 158 | F p 50%, Tl p 26%, Tl d 18% |
| K2TlF5 | 4.1 ± 0.1 | 4.0 | 80.7 | Tl s 66%, F p 19% |
| K2TlF5 | 8.1 ± 0.1 | 8.2 | 5470 | Tl d 99% |
| K2TlF5 | 9.1 ± 0.1 | 9.2 | 1640 | K p 94% |
| K2TlF5 | 20.8 ± 0.6 | 21.4 | 1840 | F s 97% |
| K2TlF5 | 26.3 ± 0.4 | 26.7 | 1390 | K s 100% |

### HgF, a competing phase

In r²SCAN, on a 8×8×5 mesh, the highest filled level is at 1.9442 eV. The settings and the last cycles are below, and then, as a sample of VASP's projections, those of the highest filled band at the first k-point. The atoms are 2 F, 2 Hg, in that order.

```
ENCUT = 500
ISMEAR = 0
SIGMA = 0.03
METAGGA = R2SCAN
LORBIT = 1
RWIGS = 0.85 1.32

       N       E                     dE             d eps       ncg     rms          rms(c)
DAV:   6    -0.110179371426E+03   -0.91161E-05   -0.23664E-05  6850   0.675E-02    0.108E-02
DAV:   7    -0.110179374912E+03   -0.34854E-05   -0.25505E-06  3982   0.255E-02
   1 F= -.11017937E+03 E0= -.11017937E+03  d E =-.781067E-13

band    27 # energy   -0.58546312 # occ.  2.00000000
ion      s     py     pz     px    dxy    dyz    dz2    dxz  x2-y2  fy3x2   fxyz   fyz2    fz3   fxz2   fzx2    fx3    tot
    1  0.000  0.121  0.000  0.121  0.000  0.000  0.000  0.000  0.000  0.000  0.000  0.000  0.000  0.000  0.000  0.000  0.243
    2  0.000  0.121  0.000  0.121  0.000  0.000  0.000  0.000  0.000  0.000  0.000  0.000  0.000  0.000  0.000  0.000  0.243
    3  0.000  0.001  0.000  0.001  0.000  0.088  0.000  0.088  0.000  0.000  0.000  0.000  0.000  0.000  0.000  0.000  0.180
    4  0.000  0.001  0.000  0.001  0.000  0.088  0.000  0.088  0.000  0.000  0.000  0.000  0.000  0.000  0.000  0.000  0.180
tot    0.000  0.245  0.000  0.245  0.000  0.177  0.000  0.177  0.000  0.000  0.000  0.000  0.000  0.000  0.000  0.000  0.845
```

In LAK, on a 8×8×5 mesh, the highest filled level is at 2.1318 eV. The settings and the last cycles are below, and then, as a sample of VASP's projections, those of the highest filled band at the first k-point. The atoms are 2 F, 2 Hg, in that order.

```
ENCUT = 500
ISMEAR = 0
SIGMA = 0.03
METAGGA = LAK
LORBIT = 1
RWIGS = 0.85 1.32

       N       E                     dE             d eps       ncg     rms          rms(c)
DAV:   6     0.107821963912E+03   -0.11405E-04   -0.91184E-05  9048   0.126E-01    0.133E-02
DAV:   7     0.107821964564E+03    0.65198E-06   -0.49713E-06  4954   0.535E-02
   1 F= 0.10782196E+03 E0= 0.10782196E+03  d E =-.104513E-18

band    27 # energy   -0.47031313 # occ.  2.00000000
ion      s     py     pz     px    dxy    dyz    dz2    dxz  x2-y2  fy3x2   fxyz   fyz2    fz3   fxz2   fzx2    fx3    tot
    1  0.000  0.122  0.000  0.122  0.000  0.000  0.000  0.000  0.000  0.000  0.000  0.000  0.000  0.000  0.000  0.000  0.244
    2  0.000  0.122  0.000  0.122  0.000  0.000  0.000  0.000  0.000  0.000  0.000  0.000  0.000  0.000  0.000  0.000  0.244
    3  0.000  0.001  0.000  0.001  0.000  0.087  0.000  0.087  0.000  0.000  0.000  0.000  0.000  0.000  0.000  0.000  0.178
    4  0.000  0.001  0.000  0.001  0.000  0.087  0.000  0.087  0.000  0.000  0.000  0.000  0.000  0.000  0.000  0.000  0.178
tot    0.000  0.246  0.000  0.246  0.000  0.175  0.000  0.175  0.000  0.000  0.000  0.000  0.000  0.000  0.000  0.000  0.843
```

The filled states of r²SCAN, per eV and atom, summed from VASP's projections with a Gaussian of standard deviation 0.15 eV, and the two spectra in barns per eV and atom, are below. Rows with next to no filled states are left out.

| Binding energy (eV) | F s | F p | Hg s | Hg p | Hg d | Hg f | At 1.5 keV | At 6 keV |
| --- | --- | --- | --- | --- | --- | --- | --- | --- |
| -0.4 | 0.000 | 0.000 | 0.001 | 0.000 | 0.000 | 0.000 | 12.6 | 0.803 |
| -0.2 | 0.000 | 0.003 | 0.012 | 0.001 | 0.002 | 0.000 | 47.4 | 2.98 |
| 0.0 | 0.000 | 0.021 | 0.065 | 0.007 | 0.010 | 0.000 | 113 | 6.97 |
| 0.2 | 0.000 | 0.058 | 0.115 | 0.014 | 0.022 | 0.000 | 185 | 11.1 |
| 0.4 | 0.000 | 0.102 | 0.127 | 0.018 | 0.031 | 0.000 | 226 | 13.1 |
| 0.6 | 0.001 | 0.120 | 0.107 | 0.016 | 0.031 | 0.000 | 217 | 12.2 |
| 0.8 | 0.001 | 0.096 | 0.067 | 0.011 | 0.022 | 0.000 | 180 | 9.67 |
| 1.0 | 0.001 | 0.098 | 0.046 | 0.008 | 0.019 | 0.000 | 160 | 7.93 |
| 1.2 | 0.001 | 0.114 | 0.040 | 0.008 | 0.024 | 0.000 | 206 | 8.91 |
| 1.4 | 0.001 | 0.155 | 0.024 | 0.005 | 0.066 | 0.000 | 363 | 14.1 |
| 1.6 | 0.001 | 0.365 | 0.027 | 0.006 | 0.189 | 0.001 | 594 | 22.1 |
| 1.8 | 0.002 | 0.450 | 0.028 | 0.007 | 0.233 | 0.001 | 780 | 28.4 |
| 2.0 | 0.001 | 0.535 | 0.019 | 0.010 | 0.229 | 0.002 | 924 | 33 |
| 2.2 | 0.001 | 0.904 | 0.013 | 0.016 | 0.313 | 0.004 | 1080 | 38.1 |
| 2.4 | 0.001 | 1.064 | 0.011 | 0.020 | 0.343 | 0.004 | 1190 | 41.4 |
| 2.6 | 0.001 | 0.994 | 0.011 | 0.026 | 0.333 | 0.004 | 1160 | 40.7 |
| 2.8 | 0.001 | 0.729 | 0.013 | 0.030 | 0.277 | 0.004 | 1020 | 36.5 |
| 3.0 | 0.001 | 0.509 | 0.017 | 0.024 | 0.219 | 0.003 | 866 | 31.7 |
| 3.2 | 0.002 | 0.335 | 0.027 | 0.012 | 0.188 | 0.001 | 834 | 31.4 |
| 3.4 | 0.003 | 0.276 | 0.046 | 0.007 | 0.247 | 0.001 | 1020 | 39.3 |
| 3.6 | 0.004 | 0.337 | 0.078 | 0.008 | 0.417 | 0.001 | 1390 | 53.8 |
| 3.8 | 0.005 | 0.331 | 0.097 | 0.008 | 0.519 | 0.001 | 1850 | 71.6 |
| 4.0 | 0.003 | 0.198 | 0.066 | 0.005 | 0.595 | 0.001 | 2680 | 102 |
| 4.2 | 0.003 | 0.103 | 0.029 | 0.003 | 1.299 | 0.001 | 4060 | 154 |
| 4.4 | 0.005 | 0.112 | 0.018 | 0.004 | 1.988 | 0.002 | 5260 | 199 |
| 4.6 | 0.004 | 0.153 | 0.016 | 0.005 | 1.763 | 0.002 | 5690 | 214 |
| 4.8 | 0.004 | 0.244 | 0.017 | 0.009 | 1.747 | 0.002 | 5870 | 221 |
| 5.0 | 0.004 | 0.316 | 0.022 | 0.011 | 2.080 | 0.003 | 6080 | 229 |
| 5.2 | 0.002 | 0.346 | 0.025 | 0.012 | 1.937 | 0.003 | 5890 | 222 |
| 5.4 | 0.002 | 0.365 | 0.026 | 0.012 | 1.676 | 0.003 | 5200 | 196 |
| 5.6 | 0.001 | 0.294 | 0.019 | 0.009 | 1.308 | 0.002 | 4310 | 162 |
| 5.8 | 0.001 | 0.226 | 0.012 | 0.006 | 1.084 | 0.001 | 3480 | 131 |
| 6.0 | 0.001 | 0.178 | 0.009 | 0.004 | 0.884 | 0.000 | 2660 | 99.8 |
| 6.2 | 0.000 | 0.112 | 0.004 | 0.002 | 0.558 | 0.000 | 1750 | 65.7 |
| 6.4 | 0.000 | 0.033 | 0.001 | 0.001 | 0.160 | 0.000 | 1040 | 39.3 |
| 6.6 | 0.001 | 0.026 | 0.011 | 0.001 | 0.125 | 0.000 | 1030 | 39.5 |
| 6.8 | 0.006 | 0.130 | 0.057 | 0.005 | 0.628 | 0.001 | 1520 | 58.2 |
| 7.0 | 0.006 | 0.143 | 0.056 | 0.005 | 0.696 | 0.001 | 1540 | 59 |
| 7.2 | 0.001 | 0.035 | 0.011 | 0.001 | 0.169 | 0.000 | 892 | 34.2 |
| 7.4 | 0.000 | 0.002 | 0.001 | 0.000 | 0.010 | 0.000 | 291 | 11.1 |
| 22.2 | 0.001 | 0.000 | 0.000 | 0.000 | 0.000 | 0.000 | 79.7 | 1.72 |
| 22.4 | 0.042 | 0.000 | 0.000 | 0.000 | 0.000 | 0.000 | 387 | 8.35 |
| 22.6 | 0.530 | 0.000 | 0.001 | 0.001 | 0.003 | 0.001 | 1080 | 23.3 |
| 22.8 | 1.604 | 0.001 | 0.003 | 0.004 | 0.009 | 0.002 | 1760 | 38 |
| 23.0 | 1.431 | 0.001 | 0.005 | 0.005 | 0.007 | 0.001 | 1700 | 36.7 |
| 23.2 | 0.449 | 0.000 | 0.002 | 0.002 | 0.002 | 0.000 | 984 | 21.3 |
| 23.4 | 0.045 | 0.000 | 0.000 | 0.000 | 0.000 | 0.000 | 343 | 7.43 |
| 23.6 | 0.001 | 0.000 | 0.000 | 0.000 | 0.000 | 0.000 | 71.9 | 1.56 |

The peaks at 1.5 keV are below. A peak's place in LAK is the energy that has the same share of the electrons above it.

| Phase | Binding energy (eV) | In LAK (eV) | Height (b/eV per atom) | Made of |
| --- | --- | --- | --- | --- |
| HgF | 5.0 ± 0.1 | 5.1 | 6080 | Hg d 99% |
| HgF | 6.9 ± 0.1 | 7.0 | 1630 | Hg d 96% |
| HgF | 22.9 ± 0.7 | 23.6 | 1850 | F s 99% |

### HgAu3, a competing phase

In r²SCAN, on a 9×9×5 mesh, the Fermi level is at 8.3619 eV. The settings and the last cycles are below, and then, as a sample of VASP's projections, those of the highest filled band at the first k-point. The atoms are 6 Au, 2 Hg, in that order.

```
ENCUT = 500
ISMEAR = 0
SIGMA = 0.1
METAGGA = R2SCAN
LORBIT = 1
RWIGS = 1.36 1.32

       N       E                     dE             d eps       ncg     rms          rms(c)
DAV:   7    -0.397560030918E+03   -0.21939E-04   -0.15703E-05 14892   0.565E-02    0.761E-03
DAV:   8    -0.397560032614E+03   -0.16957E-05   -0.47542E-06 12452   0.412E-02
   1 F= -.39756003E+03 E0= -.39755340E+03  d E =-.132565E-01

band    75 # energy    6.30664806 # occ.  2.00000000
ion      s     py     pz     px    dxy    dyz    dz2    dxz  x2-y2  fy3x2   fxyz   fyz2    fz3   fxz2   fzx2    fx3    tot
    1  0.000  0.000  0.000  0.000  0.000  0.000  0.000  0.000  0.000  0.000  0.000  0.000  0.000  0.000  0.000  0.000  0.000
    2  0.000  0.000  0.000  0.000  0.000  0.000  0.000  0.000  0.000  0.000  0.000  0.000  0.000  0.000  0.000  0.000  0.000
    3  0.000  0.000  0.000  0.000  0.000  0.000  0.000  0.000  0.000  0.000  0.000  0.000  0.000  0.000  0.000  0.000  0.000
    4  0.000  0.000  0.000  0.000  0.482  0.000  0.000  0.000  0.000  0.000  0.000  0.000  0.000  0.000  0.000  0.000  0.482
    5  0.000  0.000  0.000  0.000  0.482  0.000  0.000  0.000  0.000  0.000  0.000  0.000  0.000  0.000  0.000  0.000  0.482
    6  0.000  0.000  0.000  0.000  0.000  0.000  0.000  0.000  0.000  0.000  0.000  0.000  0.000  0.000  0.000  0.000  0.000
    7  0.000  0.000  0.000  0.000  0.000  0.000  0.000  0.000  0.000  0.000  0.000  0.000  0.000  0.000  0.000  0.000  0.000
    8  0.000  0.000  0.000  0.000  0.000  0.000  0.000  0.000  0.000  0.000  0.000  0.000  0.000  0.000  0.000  0.000  0.000
tot    0.000  0.000  0.000  0.000  0.964  0.000  0.000  0.000  0.000  0.000  0.000  0.000  0.000  0.000  0.000  0.000  0.964
```

In LAK, on a 9×9×5 mesh, the Fermi level is at 8.8289 eV. The settings and the last cycles are below, and then, as a sample of VASP's projections, those of the highest filled band at the first k-point. The atoms are 6 Au, 2 Hg, in that order.

```
ENCUT = 500
ISMEAR = 0
SIGMA = 0.1
METAGGA = LAK
LORBIT = 1
RWIGS = 1.36 1.32

       N       E                     dE             d eps       ncg     rms          rms(c)
DAV:   6     0.456551787493E+03   -0.19283E-03   -0.75022E-04 33924   0.284E-01    0.355E-02
DAV:   7     0.456551786500E+03   -0.99334E-06   -0.53172E-05 19818   0.114E-01
   1 F= 0.45655179E+03 E0= 0.45655827E+03  d E =-.129721E-01

band    75 # energy    6.60998681 # occ.  2.00000000
ion      s     py     pz     px    dxy    dyz    dz2    dxz  x2-y2  fy3x2   fxyz   fyz2    fz3   fxz2   fzx2    fx3    tot
    1  0.000  0.000  0.000  0.000  0.000  0.000  0.000  0.000  0.000  0.000  0.000  0.000  0.000  0.000  0.000  0.000  0.000
    2  0.000  0.000  0.000  0.000  0.000  0.000  0.000  0.000  0.000  0.000  0.000  0.000  0.000  0.000  0.000  0.000  0.000
    3  0.000  0.000  0.000  0.000  0.000  0.000  0.000  0.000  0.000  0.000  0.000  0.000  0.000  0.000  0.000  0.000  0.000
    4  0.000  0.000  0.000  0.000  0.482  0.000  0.000  0.000  0.000  0.000  0.000  0.000  0.000  0.000  0.000  0.000  0.482
    5  0.000  0.000  0.000  0.000  0.482  0.000  0.000  0.000  0.000  0.000  0.000  0.000  0.000  0.000  0.000  0.000  0.482
    6  0.000  0.000  0.000  0.000  0.000  0.000  0.000  0.000  0.000  0.000  0.000  0.000  0.000  0.000  0.000  0.000  0.000
    7  0.000  0.000  0.000  0.000  0.000  0.000  0.000  0.000  0.000  0.000  0.000  0.000  0.000  0.000  0.000  0.000  0.000
    8  0.000  0.000  0.000  0.000  0.000  0.000  0.000  0.000  0.000  0.000  0.000  0.000  0.000  0.000  0.000  0.000  0.000
tot    0.000  0.000  0.000  0.000  0.964  0.000  0.000  0.000  0.000  0.000  0.000  0.000  0.000  0.000  0.000  0.000  0.964
```

The filled states of r²SCAN, per eV and atom, summed from VASP's projections with a Gaussian of standard deviation 0.15 eV, and the two spectra in barns per eV and atom, are below. Rows with next to no filled states are left out.

| Binding energy (eV) | Au s | Au p | Au d | Hg s | Hg p | Hg d | At 1.5 keV | At 6 keV |
| --- | --- | --- | --- | --- | --- | --- | --- | --- |
| -0.4 | 0.000 | 0.000 | 0.001 | 0.000 | 0.000 | 0.000 | 26.5 | 1.21 |
| -0.2 | 0.005 | 0.004 | 0.012 | 0.001 | 0.001 | 0.001 | 86.3 | 3.94 |
| 0.0 | 0.019 | 0.015 | 0.050 | 0.006 | 0.006 | 0.004 | 178 | 8.1 |
| 0.2 | 0.026 | 0.022 | 0.072 | 0.010 | 0.008 | 0.006 | 255 | 11.6 |
| 0.4 | 0.025 | 0.022 | 0.074 | 0.011 | 0.007 | 0.007 | 298 | 13.5 |
| 0.6 | 0.026 | 0.022 | 0.083 | 0.011 | 0.007 | 0.008 | 333 | 14.9 |
| 0.8 | 0.030 | 0.027 | 0.099 | 0.013 | 0.009 | 0.010 | 368 | 16.4 |
| 1.0 | 0.029 | 0.027 | 0.101 | 0.013 | 0.009 | 0.010 | 395 | 17.5 |
| 1.2 | 0.028 | 0.025 | 0.108 | 0.013 | 0.008 | 0.011 | 421 | 18.4 |
| 1.4 | 0.030 | 0.023 | 0.126 | 0.013 | 0.007 | 0.012 | 456 | 19.5 |
| 1.6 | 0.028 | 0.021 | 0.136 | 0.012 | 0.006 | 0.012 | 497 | 20.8 |
| 1.8 | 0.026 | 0.018 | 0.163 | 0.011 | 0.006 | 0.011 | 555 | 22.7 |
| 2.0 | 0.023 | 0.016 | 0.188 | 0.009 | 0.005 | 0.011 | 666 | 26.4 |
| 2.2 | 0.017 | 0.014 | 0.234 | 0.008 | 0.003 | 0.011 | 954 | 36.7 |
| 2.4 | 0.014 | 0.013 | 0.447 | 0.008 | 0.003 | 0.011 | 1570 | 59.2 |
| 2.6 | 0.017 | 0.015 | 0.931 | 0.009 | 0.002 | 0.018 | 2380 | 89 |
| 2.8 | 0.020 | 0.017 | 1.093 | 0.008 | 0.003 | 0.028 | 3060 | 114 |
| 3.0 | 0.019 | 0.016 | 1.158 | 0.006 | 0.003 | 0.036 | 3720 | 138 |
| 3.2 | 0.017 | 0.016 | 1.549 | 0.004 | 0.003 | 0.061 | 4650 | 172 |
| 3.4 | 0.017 | 0.018 | 2.078 | 0.003 | 0.003 | 0.110 | 5600 | 207 |
| 3.6 | 0.016 | 0.017 | 2.193 | 0.002 | 0.004 | 0.125 | 5930 | 219 |
| 3.8 | 0.016 | 0.019 | 1.910 | 0.002 | 0.006 | 0.091 | 5500 | 203 |
| 4.0 | 0.017 | 0.023 | 1.589 | 0.002 | 0.009 | 0.064 | 4730 | 176 |
| 4.2 | 0.017 | 0.025 | 1.299 | 0.002 | 0.010 | 0.054 | 4130 | 154 |
| 4.4 | 0.017 | 0.027 | 1.240 | 0.003 | 0.011 | 0.060 | 3990 | 149 |
| 4.6 | 0.021 | 0.033 | 1.425 | 0.003 | 0.015 | 0.074 | 4250 | 159 |
| 4.8 | 0.027 | 0.038 | 1.607 | 0.003 | 0.018 | 0.084 | 4570 | 171 |
| 5.0 | 0.027 | 0.033 | 1.565 | 0.003 | 0.017 | 0.095 | 4720 | 176 |
| 5.2 | 0.029 | 0.029 | 1.539 | 0.003 | 0.016 | 0.124 | 4810 | 180 |
| 5.4 | 0.037 | 0.030 | 1.598 | 0.004 | 0.019 | 0.151 | 4910 | 184 |
| 5.6 | 0.046 | 0.030 | 1.656 | 0.004 | 0.021 | 0.163 | 4770 | 179 |
| 5.8 | 0.050 | 0.025 | 1.389 | 0.004 | 0.017 | 0.142 | 4140 | 156 |
| 6.0 | 0.054 | 0.018 | 0.988 | 0.004 | 0.013 | 0.109 | 3110 | 118 |
| 6.2 | 0.052 | 0.012 | 0.520 | 0.006 | 0.008 | 0.073 | 2080 | 79.7 |
| 6.4 | 0.055 | 0.012 | 0.330 | 0.013 | 0.008 | 0.055 | 1410 | 55.3 |
| 6.6 | 0.058 | 0.013 | 0.311 | 0.021 | 0.008 | 0.054 | 1090 | 43.4 |
| 6.8 | 0.043 | 0.010 | 0.237 | 0.022 | 0.005 | 0.042 | 875 | 35.4 |
| 7.0 | 0.024 | 0.008 | 0.144 | 0.027 | 0.002 | 0.033 | 773 | 31.6 |
| 7.2 | 0.027 | 0.013 | 0.141 | 0.055 | 0.002 | 0.095 | 944 | 38.6 |
| 7.4 | 0.030 | 0.015 | 0.136 | 0.065 | 0.003 | 0.224 | 1560 | 62.2 |
| 7.6 | 0.026 | 0.014 | 0.117 | 0.050 | 0.002 | 0.576 | 2880 | 112 |
| 7.8 | 0.026 | 0.022 | 0.147 | 0.034 | 0.002 | 1.437 | 4840 | 185 |
| 8.0 | 0.038 | 0.029 | 0.221 | 0.018 | 0.003 | 2.178 | 6460 | 246 |
| 8.2 | 0.077 | 0.026 | 0.291 | 0.017 | 0.003 | 2.152 | 6640 | 254 |
| 8.4 | 0.111 | 0.019 | 0.248 | 0.025 | 0.003 | 1.569 | 5260 | 203 |
| 8.6 | 0.099 | 0.011 | 0.127 | 0.029 | 0.002 | 0.727 | 3150 | 123 |
| 8.8 | 0.063 | 0.006 | 0.037 | 0.026 | 0.001 | 0.190 | 1400 | 56.2 |
| 9.0 | 0.041 | 0.004 | 0.007 | 0.020 | 0.001 | 0.028 | 472 | 20.4 |
| 9.2 | 0.030 | 0.002 | 0.002 | 0.015 | 0.001 | 0.006 | 146 | 7.46 |
| 9.4 | 0.026 | 0.002 | 0.001 | 0.012 | 0.000 | 0.002 | 63.1 | 3.97 |
| 9.6 | 0.026 | 0.001 | 0.001 | 0.012 | 0.000 | 0.001 | 41.5 | 2.91 |
| 9.8 | 0.018 | 0.001 | 0.000 | 0.008 | 0.000 | 0.000 | 29.9 | 2.19 |
| 10.0 | 0.014 | 0.000 | 0.000 | 0.006 | 0.000 | 0.000 | 20.1 | 1.51 |

The peaks at 1.5 keV are below. A peak's place in LAK is the energy that has the same share of the electrons above it.

| Phase | Binding energy (eV) | In LAK (eV) | Height (b/eV per atom) | Made of |
| --- | --- | --- | --- | --- |
| HgAu3 | 3.6 ± 0.2 | 3.8 | 5930 | Au d 94% |
| HgAu3 | 5.4 ± 0.1 | 5.5 | 4910 | Au d 89% |
| HgAu3 | 8.1 ± 0.2 | 8.3 | 6760 | Hg d 89% |

### TlF, a competing phase

In r²SCAN, on a 6×5×5 mesh, the highest filled level is at -0.1341 eV. The settings and the last cycles are below, and then, as a sample of VASP's projections, those of the highest filled band at the first k-point. The atoms are 4 F, 4 Tl, in that order.

```
ENCUT = 500
ISMEAR = 0
SIGMA = 0.03
METAGGA = R2SCAN
LORBIT = 1
RWIGS = 0.85 1.45

       N       E                     dE             d eps       ncg     rms          rms(c)
DAV:   6    -0.239828299510E+03    0.91501E-04   -0.27293E-04  6208   0.230E-01    0.167E-02
DAV:   7    -0.239828304652E+03   -0.51413E-05   -0.74842E-05  4808   0.710E-02
   1 F= -.23982830E+03 E0= -.23982830E+03  d E =-.437620-122

band    44 # energy   -0.43689959 # occ.  2.00000000
ion      s     py     pz     px    dxy    dyz    dz2    dxz  x2-y2  fy3x2   fxyz   fyz2    fz3   fxz2   fzx2    fx3    tot
    1  0.001  0.000  0.000  0.100  0.000  0.000  0.000  0.000  0.000  0.000  0.000  0.000  0.000  0.000  0.000  0.000  0.101
    2  0.001  0.000  0.000  0.100  0.000  0.000  0.000  0.000  0.000  0.000  0.000  0.000  0.000  0.000  0.000  0.000  0.101
    3  0.001  0.000  0.000  0.100  0.000  0.000  0.000  0.000  0.000  0.000  0.000  0.000  0.000  0.000  0.000  0.000  0.101
    4  0.001  0.000  0.000  0.100  0.000  0.000  0.000  0.000  0.000  0.000  0.000  0.000  0.000  0.000  0.000  0.000  0.101
    5  0.085  0.002  0.000  0.002  0.001  0.000  0.000  0.000  0.001  0.000  0.000  0.000  0.000  0.000  0.000  0.000  0.092
    6  0.085  0.002  0.000  0.002  0.001  0.000  0.000  0.000  0.001  0.000  0.000  0.000  0.000  0.000  0.000  0.000  0.092
    7  0.085  0.002  0.000  0.002  0.001  0.000  0.000  0.000  0.001  0.000  0.000  0.000  0.000  0.000  0.000  0.000  0.092
    8  0.085  0.002  0.000  0.002  0.001  0.000  0.000  0.000  0.001  0.000  0.000  0.000  0.000  0.000  0.000  0.000  0.092
tot    0.343  0.011  0.000  0.407  0.002  0.000  0.001  0.000  0.005  0.001  0.000  0.000  0.000  0.001  0.000  0.001  0.771
```

In LAK, on a 6×5×5 mesh, the highest filled level is at 0.0162 eV. The settings and the last cycles are below, and then, as a sample of VASP's projections, those of the highest filled band at the first k-point. The atoms are 4 F, 4 Tl, in that order.

```
ENCUT = 500
ISMEAR = 0
SIGMA = 0.03
METAGGA = LAK
LORBIT = 1
RWIGS = 0.85 1.45

       N       E                     dE             d eps       ncg     rms          rms(c)
DAV:   6     0.201245138719E+03    0.80440E-04   -0.19601E-04  5560   0.227E-01    0.137E-02
DAV:   7     0.201245136209E+03   -0.25105E-05   -0.62072E-05  4848   0.673E-02
   1 F= 0.20124514E+03 E0= 0.20124514E+03  d E =-.862966E-30

band    44 # energy   -0.28692091 # occ.  2.00000000
ion      s     py     pz     px    dxy    dyz    dz2    dxz  x2-y2  fy3x2   fxyz   fyz2    fz3   fxz2   fzx2    fx3    tot
    1  0.000  0.000  0.000  0.098  0.000  0.000  0.000  0.000  0.000  0.000  0.000  0.000  0.000  0.000  0.000  0.000  0.099
    2  0.000  0.000  0.000  0.098  0.000  0.000  0.000  0.000  0.000  0.000  0.000  0.000  0.000  0.000  0.000  0.000  0.099
    3  0.000  0.000  0.000  0.098  0.000  0.000  0.000  0.000  0.000  0.000  0.000  0.000  0.000  0.000  0.000  0.000  0.099
    4  0.000  0.000  0.000  0.098  0.000  0.000  0.000  0.000  0.000  0.000  0.000  0.000  0.000  0.000  0.000  0.000  0.099
    5  0.087  0.002  0.000  0.002  0.001  0.000  0.000  0.000  0.001  0.000  0.000  0.000  0.000  0.000  0.000  0.000  0.094
    6  0.087  0.002  0.000  0.002  0.001  0.000  0.000  0.000  0.001  0.000  0.000  0.000  0.000  0.000  0.000  0.000  0.094
    7  0.087  0.002  0.000  0.002  0.001  0.000  0.000  0.000  0.001  0.000  0.000  0.000  0.000  0.000  0.000  0.000  0.094
    8  0.087  0.002  0.000  0.002  0.001  0.000  0.000  0.000  0.001  0.000  0.000  0.000  0.000  0.000  0.000  0.000  0.094
tot    0.350  0.010  0.000  0.400  0.002  0.000  0.001  0.000  0.005  0.001  0.000  0.000  0.000  0.001  0.000  0.001  0.770
```

The filled states of r²SCAN, per eV and atom, summed from VASP's projections with a Gaussian of standard deviation 0.15 eV, and the two spectra in barns per eV and atom, are below. Rows with next to no filled states are left out.

| Binding energy (eV) | F s | F p | Tl s | Tl p | Tl d | Tl f | At 1.5 keV | At 6 keV |
| --- | --- | --- | --- | --- | --- | --- | --- | --- |
| -0.4 | 0.000 | 0.001 | 0.001 | 0.000 | 0.000 | 0.000 | 24.6 | 1.66 |
| -0.2 | 0.000 | 0.026 | 0.035 | 0.002 | 0.000 | 0.000 | 93.8 | 6.33 |
| 0.0 | 0.001 | 0.165 | 0.219 | 0.011 | 0.003 | 0.001 | 214 | 14.4 |
| 0.2 | 0.002 | 0.304 | 0.392 | 0.021 | 0.005 | 0.001 | 307 | 20.6 |
| 0.4 | 0.002 | 0.259 | 0.310 | 0.020 | 0.005 | 0.001 | 304 | 20.1 |
| 0.6 | 0.001 | 0.194 | 0.195 | 0.017 | 0.005 | 0.001 | 243 | 15.7 |
| 0.8 | 0.001 | 0.190 | 0.145 | 0.017 | 0.005 | 0.001 | 184 | 11.5 |
| 1.0 | 0.001 | 0.182 | 0.100 | 0.014 | 0.004 | 0.001 | 141 | 8.35 |
| 1.2 | 0.001 | 0.171 | 0.070 | 0.011 | 0.004 | 0.001 | 106 | 5.87 |
| 1.4 | 0.001 | 0.137 | 0.040 | 0.006 | 0.003 | 0.000 | 77.3 | 3.93 |
| 1.6 | 0.001 | 0.121 | 0.027 | 0.004 | 0.002 | 0.000 | 63.9 | 2.75 |
| 1.8 | 0.001 | 0.118 | 0.015 | 0.002 | 0.002 | 0.000 | 90.9 | 2.8 |
| 2.0 | 0.000 | 0.459 | 0.009 | 0.004 | 0.015 | 0.002 | 188 | 4.7 |
| 2.2 | 0.000 | 1.386 | 0.010 | 0.016 | 0.047 | 0.006 | 319 | 7.69 |
| 2.4 | 0.000 | 1.558 | 0.011 | 0.028 | 0.054 | 0.006 | 385 | 9.54 |
| 2.6 | 0.001 | 1.174 | 0.011 | 0.036 | 0.042 | 0.004 | 362 | 9.51 |
| 2.8 | 0.001 | 0.933 | 0.013 | 0.041 | 0.034 | 0.003 | 303 | 8.57 |
| 3.0 | 0.001 | 0.687 | 0.015 | 0.036 | 0.028 | 0.002 | 239 | 7.26 |
| 3.2 | 0.001 | 0.459 | 0.014 | 0.027 | 0.020 | 0.001 | 175 | 5.7 |
| 3.4 | 0.001 | 0.227 | 0.017 | 0.015 | 0.011 | 0.000 | 120 | 4.42 |
| 3.6 | 0.001 | 0.123 | 0.029 | 0.008 | 0.006 | 0.000 | 96.1 | 4.33 |
| 3.8 | 0.003 | 0.117 | 0.061 | 0.005 | 0.005 | 0.000 | 112 | 5.91 |
| 4.0 | 0.004 | 0.185 | 0.109 | 0.007 | 0.008 | 0.000 | 156 | 8.72 |
| 4.2 | 0.005 | 0.251 | 0.159 | 0.009 | 0.011 | 0.001 | 204 | 11.7 |
| 4.4 | 0.005 | 0.251 | 0.180 | 0.007 | 0.011 | 0.001 | 241 | 14.1 |
| 4.6 | 0.005 | 0.269 | 0.228 | 0.007 | 0.013 | 0.001 | 262 | 15.6 |
| 4.8 | 0.004 | 0.243 | 0.225 | 0.005 | 0.014 | 0.001 | 252 | 15.2 |
| 5.0 | 0.002 | 0.166 | 0.177 | 0.003 | 0.011 | 0.000 | 206 | 12.7 |
| 5.2 | 0.001 | 0.093 | 0.124 | 0.002 | 0.006 | 0.000 | 142 | 8.93 |
| 5.4 | 0.001 | 0.041 | 0.066 | 0.001 | 0.003 | 0.000 | 81.1 | 5.21 |
| 5.6 | 0.000 | 0.012 | 0.023 | 0.000 | 0.001 | 0.000 | 36.2 | 2.37 |
| 5.8 | 0.000 | 0.001 | 0.003 | 0.000 | 0.000 | 0.000 | 11.6 | 0.77 |
| 8.6 | 0.000 | 0.000 | 0.000 | 0.000 | 0.039 | 0.000 | 2280 | 88.4 |
| 8.8 | 0.002 | 0.003 | 0.000 | 0.000 | 1.017 | 0.000 | 8350 | 324 |
| 9.0 | 0.008 | 0.021 | 0.001 | 0.000 | 5.848 | 0.000 | 17900 | 695 |
| 9.2 | 0.008 | 0.055 | 0.004 | 0.001 | 9.616 | 0.000 | 23100 | 895 |
| 9.4 | 0.002 | 0.047 | 0.003 | 0.001 | 5.824 | 0.000 | 18100 | 699 |
| 9.6 | 0.000 | 0.011 | 0.001 | 0.000 | 1.175 | 0.000 | 8560 | 332 |
| 9.8 | 0.000 | 0.001 | 0.000 | 0.000 | 0.061 | 0.000 | 2440 | 94.5 |
| 10.0 | 0.000 | 0.000 | 0.000 | 0.000 | 0.001 | 0.000 | 409 | 15.8 |
| 21.8 | 0.035 | 0.000 | 0.000 | 0.000 | 0.000 | 0.000 | 431 | 9.26 |
| 22.0 | 0.589 | 0.000 | 0.001 | 0.001 | 0.003 | 0.000 | 1210 | 26.1 |
| 22.2 | 1.903 | 0.000 | 0.003 | 0.005 | 0.008 | 0.001 | 1900 | 40.9 |
| 22.4 | 1.336 | 0.000 | 0.004 | 0.004 | 0.004 | 0.001 | 1670 | 35.9 |
| 22.6 | 0.231 | 0.000 | 0.001 | 0.001 | 0.000 | 0.000 | 826 | 17.8 |
| 22.8 | 0.010 | 0.000 | 0.000 | 0.000 | 0.000 | 0.000 | 232 | 5 |

The peaks at 1.5 keV are below. A peak's place in LAK is the energy that has the same share of the electrons above it.

| Phase | Binding energy (eV) | In LAK (eV) | Height (b/eV per atom) | Made of |
| --- | --- | --- | --- | --- |
| TlF | 0.3 ± <0.1 | 0.3 | 317 | Tl s 77%, F p 12% |
| TlF | 2.4 ± <0.1 | 2.4 | 385 | F p 50%, Tl d 41% |
| TlF | 4.6 ± <0.1 | 4.6 | 262 | Tl s 65%, Tl d 16%, F p 14% |
| TlF | 9.2 ± 0.1 | 9.3 | 23100 | Tl d 100% |
| TlF | 22.3 ± 0.7 | 23.0 | 1910 | F s 99% |

### HgAu8, a competing phase

In r²SCAN, on a 10×6×6 mesh, the Fermi level is at 8.4816 eV. The settings and the last cycles are below, and then, as a sample of VASP's projections, those of the highest filled band at the first k-point. The atoms are 8 Au, 1 Hg, in that order.

```
ENCUT = 500
ISMEAR = 0
SIGMA = 0.1
METAGGA = R2SCAN
LORBIT = 1
RWIGS = 1.36 1.32

       N       E                     dE             d eps       ncg     rms          rms(c)
DAV:   7    -0.448212500050E+03   -0.10160E-04   -0.14912E-05 12784   0.951E-02    0.116E-02
DAV:   8    -0.448212499987E+03    0.62631E-07   -0.64416E-06 11472   0.307E-02
   1 F= -.44821250E+03 E0= -.44820599E+03  d E =-.130250E-01

band    86 # energy    5.75008713 # occ.  2.00000000
ion      s     py     pz     px    dxy    dyz    dz2    dxz  x2-y2  fy3x2   fxyz   fyz2    fz3   fxz2   fzx2    fx3    tot
    1  0.000  0.000  0.000  0.000  0.005  0.000  0.014  0.000  0.001  0.000  0.000  0.000  0.000  0.000  0.000  0.000  0.020
    2  0.000  0.000  0.000  0.000  0.005  0.000  0.014  0.000  0.001  0.000  0.000  0.000  0.000  0.000  0.000  0.000  0.020
    3  0.000  0.000  0.000  0.000  0.034  0.000  0.100  0.000  0.000  0.000  0.000  0.000  0.000  0.000  0.000  0.000  0.135
    4  0.000  0.000  0.000  0.000  0.015  0.000  0.194  0.000  0.001  0.000  0.000  0.000  0.000  0.000  0.000  0.000  0.210
    5  0.000  0.000  0.000  0.000  0.067  0.000  0.043  0.000  0.000  0.000  0.000  0.000  0.000  0.000  0.000  0.000  0.110
    6  0.000  0.000  0.000  0.000  0.067  0.000  0.043  0.000  0.000  0.000  0.000  0.000  0.000  0.000  0.000  0.000  0.110
    7  0.000  0.000  0.000  0.000  0.015  0.000  0.194  0.000  0.001  0.000  0.000  0.000  0.000  0.000  0.000  0.000  0.210
    8  0.000  0.000  0.000  0.000  0.034  0.000  0.100  0.000  0.000  0.000  0.000  0.000  0.000  0.000  0.000  0.000  0.135
    9  0.000  0.000  0.000  0.000  0.000  0.000  0.000  0.000  0.000  0.000  0.000  0.000  0.000  0.000  0.000  0.000  0.000
tot    0.000  0.000  0.000  0.000  0.243  0.000  0.702  0.000  0.004  0.000  0.000  0.000  0.000  0.000  0.000  0.000  0.950
```

In LAK, on a 10×6×6 mesh, the Fermi level is at 8.9410 eV. The settings and the last cycles are below, and then, as a sample of VASP's projections, those of the highest filled band at the first k-point. The atoms are 8 Au, 1 Hg, in that order.

```
ENCUT = 500
ISMEAR = 0
SIGMA = 0.1
METAGGA = LAK
LORBIT = 1
RWIGS = 1.36 1.32

       N       E                     dE             d eps       ncg     rms          rms(c)
DAV:   7     0.510951014067E+03   -0.18765E-04   -0.48767E-05 17523   0.800E-02    0.144E-02
DAV:   8     0.510951005245E+03   -0.88221E-05   -0.25260E-05 15057   0.482E-02
   1 F= 0.51095101E+03 E0= 0.51095808E+03  d E =-.141436E-01

band    86 # energy    6.03674460 # occ.  2.00000000
ion      s     py     pz     px    dxy    dyz    dz2    dxz  x2-y2  fy3x2   fxyz   fyz2    fz3   fxz2   fzx2    fx3    tot
    1  0.000  0.000  0.000  0.000  0.020  0.000  0.057  0.000  0.000  0.000  0.000  0.000  0.000  0.000  0.000  0.000  0.077
    2  0.000  0.000  0.000  0.000  0.020  0.000  0.057  0.000  0.000  0.000  0.000  0.000  0.000  0.000  0.000  0.000  0.077
    3  0.000  0.000  0.000  0.000  0.020  0.000  0.057  0.000  0.000  0.000  0.000  0.000  0.000  0.000  0.000  0.000  0.077
    4  0.000  0.000  0.000  0.000  0.083  0.000  0.000  0.000  0.000  0.000  0.000  0.000  0.000  0.000  0.000  0.000  0.083
    5  0.000  0.000  0.000  0.000  0.000  0.000  0.236  0.000  0.002  0.000  0.000  0.000  0.000  0.000  0.000  0.000  0.237
    6  0.000  0.000  0.000  0.000  0.000  0.000  0.236  0.000  0.002  0.000  0.000  0.000  0.000  0.000  0.000  0.000  0.237
    7  0.000  0.000  0.000  0.000  0.083  0.000  0.000  0.000  0.000  0.000  0.000  0.000  0.000  0.000  0.000  0.000  0.083
    8  0.000  0.000  0.000  0.000  0.020  0.000  0.057  0.000  0.000  0.000  0.000  0.000  0.000  0.000  0.000  0.000  0.077
    9  0.000  0.000  0.000  0.000  0.000  0.000  0.000  0.000  0.000  0.000  0.000  0.000  0.000  0.000  0.000  0.000  0.000
tot    0.000  0.000  0.000  0.000  0.245  0.000  0.699  0.000  0.005  0.000  0.000  0.001  0.000  0.000  0.000  0.000  0.950
```

The filled states of r²SCAN, per eV and atom, summed from VASP's projections with a Gaussian of standard deviation 0.15 eV, and the two spectra in barns per eV and atom, are below. Rows with next to no filled states are left out.

| Binding energy (eV) | Au s | Au p | Au d | Au f | Hg s | Hg p | Hg d | At 1.5 keV | At 6 keV |
| --- | --- | --- | --- | --- | --- | --- | --- | --- | --- |
| -0.4 | 0.000 | 0.000 | 0.001 | 0.000 | 0.000 | 0.000 | 0.000 | 23.8 | 1.06 |
| -0.2 | 0.004 | 0.004 | 0.012 | 0.000 | 0.001 | 0.001 | 0.000 | 79.5 | 3.54 |
| 0.0 | 0.016 | 0.016 | 0.047 | 0.000 | 0.002 | 0.003 | 0.001 | 174 | 7.73 |
| 0.2 | 0.028 | 0.025 | 0.086 | 0.001 | 0.004 | 0.004 | 0.002 | 272 | 12 |
| 0.4 | 0.029 | 0.026 | 0.099 | 0.000 | 0.005 | 0.004 | 0.003 | 341 | 14.9 |
| 0.6 | 0.029 | 0.025 | 0.111 | 0.000 | 0.004 | 0.003 | 0.003 | 397 | 17.1 |
| 0.8 | 0.034 | 0.029 | 0.140 | 0.000 | 0.006 | 0.003 | 0.004 | 449 | 19.1 |
| 1.0 | 0.035 | 0.031 | 0.152 | 0.000 | 0.008 | 0.003 | 0.006 | 469 | 19.8 |
| 1.2 | 0.027 | 0.024 | 0.127 | 0.000 | 0.006 | 0.003 | 0.005 | 457 | 19.1 |
| 1.4 | 0.022 | 0.018 | 0.127 | 0.000 | 0.005 | 0.002 | 0.004 | 480 | 19.7 |
| 1.6 | 0.027 | 0.019 | 0.186 | 0.000 | 0.005 | 0.002 | 0.004 | 586 | 23.4 |
| 1.8 | 0.027 | 0.019 | 0.226 | 0.000 | 0.004 | 0.002 | 0.004 | 808 | 31.4 |
| 2.0 | 0.020 | 0.014 | 0.330 | 0.000 | 0.003 | 0.002 | 0.003 | 1320 | 49.8 |
| 2.2 | 0.016 | 0.012 | 0.734 | 0.001 | 0.002 | 0.001 | 0.003 | 2280 | 84.9 |
| 2.4 | 0.016 | 0.013 | 1.277 | 0.001 | 0.002 | 0.001 | 0.008 | 3580 | 132 |
| 2.6 | 0.016 | 0.015 | 1.809 | 0.002 | 0.001 | 0.001 | 0.024 | 4800 | 177 |
| 2.8 | 0.017 | 0.018 | 2.169 | 0.003 | 0.001 | 0.002 | 0.040 | 5380 | 199 |
| 3.0 | 0.015 | 0.020 | 1.873 | 0.004 | 0.001 | 0.003 | 0.033 | 5080 | 188 |
| 3.2 | 0.013 | 0.021 | 1.402 | 0.004 | 0.001 | 0.003 | 0.020 | 4440 | 164 |
| 3.4 | 0.014 | 0.024 | 1.354 | 0.004 | 0.001 | 0.003 | 0.019 | 4190 | 155 |
| 3.6 | 0.016 | 0.029 | 1.598 | 0.005 | 0.001 | 0.004 | 0.025 | 4340 | 161 |
| 3.8 | 0.017 | 0.033 | 1.587 | 0.005 | 0.002 | 0.005 | 0.027 | 4480 | 166 |
| 4.0 | 0.018 | 0.035 | 1.558 | 0.005 | 0.003 | 0.005 | 0.035 | 4520 | 168 |
| 4.2 | 0.018 | 0.036 | 1.560 | 0.005 | 0.003 | 0.005 | 0.040 | 4630 | 172 |
| 4.4 | 0.022 | 0.042 | 1.681 | 0.005 | 0.004 | 0.005 | 0.038 | 4860 | 181 |
| 4.6 | 0.026 | 0.049 | 1.814 | 0.005 | 0.005 | 0.006 | 0.030 | 5120 | 191 |
| 4.8 | 0.027 | 0.050 | 1.922 | 0.004 | 0.005 | 0.008 | 0.027 | 5160 | 192 |
| 5.0 | 0.025 | 0.045 | 1.724 | 0.004 | 0.005 | 0.008 | 0.026 | 4880 | 182 |
| 5.2 | 0.022 | 0.038 | 1.451 | 0.003 | 0.003 | 0.006 | 0.029 | 4560 | 170 |
| 5.4 | 0.027 | 0.043 | 1.574 | 0.003 | 0.003 | 0.005 | 0.058 | 4440 | 166 |
| 5.6 | 0.038 | 0.044 | 1.524 | 0.003 | 0.002 | 0.004 | 0.081 | 4180 | 157 |
| 5.8 | 0.043 | 0.034 | 1.132 | 0.003 | 0.001 | 0.004 | 0.071 | 3690 | 139 |
| 6.0 | 0.053 | 0.032 | 0.988 | 0.002 | 0.001 | 0.005 | 0.067 | 3380 | 128 |
| 6.2 | 0.071 | 0.036 | 1.179 | 0.002 | 0.002 | 0.005 | 0.079 | 3310 | 125 |
| 6.4 | 0.069 | 0.028 | 1.070 | 0.001 | 0.003 | 0.005 | 0.063 | 3060 | 117 |
| 6.6 | 0.085 | 0.020 | 0.794 | 0.001 | 0.005 | 0.004 | 0.046 | 2580 | 99.5 |
| 6.8 | 0.119 | 0.021 | 0.676 | 0.001 | 0.009 | 0.004 | 0.050 | 2060 | 80.9 |
| 7.0 | 0.109 | 0.019 | 0.450 | 0.000 | 0.014 | 0.004 | 0.040 | 1520 | 60.9 |
| 7.2 | 0.093 | 0.016 | 0.234 | 0.000 | 0.017 | 0.003 | 0.034 | 1010 | 41.8 |
| 7.4 | 0.068 | 0.012 | 0.118 | 0.000 | 0.017 | 0.002 | 0.039 | 710 | 30 |
| 7.6 | 0.048 | 0.008 | 0.063 | 0.000 | 0.013 | 0.001 | 0.071 | 805 | 33.2 |
| 7.8 | 0.048 | 0.009 | 0.060 | 0.000 | 0.014 | 0.001 | 0.241 | 1530 | 60.4 |
| 8.0 | 0.053 | 0.015 | 0.121 | 0.001 | 0.020 | 0.001 | 0.771 | 2800 | 109 |
| 8.2 | 0.079 | 0.021 | 0.211 | 0.002 | 0.021 | 0.001 | 1.359 | 3690 | 143 |
| 8.4 | 0.103 | 0.018 | 0.171 | 0.001 | 0.013 | 0.001 | 1.066 | 3200 | 124 |
| 8.6 | 0.071 | 0.008 | 0.054 | 0.000 | 0.010 | 0.001 | 0.314 | 1780 | 70.3 |
| 8.8 | 0.045 | 0.004 | 0.009 | 0.000 | 0.011 | 0.000 | 0.036 | 651 | 27 |
| 9.0 | 0.039 | 0.004 | 0.003 | 0.000 | 0.011 | 0.000 | 0.005 | 186 | 8.98 |
| 9.2 | 0.032 | 0.002 | 0.002 | 0.000 | 0.009 | 0.000 | 0.002 | 68.9 | 4.24 |
| 9.4 | 0.029 | 0.002 | 0.001 | 0.000 | 0.007 | 0.000 | 0.001 | 42.7 | 2.99 |
| 9.6 | 0.026 | 0.001 | 0.000 | 0.000 | 0.006 | 0.000 | 0.000 | 31.6 | 2.32 |
| 9.8 | 0.018 | 0.001 | 0.000 | 0.000 | 0.004 | 0.000 | 0.000 | 22.4 | 1.68 |
| 10.0 | 0.012 | 0.000 | 0.000 | 0.000 | 0.002 | 0.000 | 0.000 | 13.8 | 1.05 |

The peaks at 1.5 keV are below. A peak's place in LAK is the energy that has the same share of the electrons above it.

| Phase | Binding energy (eV) | In LAK (eV) | Height (b/eV per atom) | Made of |
| --- | --- | --- | --- | --- |
| HgAu8 | 2.8 ± 0.2 | 3.0 | 5380 | Au d 98% |
| HgAu8 | 4.7 ± 0.1 | 4.8 | 5180 | Au d 96% |
| HgAu8 | 8.2 ± 0.2 | 8.4 | 3690 | Hg d 85%, Au d 12% |

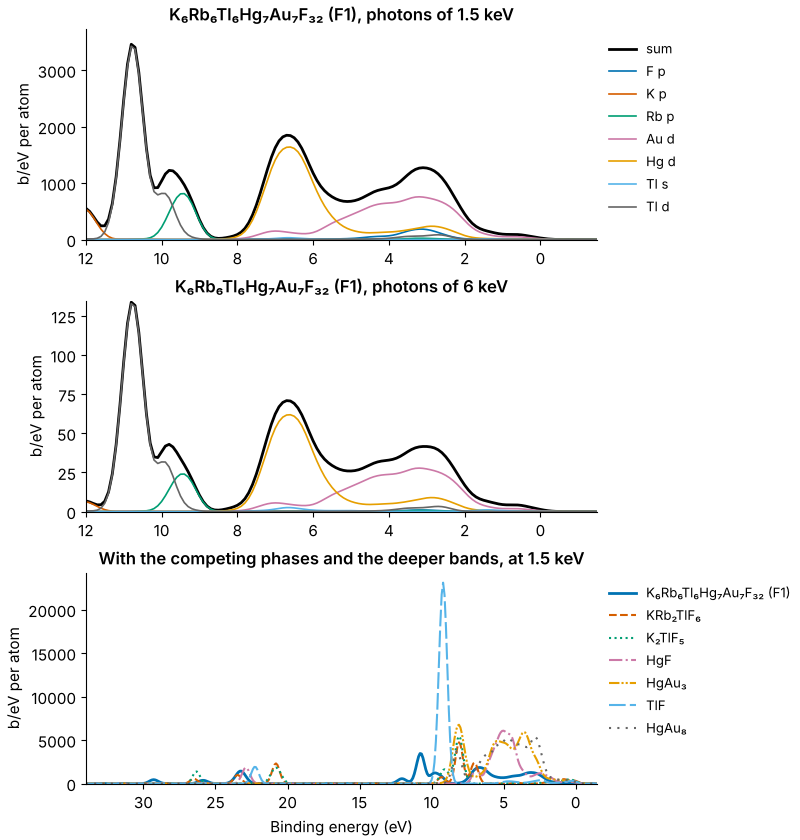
The valence photoemission of K6Rb6Tl6Hg7Au7F32 (F1) in r²SCAN without spin–orbit coupling, by orbital at two photon energies, and beside its competing phases. Each crystal's energies are counted from its own valence top, or Fermi level if it has no gap, and lines are drawn 0.6 eV wide. The first two panels are scaled to the upper band, so a deeper peak may run off them.

### Wall times

Each is the whole time from the start to the converged result. Like runs can differ several times over from one machine to another.

```
VASP, r²SCAN, valence states, K6Rb6Tl6Hg7Au7F32 (F1-27), 64 atoms, 500 eV, 6×4×3 k-points: 231.4 min on 16 virtual CPU cores (AMD EPYC)
VASP, LAK, valence states, K6Rb6Tl6Hg7Au7F32 (F1-27), 64 atoms, 500 eV, 6×4×3 k-points: 279.7 min on 16 virtual CPU cores (Intel(R) Xeon(R) Processor)
VASP, r²SCAN, valence states, KRb2TlF6, 20 atoms, 500 eV, 4×4×3 k-points: 2.6 min on 16 virtual CPU cores (Intel(R) Xeon(R) Processor)
VASP, LAK, valence states, KRb2TlF6, 20 atoms, 500 eV, 4×4×3 k-points: 11.7 min on 16 virtual CPU cores (AMD EPYC)
VASP, r²SCAN, valence states, K2TlF5, 32 atoms, 500 eV, 4×4×3 k-points: 6.7 min on 16 virtual CPU cores (AMD EPYC)
VASP, LAK, valence states, K2TlF5, 32 atoms, 500 eV, 4×4×3 k-points: 9.6 min on 16 virtual CPU cores (AMD EPYC)
VASP, r²SCAN, valence states, HgF, 4 atoms, 500 eV, 8×8×5 k-points: 0.58 min on 16 virtual CPU cores (AMD EPYC)
VASP, LAK, valence states, HgF, 4 atoms, 500 eV, 8×8×5 k-points: 0.47 min on 16 virtual CPU cores (Intel(R) Xeon(R) Processor)
VASP, r²SCAN, valence states, HgAu3, 8 atoms, 500 eV, 9×9×5 k-points: 3.6 min on 16 virtual CPU cores (AMD EPYC)
VASP, LAK, valence states, HgAu3, 8 atoms, 500 eV, 9×9×5 k-points: 3.6 min on 16 virtual CPU cores (AMD EPYC)
VASP, r²SCAN, valence states, TlF, 8 atoms, 500 eV, 6×5×5 k-points: 0.80 min on 16 virtual CPU cores (AMD EPYC)
VASP, LAK, valence states, TlF, 8 atoms, 500 eV, 6×5×5 k-points: 0.52 min on 16 virtual CPU cores (AMD EPYC)
VASP, r²SCAN, valence states, HgAu8, 9 atoms, 500 eV, 10×6×6 k-points: 4.2 min on 16 virtual CPU cores (AMD EPYC)
VASP, LAK, valence states, HgAu8, 9 atoms, 500 eV, 10×6×6 k-points: 4.0 min on 16 virtual CPU cores (AMD EPYC)
```

## Surface energies, cleavage and equilibrium shape of K₆Rb₆Tl₆Hg₇Au₇F₃₂, polymorph F1

### Set-up

The slabs are cut from F1-27, the ordering of polymorph F1 that stands for the most weight at 300 K, 94%. Miller indices refer to the conventional P1 cell with a = 6.913, b = 11.206 and c = 16.693 Å, α = 70.9°, β = 79.9° and γ = 85.5°.

A face's energy γ is what it costs to make a unit of its area, found from a slab with two faces: γ = (E_slab − N e_crystal)/2A, where the slab has N atoms and A is the area of one side. It sets which faces a crystal shows, where it cleaves, and how much small particles or thin films pay for their surface.

The many faces and cuts are ranked first in PET-MAD, an open machine-learned potential trained on r²SCAN, with the D3 dispersion correction added. The faces tried are the lattice's densest planes and those whose planes of atoms lie furthest apart. Each is cut between every two planes of atoms, through a plane whose atoms can be shared between the two sides, and along the path that breaks the weakest bonds, which needn't be flat. Every slab has the crystal's own composition. The lowest cuts are relaxed with their middle held, first in their own symmetry and then after a random shake of 0.1 Å.

### The ranking in PET-MAD

| Face | Spacing of lattice planes (Å) | Widest empty space between planes of atoms (Å) | Faces of its kind, with their opposites |
| --- | --- | --- | --- |
| (001) | 15.58 | 1.17 | 2 |
| (010) | 10.59 | 0.69 | 2 |
| (011) | 10.44 | 0.54 | 2 |
| (0 1 −1) | 7.69 | 0.37 | 2 |
| (012) | 7.52 | 0.62 | 2 |
| (100) | 6.80 | 0.49 | 2 |
| (101) | 6.63 | 0.55 | 2 |
| (111) | 6.07 | 0.45 | 2 |
| (1 0 −1) | 5.90 | 0.32 | 2 |
| (110) | 5.79 | 0.42 | 2 |
| (112) | 5.53 | 0.59 | 2 |
| (021) | 5.58 | 0.55 | 2 |

For the cuts that were relaxed the program returned the following, with energies in J/m². Each relaxation has at most 90 steps, and a shake is kept only if it gains over 0.02 J/m² and 4%. A result is rejected if an atom moves over 3 Å, atoms come too close, the slab swells by 2.4 Å or its surface energy falls below −0.03 J/m², which may also drop a real reconstruction. Broken bonds are counted for one surface cell, whose area is given. A bond's cutoff is put in the widest gap among that pair's distances in the crystal, between 1.15 and 1.4 times the shortest, which gives 3.48 Å for Au–Au, 2.78 Å for Au–F, 3.24 Å for Au–Hg, 3.34 Å for Au–Tl, 2.91 Å for Hg–F, 3.52 Å for Hg–Hg, 3.23 Å for K–F, 3.36 Å for Rb–F and 2.68 Å for Tl–F.

| Face | Atoms | Area (Å²) | Like sides | Broken bonds | Largest move (Å) | As cut | Relaxed | Shaken |
| --- | --- | --- | --- | --- | --- | --- | --- | --- |
| (001) | 64 | 77.2 | no | 9 Rb–F, 5 K–F | 1.80 | 0.642 | 0.411 | 0.411 |
| (001) | 64 | 77.2 | no | 7 K–F, 5 Rb–F, 2 Tl–F, 1 Hg–F | 1.47 | 0.747 | 0.448 | 0.448 |
| (011) | 128 | 230.5 | no | 3 Au–Hg, 9 Hg–F, 3 Hg–Hg, 16 K–F, 8 Rb–F | 2.12 | 0.693 | 0.455 | 0.455 |
| (100) | 128 | 176.8 | no | 12 Rb–F, 8 K–F, 3 Hg–F, 4 Au–Hg, 4 Au–Au, 1 Au–Tl | 2.69 | 0.741 | 0.463 | 0.463 |
| (111) | 128 | 198.2 | no | 11 K–F, 2 Tl–F, 1 Au–Tl, 3 Hg–F, 10 Rb–F, 5 Au–Au, 4 Au–Hg | 1.18 | 0.638 | 0.466 | 0.466 |
| (111) | 128 | 198.2 | no | 13 Rb–F, 1 Tl–F, 11 K–F, 5 Au–Au, 3 Au–Hg, 2 Hg–F, 2 Au–Tl | 2.37 | 0.656 | 0.466 | 0.466 |
| (012) | 128 | 159.9 | no | 11 Rb–F, 1 Tl–F, 5 K–F, 1 Hg–F, 4 Au–Au, 4 Au–Hg, 1 Au–Tl, 2 Hg–Hg | 2.20 | 0.628 | 0.472 | 0.472 |
| (011) | 128 | 230.5 | no | 15 K–F, 8 Rb–F, 8 Hg–F, 4 Au–Hg, 2 Hg–Hg | 1.94 | 0.704 | 0.472 | 0.472 |
| (001) | 128 | 154.5 | no | 16 K–F, 10 Rb–F, 3 Tl–F, 2 Hg–F | 1.43 | 0.720 | 0.474 | 0.474 |
| (1 0 −1) | 128 | 203.8 | no | 4 Tl–F, 12 Rb–F, 12 K–F, 3 Hg–F, 1 Hg–Hg, 4 Au–Hg, 5 Au–Au, 1 Au–Tl | 2.12 | 0.705 | 0.474 | 0.474 |
| (011) | 128 | 230.5 | no | 3 Au–Hg, 9 Hg–F, 3 Hg–Hg, 16 K–F, 8 Rb–F | 1.75 | 0.701 | 0.478 | 0.478 |
| (011) | 64 | 115.2 | no | 7 K–F, 4 Rb–F, 4 Hg–F, 2 Au–Hg, 1 Hg–Hg | 1.75 | 0.663 | 0.478 | 0.478 |
| (101) | 128 | 181.4 | no | 4 Au–Hg, 4 Hg–Hg, 8 Hg–F, 11 Rb–F, 6 K–F, 2 Tl–F, 3 Au–Au, 2 Au–Tl | 2.02 | 0.830 | 0.485 | 0.471 |
| (010) | 64 | 113.6 | no | 11 Rb–F, 4 Hg–F, 7 K–F | 2.26 | 0.670 | 0.487 | 0.487 |
| (111) | 128 | 198.2 | no | 10 K–F, 3 Hg–F, 3 Tl–F, 1 Au–Tl, 10 Rb–F, 5 Au–Au, 4 Au–Hg | 1.12 | 0.630 | 0.490 | 0.490 |
| (021) | 128 | 215.4 | no | 4 Hg–F, 10 K–F, 2 Tl–F, 14 Rb–F, 4 Au–Au, 6 Au–Hg, 3 Au–Tl, 1 Hg–Hg | 2.02 | 0.694 | 0.513 | 0.491 |
| (1 0 −1) | 128 | 203.8 | no | 12 Rb–F, 10 K–F, 5 Tl–F, 3 Hg–F, 1 Hg–Hg, 4 Au–Hg, 5 Au–Au, 1 Au–Tl | 1.96 | 0.705 | 0.494 | 0.494 |
| (011) | 64 | 115.2 | no | 7 K–F, 4 Rb–F, 2 Hg–F, 5 Au–Hg, 2 Hg–Hg | 1.32 | 0.743 | 0.494 | 0.494 |
| (010) | 64 | 113.6 | no | 12 Rb–F, 5 K–F, 2 Hg–F, 2 Tl–F | 2.61 | 0.689 | 0.495 | 0.495 |
| (110) | 128 | 207.9 | no | 13 K–F, 4 Hg–F, 4 Au–Hg, 13 Rb–F, 5 Au–Au, 1 Au–Tl, 1 Tl–F, 1 Hg–Hg | 1.58 | 0.691 | 0.497 | 0.497 |
| (112) | 128 | 217.4 | no | 9 K–F, 1 Tl–F, 12 Rb–F, 6 Hg–F, 1 Au–F, 1 Hg–Hg, 3 Au–Hg, 1 Au–Tl, 5 Au–Au | 2.71 | 0.713 | 0.498 | 0.498 |
| (101) | 128 | 181.4 | no | 8 Hg–F, 1 Hg–Hg, 5 Au–Hg, 11 Rb–F, 6 K–F, 2 Tl–F, 3 Au–Au, 2 Au–Tl | 2.38 | 0.863 | 0.499 | 0.499 |
| (1 0 −1) | 128 | 203.8 | no | 11 K–F, 1 Tl–F, 12 Rb–F, 4 Hg–F, 1 Hg–Hg, 4 Au–Hg, 8 Au–Au, 1 Au–Tl | 1.68 | 0.713 | 0.499 | 0.499 |
| (012) | 128 | 159.9 | no | 9 Rb–F, 7 K–F, 2 Tl–F, 3 Hg–F, 8 Au–Au, 3 Au–Hg, 1 Au–F, 1 Hg–Hg | 2.46 | 0.686 | 0.503 | 0.502 |
| (112) | 128 | 217.4 | no | 5 Au–Au, 6 Au–Hg, 2 Au–Tl, 11 K–F, 4 Hg–F, 13 Rb–F, 1 Tl–F, 1 Hg–Hg | 2.40 | 0.685 | 0.505 | 0.504 |
| (100) | 128 | 176.8 | no | 12 Rb–F, 10 K–F, 3 Au–Hg, 1 Hg–Hg, 4 Hg–F, 4 Au–Au, 1 Au–Tl | 1.71 | 0.717 | 0.505 | 0.504 |
| (110) | 128 | 207.9 | no | 10 Rb–F, 2 Tl–F, 13 K–F, 9 Hg–F, 3 Au–Hg, 1 Hg–Hg, 4 Au–Au, 1 Au–Tl | 2.13 | 0.802 | 0.505 | 0.505 |
| (112) | 128 | 217.4 | no | 7 K–F, 8 Hg–F, 14 Rb–F, 1 Hg–Hg, 3 Au–Hg, 3 Tl–F, 1 Au–Tl, 5 Au–Au | 2.37 | 0.749 | 0.507 | 0.507 |
| (012) | 128 | 159.9 | no | 7 K–F, 10 Rb–F, 2 Tl–F, 3 Hg–F, 8 Au–Au, 3 Au–Hg, 1 Au–F, 1 Hg–Hg | 0.67 | 0.670 | 0.511 | 0.511 |
| (100) | 128 | 176.8 | no | 13 Rb–F, 5 K–F, 4 Hg–F, 2 Tl–F, 1 Au–Tl, 4 Au–Hg, 4 Au–Au | 1.21 | 0.757 | 0.513 | 0.513 |
| (021) | 128 | 215.4 | no | 3 Tl–F, 4 Au–Au, 6 Au–Hg, 14 Rb–F, 13 K–F, 3 Au–Tl, 3 Hg–F, 1 Hg–Hg | 2.30 | 0.714 | 0.513 | 0.512 |
| (010) | 128 | 227.3 | no | 24 Rb–F, 10 K–F, 4 Hg–F, 4 Tl–F | 0.99 | 0.670 | 0.518 | 0.518 |
| (110) | 128 | 207.9 | no | 3 Hg–F, 3 Au–Hg, 10 K–F, 5 Tl–F, 6 Au–Au, 2 Au–Tl, 10 Rb–F | 2.30 | 0.805 | 0.522 | 0.522 |
| (021) | 128 | 215.4 | no | 14 Rb–F, 9 K–F, 4 Hg–F, 8 Au–Hg, 2 Hg–Hg, 2 Au–Tl, 2 Tl–F | 1.33 | 0.726 | 0.523 | 0.523 |
| (112) | 128 | 217.4 | no | 5 Au–Au, 6 Au–Hg, 2 Au–Tl, 10 K–F, 4 Hg–F, 13 Rb–F, 1 Tl–F, 1 Hg–Hg | 2.11 | 0.740 | 0.523 | 0.518 |
| (010) | 64 | 113.6 | no | 5 K–F, 2 Hg–F, 12 Rb–F, 2 Tl–F | 1.00 | 0.686 | 0.524 | 0.524 |
| (0 1 −1) | 128 | 156.4 | no | 6 Hg–F, 10 K–F, 9 Rb–F, 2 Tl–F | 1.13 | 0.752 | 0.534 | 0.530 |
| (111) | 128 | 198.2 | no | 13 Rb–F, 1 Tl–F, 12 K–F, 5 Au–Au, 6 Au–Hg, 2 Au–Tl, 3 Hg–F, 1 Hg–Hg | 2.70 | 0.760 | 0.536 | 0.536 |
| (0 1 −1) | 128 | 156.4 | no | 4 Hg–F, 11 Rb–F, 11 K–F, 2 Tl–F | 2.69 | 0.800 | 0.538 | rejected |
| (110) | 128 | 207.9 | no | 14 K–F, 3 Hg–F, 4 Au–Hg, 14 Rb–F, 2 Tl–F, 5 Au–Au, 1 Au–Tl, 1 Hg–Hg | 1.91 | 0.781 | 0.548 | 0.548 |
| (1 0 −1) | 128 | 203.8 | no | 13 Rb–F, 1 Tl–F, 16 K–F, 8 Au–Hg, 3 Hg–F, 3 Au–Au, 1 Hg–Hg | 0.96 | 0.726 | 0.561 (cut to 15 steps, as more were rejected) | rejected |
| (021) | 128 | 215.4 | no | 14 Rb–F, 11 K–F, 3 Hg–F, 8 Au–Hg, 2 Hg–Hg, 2 Au–Tl, 2 Tl–F | 1.82 | 0.837 | 0.562 | 0.562 |
| (0 1 −1) | 128 | 156.4 | no | 8 K–F, 11 Rb–F, 1 Tl–F, 7 Au–Hg, 1 Hg–Hg, 4 Au–Tl | 2.35 | 0.953 | 0.600 | 0.562 |
| (101) | 128 | 181.4 | no | 6 Au–Hg, 2 Hg–Hg, 4 Hg–F, 7 K–F, 14 Rb–F, 3 Au–Au, 2 Au–Tl | 1.34 | 0.832 | 0.564 | 0.564 |
| (011) | 64 | 115.2 | no | 13 Rb–F, 1 Tl–F, 3 K–F, 2 Hg–F, 3 Au–Hg, 2 Au–Tl | 1.76 | 0.787 | 0.617 | 0.617 |
| (010) | 64 | 113.6 | no | 7 K–F, 2 Tl–F, 4 Au–Tl, 3 Rb–F, 6 Au–Hg | 2.47 | 1.069 | 0.622 | 0.622 |
| (001) | 64 | 77.2 | no | 10 Rb–F, 5 K–F | 1.65 | 1.026 | 0.640 | 0.640 |
| (010) | 64 | 113.6 | no | 1 Hg–F, 5 K–F, 2 Tl–F, 4 Au–Tl, 3 Rb–F, 6 Au–Hg | 1.78 | 0.865 | 0.657 | 0.657 |

A face's best cut is its lowest, though a tie within 5% goes to one with like sides, and then to the one with fewest atoms. The whole ranking took 18 minutes on a machine with 16 CPU cores.

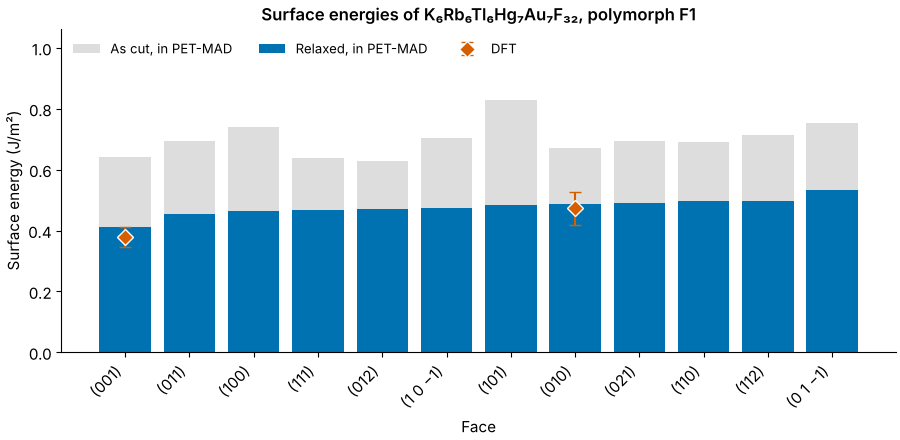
The energy of each face's best cut, before and after relaxing in PET-MAD, and in DFT for the faces that were run there, with their numerical errors where those are larger than the markers.

### The equilibrium shape

By Wulff's construction, the shape of least surface energy for its volume has each face at a distance from the centre in proportion to its γ. A face whose plane lies outside the others' doesn't appear. Where a slab's sides differ, both get their mean energy.

| Face | γ (J/m²) | Share of the area |
| --- | --- | --- |
| (001) | 0.411 | 22% |
| (011) | 0.455 | 13% |
| (100) | 0.463 | 9% |
| (111) | 0.466 | 8% |
| (012) | 0.472 | 6% |
| (1 0 −1) | 0.474 | 8% |
| (101) | 0.485 | 10% |
| (010) | 0.487 | 12% |
| (021) | 0.491 | 2% |
| (110) | 0.497 | 5% |
| (112) | 0.498 | 4% |
| (0 1 −1) | 0.534 | 2% |

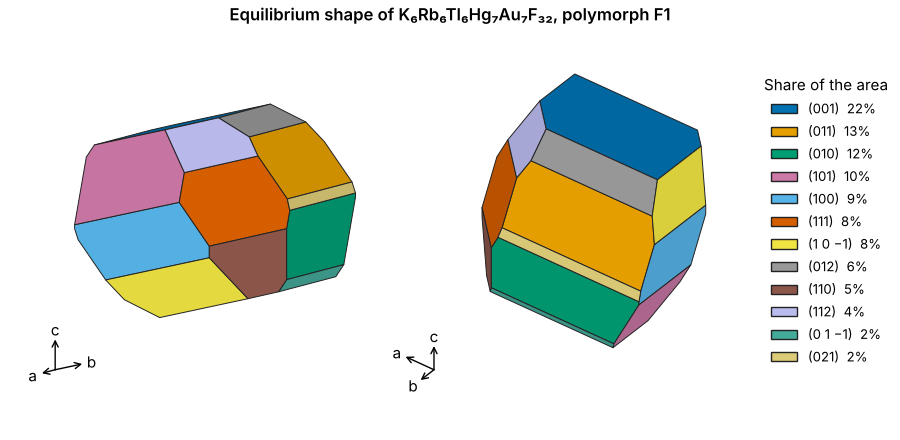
The equilibrium shape by Wulff's construction from PET-MAD's surface energies, seen from two directions. Faces that symmetry makes equal share a colour with their opposites, and the arrows are the cell's edges.

The mean over the area is Σ share × γ = 0.462 J/m², and the faces' spread about it is 7% of that. With the distances in units of γ, the shape has an area of 3.555 and a volume of 0.548, so its shape factor A/V^(2/3) is 5.31, against (36π)^(1/3) = 4.84 for a sphere. The crystal has 18.80 Å³ an atom, so a particle whose volume is that of a cube of side L has a surface energy per atom of 28.87 meV/Å² × 5.31 × 18.80 Å³/L, which is 58 meV for 5 nm, 14 meV for 20 nm and 3 meV for 100 nm.

### Slabs in DFT

The faces (001) and (010) are calculated in r²SCAN+rVV10, in VASP with a 600 eV cutoff. As it is calculated here, without spin or U, the crystal is a metal, so its levels are smeared by a Gaussian of 0.1 eV, and the energies used are energy(sigma->0). Each run starts from PET-MAD's slab. After each DFT point, the next geometry is the least of PET-MAD's energy with its slope corrected to DFT's forces, within 0.2 Å.

#### The (001) face

The slab has 64 atoms in 1 repeat of the crystal, and as cut is 16.6 Å thick between its outermost atoms, with 15.9 Å of vacuum. Its surface cell is 6.913 by 11.206 Å at 85.5°, with an area of 77.23 Å², and its k-mesh is 5×3×1. The cut breaks 9 Rb–F bonds and 5 K–F bonds in each surface cell. For speed the projectors are applied in real space, here and in the crystal's run. Its two sides differ, so a dipole correction is applied, and the energy is the mean of the two. The 25 atoms nearest the middle are held.

The crystal itself is calculated first, in a cell with the same surface vectors and a 5×3×2 mesh, so that errors of the mesh cancel. VASP printed:

```
  FREE ENERGIE OF THE ION-ELECTRON SYSTEM (eV)
  ---------------------------------------------------
  free  energy   TOTEN  =     -1362.60177885 eV

  energy  without entropy=    -1362.58016877  energy(sigma->0) =    -1362.59097381

 POSITION                                       TOTAL-FORCE (eV/Angst)
 -----------------------------------------------------------------------------------
      4.82703      5.10786      2.35323        -0.038785     -0.013186     -0.006790
      5.45697     12.33867      9.46523        -0.001098     -0.022880      0.021538
      2.26444      3.20151      6.77128         0.000443     -0.000402     -0.000883
      5.85680      5.78824      6.53719         0.000893     -0.001231      0.002369
      6.12863      5.94949     11.32318         0.000167     -0.010067     -0.008980
      2.61677     10.80457      8.42253        -0.003364      0.004377      0.001501
      7.09674      5.42896      3.60818         0.003328     -0.000416      0.016017
      8.48600     14.45651     11.82453        -0.003781      0.003501     -0.007363
      1.86257      9.65569      0.87285        -0.002778     -0.008682     -0.014500
      8.04419     11.82505     10.78210        -0.029412      0.002119      0.001694
      6.72610      5.54998     14.53021        -0.007117     -0.016077      0.010706
      4.47861      9.96120      2.90753        -0.001037      0.003421      0.005287
      0.95642      3.51726      1.49768         0.007384     -0.023068     -0.033954
      2.28876      6.34896      2.12885         0.020917      0.003479      0.005622
      2.29193      6.04817      5.66734        -0.001842     -0.002137      0.002279
      8.20035      6.33978      8.30132         0.002536     -0.003894     -0.002886
      4.28445     13.20795     11.97207         0.011360     -0.002073     -0.012637
      3.71804      2.79979      1.31958         0.005155      0.000241     -0.013475
      3.66790      4.78578      9.25965         0.000453     -0.007030     -0.002846
      7.22824      9.06877      9.22300        -0.005916      0.009192      0.002266
      7.33710     11.31547      3.51267        -0.001604      0.002339     -0.000386
      4.46319     12.59352      4.23548         0.003324     -0.001702      0.001030
      3.52193      8.07449      9.08199         0.002729      0.005293     -0.008719
      3.89387      9.75251      5.76371        -0.002070     -0.000276      0.003249
      4.16582      4.84822     12.97819         0.004434     -0.021934      0.014112
      6.88771      3.94328      8.54968         0.003378     -0.001303     -0.004165
      9.89865     14.74229     14.18551         0.023581      0.000111      0.006820
      6.27574     11.66088      6.39253         0.000664      0.000076      0.002727
      6.74161      9.01951      5.33244        -0.001928      0.005516     -0.000678
      6.52312      7.89372      2.16543         0.004145      0.029083      0.022731
      6.91227      3.26613      5.36958         0.000662     -0.002030      0.007380
      6.27097      1.28612      0.73497        -0.010606      0.017391     -0.017650
      5.14498     10.10994      8.08752        -0.002464     -0.003660     -0.010889
      5.70737      6.64467      8.94908         0.001414     -0.003072      0.001417
      6.14068     10.11637      0.92299        -0.004664     -0.008469      0.000872
      6.20875     14.67120     10.75435         0.002448      0.009167      0.002620
      1.89464      8.41955      6.95330         0.000666     -0.002575     -0.003900
      5.79917      2.71194      3.02931         0.001693      0.005204      0.004623
      4.91457      7.08043      4.37604         0.002156     -0.001209     -0.005622
      2.06541     11.95117      5.90214         0.000894      0.000734     -0.002620
      2.89182     13.53319      9.49104        -0.002173      0.009283     -0.000949
      2.51535      4.01329      3.80542        -0.003394      0.007301      0.004419
      1.90676      0.80374      1.80543         0.001708     -0.001266     -0.002035
      4.81013      3.00878      7.16743         0.000975      0.005496     -0.003245
      3.93829      8.41087     14.81753         0.048558     -0.048704      0.047004
      6.82498     12.12984     14.01031        -0.015753      0.000621     -0.026266
      8.75647     10.27567     14.49794         0.001000      0.027507      0.049693
      6.43423      9.33287     13.35461         0.014166     -0.018518      0.000625
      4.30491     11.36134     14.62732        -0.007025     -0.001968      0.012956
      3.95425      9.60904     12.26223         0.025530     -0.015829      0.014201
      8.83257      7.86145     12.42885        -0.027480     -0.020050     -0.001369
      8.34200      5.22342     12.65242        -0.002228      0.006424      0.006249
      2.47029      6.27773     10.31949         0.001932     -0.007353     -0.000850
      3.45469      5.08642      0.58607        -0.005339      0.026692      0.030565
      5.14913      6.88146     13.01489        -0.015334      0.008823     -0.022090
      5.88817     11.19174     11.30564         0.024337      0.045896      0.001766
      9.26483     12.63289     12.96601         0.017129      0.032784      0.015725
      7.85154      7.61019     14.99150        -0.014316     -0.013820     -0.029792
      1.75808      8.61230      3.24569        -0.008552     -0.011172     -0.001495
      5.53240     10.69886      4.61728        -0.002801     -0.008739     -0.006395
      7.76079      4.82732      6.71411        -0.001570      0.005465     -0.008404
      5.22457     14.24822     14.34668         0.001044      0.022513     -0.010351
      9.03565      9.72611     10.26464         0.004653     -0.020719      0.001057
      6.95031      5.79533      1.50017        -0.021429      0.025463     -0.048932
 -----------------------------------------------------------------------------------
    total drift:                                0.001686     -0.007827      0.011599
```

Its 64 atoms have −1362.5910 eV, or −21.29048 eV each, and its largest force is 0.083 eV/Å. Those leftover forces are taken off the slab's, and the work that they do is added back to its energy, so that only the face moves the atoms.

The slab's point 1:

```
       N       E                     dE             d eps       ncg     rms          rms(c)
DAV:   1    -0.135891246043E+04   -0.13589E+04   -0.21933E-05  5085   0.467E-02    0.117E-01
DAV:   2    -0.135891246461E+04   -0.41842E-05   -0.17382E-05  4800   0.299E-02    0.925E-02
DAV:   3    -0.135891250430E+04   -0.39690E-04   -0.15218E-05  5010   0.299E-02    0.436E-02
DAV:   4    -0.135891249233E+04    0.11976E-04   -0.66580E-06  4815   0.202E-02    0.269E-02
DAV:   5    -0.135891248526E+04    0.70689E-05   -0.30383E-06  4740   0.868E-03
   1 F= -.13589125E+04 E0= -.13589034E+04  d E =-.182612E-01

  FREE ENERGIE OF THE ION-ELECTRON SYSTEM (eV)
  ---------------------------------------------------
  free  energy   TOTEN  =     -1358.91248526 eV

  energy  without entropy=    -1358.89422409  energy(sigma->0) =    -1358.90335468

 dipolmoment           0.000000      0.000000     -0.859461 electrons x Angstroem

 POSITION                                       TOTAL-FORCE (eV/Angst)
 -----------------------------------------------------------------------------------
      6.86727      4.28015      7.53991        -0.013328     -0.076506     -0.063019
      2.56054      6.29078      8.48136        -0.003826      0.009205      0.001830
      6.54044      6.87149      9.11531        -0.013598     -0.048141      0.035171
      2.22912      3.36482      9.43924         0.023156     -0.039546     -0.012011
      1.40492      6.28569     11.10605         0.015140      0.011520      0.046380
      2.60474     10.70197     10.96878        -0.000141      0.003932      0.084086
      6.55844      4.18493     10.75056        -0.069882     -0.064727      0.053679
      3.61106      8.16810     11.71467        -0.006798     -0.028369      0.027637
      7.16001      9.18486     11.84555        -0.008317      0.005195      0.043276
      3.78046      4.88467     11.86617         0.015442     -0.023578      0.018571
      4.50308      1.07600     12.06408         0.002047     -0.055257      0.076187
      0.24505      0.65445     13.36252         0.007695      0.082016      0.033173
      6.12863      5.94949     13.90360         0.014166      0.026491      0.206071
      0.68686      3.28591     14.40495         0.037168     -0.029498      0.008410
      3.39875      2.03736     14.55249        -0.057134     -0.032630      0.059987
      4.16582      4.84822     15.55861         0.047606     -0.045070      0.087655
      2.09951      3.57170     16.76593         0.064609     -0.057396      0.065323
      6.72610      5.54998     17.11064        -0.063543      0.002173      0.115137
      2.27221      6.52937     18.89296        -0.009653      0.087618     -0.117451
      3.89154      3.72833     19.03083        -0.015924     -0.049530      0.051426
      6.71872      8.07664     19.56251         0.003695      0.017631      0.011111
      3.93915      8.72481     19.69687        -0.007359     -0.000691     -0.038606
      4.24418      0.36358     20.36371         0.024290      0.012327     -0.017300
      1.72492      1.93695     20.34546        -0.001619      0.006998     -0.003219
      7.68765     10.47427     20.60761        -0.026681     -0.022018     -0.055514
      6.51445      4.04914     21.05953        -0.047183     -0.021298     -0.006495
      2.31527      5.30893     21.42748         0.013319     -0.000883     -0.026398
      3.06009     10.43427     21.87889         0.007065     -0.002841     -0.123513
      5.83519      6.55602     22.42670        -0.003390     -0.015385     -0.035395
      1.91837      3.50042     23.47967        -0.000356     -0.016342     -0.011885
      6.07263      3.89459     23.92621         0.000493      0.006919     -0.023225
      1.50536      6.75486     23.64944        -0.025329     -0.020358     -0.003601
      1.75925      8.36614      9.66416         0.005010      0.004059     -0.049304
      5.09442     10.18197     10.63749         0.006533     -0.012956     -0.060117
      5.79568      6.67347     11.53925         0.006003     -0.002052     -0.064568
      5.32304      3.50061     13.33477        -0.068456     -0.036268     -0.368286
      1.25622      4.18902     19.08098         0.020182     -0.043439      0.022997
      1.87654      7.92650     21.16135         0.012110      0.014092      0.004105
      4.51850      4.46582      8.73562         0.021059      0.069421      0.018884
      1.92949      2.41501     11.86507        -0.013566      0.011594     -0.011299
      4.86546      6.05456     19.80909        -0.004964     -0.009539     -0.006903
      5.50982      9.24854     21.93848        -0.026537      0.023490      0.030607
      0.29133      1.48486     22.54454        -0.000748     -0.030389     -0.018479
      3.84518      5.35191     23.98227         0.019014      0.015292      0.013794
      3.95425      9.60904     14.84265        -0.024017     -0.012747      0.066597
      1.91913      7.86145     15.00927        -0.057348      0.049614      0.085078
      6.43423      9.33287     15.93503         0.021908      0.000612     -0.006666
      5.93927      0.95925     16.59073        -0.028684     -0.032549     -0.033594
      1.84304     10.27567     17.07836        -0.004749      0.013549      0.081023
      3.41921      0.19074     17.20775        -0.022247     -0.021280      0.032477
      3.93829      8.41087     17.39795         0.066220      0.005306      0.018510
      2.63124      6.29365     12.98543         0.002967     -0.000643     -0.050674
      5.00246      0.02115     13.88606         0.042048     -0.029273      0.089706
      1.42857      5.22342     15.23284        -0.002983      0.054386     -0.036720
      1.46569      1.46230     15.54643         0.090598      0.111279     -0.156244
      5.14913      6.88146     15.59531         0.029371     -0.033110     -0.129735
      0.93810      7.61019     17.57192        -0.002763      0.002335     -0.048244
      6.36937     10.32966     18.74405         0.024758      0.090465      0.230934
      0.94290      5.06525      9.20369         0.007875      0.172462      0.053428
      2.11673      9.74575     12.85639         0.017052     -0.042393     -0.105490
      4.33887      3.07762     16.92710        -0.029307     -0.005020     -0.237490
      2.93107     10.96736     19.69304        -0.018570      0.015809      0.099717
      3.86139      2.76163     21.33177        -0.021736      0.023886     -0.017363
      0.53909      5.04834     22.74298         0.032139      0.012044      0.065842
 -----------------------------------------------------------------------------------
    total drift:                               -0.026806      0.017066      0.038797
```

The slab's point 2, which is its lowest:

```
       N       E                     dE             d eps       ncg     rms          rms(c)
DAV:   1    -0.135893218790E+04   -0.13589E+04   -0.25400E-05  5100   0.440E-02    0.720E-02
DAV:   2    -0.135893221641E+04   -0.28507E-04   -0.19555E-05  4635   0.299E-02    0.551E-02
DAV:   3    -0.135893229859E+04   -0.82186E-04   -0.20884E-05  4920   0.291E-02    0.289E-02
DAV:   4    -0.135893229304E+04    0.55538E-05   -0.11193E-05  5100   0.199E-02    0.236E-02
DAV:   5    -0.135893229828E+04   -0.52459E-05   -0.58603E-06  4635   0.124E-02
   1 F= -.13589323E+04 E0= -.13589231E+04  d E =-.183510E-01

  FREE ENERGIE OF THE ION-ELECTRON SYSTEM (eV)
  ---------------------------------------------------
  free  energy   TOTEN  =     -1358.93229828 eV

  energy  without entropy=    -1358.91394733  energy(sigma->0) =    -1358.92312281

 dipolmoment           0.000000      0.000000     -0.855333 electrons x Angstroem

 POSITION                                       TOTAL-FORCE (eV/Angst)
 -----------------------------------------------------------------------------------
      6.88201      4.19267      7.59765        -0.011133     -0.010421      0.029903
      2.50800      6.32625      8.46771        -0.003076     -0.007636      0.001494
      6.49726      6.82999      9.12640         0.011908     -0.006616     -0.000238
      2.27700      3.38933      9.45623        -0.000033      0.007285      0.000763
      1.39860      6.31081     11.11165        -0.004352     -0.005834     -0.002685
      2.60148     10.70458     10.97883        -0.000382      0.006080     -0.000100
      6.55995      4.16987     10.79565         0.007533     -0.002627      0.003879
      3.60152      8.15985     11.70793         0.003432      0.004563     -0.007030
      7.14285      9.18702     11.85273        -0.010357      0.009799      0.004296
      3.78369      4.88830     11.86650         0.001544     -0.010302      0.000738
      4.49005      1.05825     12.06804        -0.002805     -0.019734      0.025442
      0.24505      0.65445     13.36252         0.006633      0.053639      0.034859
      6.12863      5.94949     13.90360         0.014204      0.025965      0.215155
      0.68686      3.28591     14.40495         0.037548     -0.025500      0.013249
      3.39875      2.03736     14.55249        -0.057123     -0.028799      0.060677
      4.16582      4.84822     15.55861         0.047737     -0.042135      0.088339
      2.09951      3.57170     16.76593         0.062582     -0.053178      0.070623
      6.72610      5.54998     17.11064        -0.067100     -0.001567      0.125756
      2.27221      6.52937     18.89296        -0.006556      0.080346     -0.114457
      3.89154      3.72833     19.03083        -0.030155     -0.041578      0.043582
      6.72182      8.08229     19.57080         0.006058     -0.002786     -0.013448
      3.94356      8.72414     19.69706         0.010166     -0.030458     -0.039627
      4.25736      0.37065     20.36779         0.024494      0.012882      0.014102
      1.71918      1.92757     20.32367         0.007057      0.039085      0.024755
      7.70248     10.46750     20.58816        -0.043256     -0.012635     -0.011107
      6.50196      4.02529     21.05668        -0.000274      0.007105      0.000635
      2.31331      5.30278     21.41955        -0.004405     -0.003243     -0.004176
      3.06686     10.41387     21.85004         0.003291     -0.000746      0.026613
      5.83338      6.53967     22.39593         0.000431     -0.007276     -0.016929
      1.91473      3.48100     23.46099        -0.003328      0.000660      0.001290
      6.06175      3.88765     23.91431         0.000642     -0.003777     -0.016475
      1.48752      6.73919     23.65387        -0.002793     -0.011963     -0.008843
      1.72088      8.38615      9.64801        -0.001697     -0.000319     -0.003018
      5.08591     10.18688     10.61385         0.001275     -0.006512     -0.014656
      5.79152      6.68235     11.54821        -0.000582      0.001121      0.005772
      5.32304      3.50061     13.33477        -0.065096     -0.041901     -0.366672
      1.25622      4.18902     19.08098         0.009593     -0.047459      0.003150
      1.88324      7.91964     21.15440         0.003787      0.010714     -0.002126
      4.52779      4.58100      8.75496         0.005497      0.009373      0.009722
      1.92316      2.40926     11.86314        -0.004010      0.003300      0.010411
      4.87559      6.05272     19.78470         0.000290      0.000089     -0.006374
      5.51495      9.24567     21.94156        -0.005881      0.011453     -0.003657
      0.26790      1.46976     22.50662         0.001140     -0.004108     -0.014703
      3.84614      5.35712     23.97789        -0.004606     -0.002490     -0.003355
      3.95425      9.60904     14.84265        -0.038274     -0.011650      0.055439
      1.91913      7.86145     15.00927        -0.062845      0.047660      0.084763
      6.43423      9.33287     15.93503         0.023516      0.005926     -0.007395
      5.93927      0.95925     16.59073        -0.029296     -0.034133     -0.038314
      1.84304     10.27567     17.07836         0.004511      0.011784      0.073567
      3.41921      0.19074     17.20775        -0.020530     -0.029093      0.034271
      3.93829      8.41087     17.39795         0.063622      0.004990     -0.000046
      2.63438      6.29329     12.98641         0.004462     -0.001371      0.009779
      5.00246      0.02115     13.88606         0.064904     -0.067909      0.138160
      1.42857      5.22342     15.23284         0.000018      0.050651     -0.041541
      1.46569      1.46230     15.54643         0.090907      0.107561     -0.162736
      5.14913      6.88146     15.59531         0.024975     -0.031374     -0.124334
      0.93810      7.61019     17.57192        -0.009033      0.017308     -0.047915
      6.36937     10.32966     18.74405         0.016165      0.090487      0.185841
      0.94295      5.05685      9.23843        -0.004157      0.021064      0.002369
      2.11386      9.73413     12.85068         0.005191     -0.016408      0.010075
      4.33887      3.07762     16.92710        -0.026820     -0.018142     -0.253170
      2.94784     10.96246     19.69184        -0.023625      0.014102     -0.063627
      3.84710      2.78374     21.33053        -0.014649     -0.010709     -0.011826
      0.53636      5.03355     22.73684        -0.006886     -0.002605     -0.008892
 -----------------------------------------------------------------------------------
    total drift:                               -0.003734     -0.000700      0.003146
```

The whole job in r²SCAN+rVV10, with the crystal's run, took 232 minutes on a machine with 60 CPU cores. For each point the relaxation's driver returned the following. Its force is the largest on a free atom, after the crystal's are taken off.

| Point | Energy (eV) | Work added back (eV) | Largest force (eV/Å) | Surface energy (J/m²) | Expected further fall (J/m²) | Electronic cycles |
| --- | --- | --- | --- | --- | --- | --- |
| 1 | −1358.9034 | −0.0024 | 0.180 | 0.3823 | 0.0019 | 5 |
| 2 | −1358.9231 | −0.0037 | 0.034 | 0.3801 | 0.0003 | 5 |

At the lowest point, γ = (E_slab + W − N e_crystal)/2A = (−1358.9231 + (−0.0037) − 64 × (−21.29048))/(2 × 77.23) = 0.02372 eV/Å², or 0.380 J/m². PET-MAD gave 0.411. The largest force on a held atom is 0.37 eV/Å. The relaxation ends here, since the forces on free atoms are under 0.04 eV/Å.

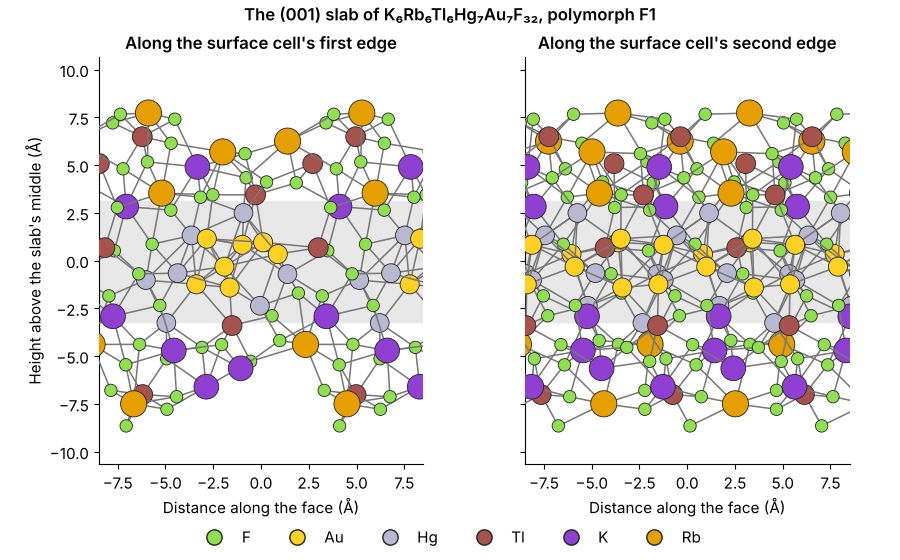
The (001) slab at its lowest point in DFT, seen edge on from two directions, with vacuum above and below. The grey band spans the atoms that were held where the crystal has them.

To test the thickness, the same cut is relaxed in PET-MAD with more repeats and a deeper skin of free atoms, in the cut's own symmetry. It returned:

| Atoms | Thickness (Å) | Energy (eV) | Crystal's energy per atom (eV) | γ (J/m²) |
| --- | --- | --- | --- | --- |
| 64 | 16.60 | −254.9184 | −4.045092 | 0.4115 |
| 128 | 32.18 | −513.9980 | −4.045092 | 0.3915 |
| 192 | 47.76 | −773.0086 | −4.045092 | 0.3785 |

To test the mesh, the first point is run again on 7×4×1, with the crystal on 7×4×3. The crystal's energy and then the slab's:

```
  FREE ENERGIE OF THE ION-ELECTRON SYSTEM (eV)
  ---------------------------------------------------
  free  energy   TOTEN  =     -1362.60913121 eV

  energy  without entropy=    -1362.59302023  energy(sigma->0) =    -1362.60107572

  FREE ENERGIE OF THE ION-ELECTRON SYSTEM (eV)
  ---------------------------------------------------
  free  energy   TOTEN  =     -1358.92141120 eV

  energy  without entropy=    -1358.90751520  energy(sigma->0) =    -1358.91446320
```

With −0.0011 eV of work added back, they give 0.3823 J/m² against 0.3823, a change of 0.0000.

Once relaxed it has Rb and F outermost on top and F below. The atom that moved most is Rb 39, by 1.88 Å. The atoms are numbered in the order of VASP's output. In the table x and y lie in the face and z is the height above the slab's middle, all in Å. The move is from the atom's place in the crystal, and a positive outward move is away from the middle. Neighbours are counted out to the bonds' cutoffs.

| Atom | x | y | z | Move | Outward | Neighbours in the crystal, as cut and relaxed |
| --- | --- | --- | --- | --- | --- | --- |
| F 1 | 6.882 | 4.193 | −8.653 | 0.992 | +0.352 | 5, 2, 2 |
| F 2 | 2.508 | 6.326 | −7.783 | 0.415 | −0.220 | 4, 2, 3 |
| F 3 | 6.497 | 6.830 | −7.124 | 1.223 | −0.009 | 4, 3, 4 |
| F 4 | 2.277 | 3.389 | −6.794 | 0.215 | −0.105 | 5, 3, 3 |
| F 5 | 1.399 | 6.311 | −5.139 | 0.257 | −0.230 | 4, 4, 4 |
| F 6 | 2.601 | 10.705 | −5.271 | 0.104 | +0.024 | 5, 4, 4 |
| F 7 | 6.560 | 4.170 | −5.455 | 0.520 | +0.334 | 5, 5, 5 |
| F 8 | 3.602 | 8.160 | −4.542 | 0.125 | −0.046 | 5, 5, 5 |
| F 9 | 7.143 | 9.187 | −4.398 | 0.154 | −0.049 | 4, 4, 4 |
| F 10 | 3.784 | 4.888 | −4.384 | 0.157 | −0.026 | 5, 5, 5 |
| F 11 | 4.490 | 1.058 | −4.182 | 0.138 | −0.022 | 5, 5, 4 |
| F 12 | 0.245 | 0.654 | −2.888 | held |  | 4, 4, 4 |
| F 13 | 6.129 | 5.949 | −2.347 | held |  | 4, 4, 4 |
| F 14 | 0.687 | 3.286 | −1.845 | held |  | 4, 4, 4 |
| F 15 | 3.399 | 2.037 | −1.698 | held |  | 4, 4, 4 |
| F 16 | 4.166 | 4.848 | −0.692 | held |  | 4, 4, 4 |
| F 17 | 2.100 | 3.572 | 0.516 | held |  | 4, 4, 4 |
| F 18 | 6.726 | 5.550 | 0.860 | held |  | 4, 4, 5 |
| F 19 | 2.272 | 6.529 | 2.643 | held |  | 4, 4, 4 |
| F 20 | 3.892 | 3.728 | 2.781 | held |  | 4, 4, 4 |
| F 21 | 6.722 | 8.082 | 3.321 | 0.135 | +0.093 | 5, 5, 5 |
| F 22 | 3.944 | 8.724 | 3.447 | 0.091 | +0.041 | 5, 5, 5 |
| F 23 | 4.257 | 0.371 | 4.118 | 0.113 | +0.081 | 4, 4, 4 |
| F 24 | 1.719 | 1.928 | 4.073 | 0.089 | 0.000 | 4, 4, 4 |
| F 25 | 0.789 | 10.467 | 4.338 | 0.145 | +0.077 | 5, 5, 5 |
| F 26 | 6.502 | 4.025 | 4.806 | 0.014 | −0.009 | 4, 4, 4 |
| F 27 | 2.313 | 5.303 | 5.169 | 0.300 | −0.251 | 5, 5, 5 |
| F 28 | 3.067 | 10.414 | 5.600 | 0.273 | +0.084 | 4, 4, 4 |
| F 29 | 5.833 | 6.540 | 6.146 | 0.671 | +0.002 | 5, 5, 4 |
| F 30 | 1.915 | 3.481 | 7.211 | 0.394 | −0.029 | 3, 2, 3 |
| F 31 | 6.062 | 3.888 | 7.664 | 0.152 | −0.007 | 5, 3, 3 |
| F 32 | 1.488 | 6.739 | 7.404 | 1.351 | −0.897 | 4, 2, 3 |
| K 33 | 1.721 | 8.386 | −6.602 | 0.211 | −0.114 | 7, 5, 6 |
| K 34 | 5.086 | 10.187 | −5.636 | 0.111 | +0.054 | 6, 4, 4 |
| K 35 | 5.792 | 6.682 | −4.702 | 0.094 | −0.019 | 7, 7, 7 |
| K 36 | 5.323 | 3.501 | −2.915 | held |  | 7, 7, 7 |
| K 37 | 1.256 | 4.189 | 2.831 | held |  | 7, 7, 7 |
| K 38 | 1.883 | 7.920 | 4.904 | 0.096 | −0.033 | 8, 7, 7 |
| Rb 39 | 4.528 | 4.581 | −7.495 | 1.881 | +0.993 | 7, 6, 6 |
| Rb 40 | 1.923 | 2.409 | −4.387 | 0.229 | +0.208 | 8, 8, 8 |
| Rb 41 | 4.876 | 6.053 | 3.534 | 0.187 | −0.179 | 7, 7, 8 |
| Rb 42 | 5.515 | 9.246 | 5.691 | 0.088 | −0.022 | 9, 6, 6 |
| Rb 43 | 7.181 | 1.470 | 6.256 | 0.397 | −0.027 | 8, 6, 6 |
| Rb 44 | 3.846 | 5.357 | 7.728 | 0.716 | −0.082 | 7, 4, 5 |
| Au 45 | 3.954 | 9.609 | −1.408 | held |  | 8, 8, 8 |
| Au 46 | 1.919 | 7.861 | −1.241 | held |  | 8, 8, 8 |
| Au 47 | 6.434 | 9.333 | −0.315 | held |  | 10, 10, 10 |
| Au 48 | 5.939 | 0.959 | 0.340 | held |  | 7, 7, 7 |
| Au 49 | 1.843 | 10.276 | 0.828 | held |  | 10, 10, 10 |
| Au 50 | 3.419 | 0.191 | 0.957 | held |  | 9, 9, 9 |
| Au 51 | 3.938 | 8.411 | 1.148 | held |  | 8, 8, 8 |
| Hg 52 | 2.634 | 6.293 | −3.264 | 0.186 | −0.086 | 5, 5, 5 |
| Hg 53 | 5.002 | 0.021 | −2.364 | held |  | 6, 6, 6 |
| Hg 54 | 1.429 | 5.223 | −1.017 | held |  | 8, 8, 8 |
| Hg 55 | 1.466 | 1.462 | −0.704 | held |  | 7, 7, 7 |
| Hg 56 | 5.149 | 6.881 | −0.655 | held |  | 7, 7, 7 |
| Hg 57 | 0.938 | 7.610 | 1.322 | held |  | 10, 10, 10 |
| Hg 58 | 6.369 | 10.330 | 2.494 | held |  | 8, 8, 8 |
| Tl 59 | 0.943 | 5.057 | −7.012 | 0.255 | +0.056 | 6, 6, 6 |
| Tl 60 | 2.114 | 9.734 | −3.400 | 0.013 | −0.006 | 6, 6, 6 |
| Tl 61 | 4.339 | 3.078 | 0.677 | held |  | 5, 5, 5 |
| Tl 62 | 2.948 | 10.962 | 3.442 | 0.083 | +0.034 | 7, 7, 7 |
| Tl 63 | 3.847 | 2.784 | 5.080 | 0.137 | −0.073 | 3, 3, 3 |
| Tl 64 | 0.536 | 5.034 | 6.487 | 0.287 | −0.038 | 6, 6, 6 |

These are the cut slab's bonds that have an atom within 2 Å of the outermost ones, with the same pairs of atoms after relaxing.

| Bond | Count | Mean and range as cut (Å) | Relaxed (Å) |
| --- | --- | --- | --- |
| K–F | 3 | 2.709 (2.56 to 2.84) | 2.842 (2.50 to 3.50) |
| Rb–F | 19 | 2.898 (2.58 to 3.26) | 2.951 (2.62 to 4.84) |
| Tl–F | 12 | 2.187 (2.14 to 2.24) | 2.191 (2.09 to 2.30) |

The surface stress f is the face's pull on the crystal along it. VASP printed these stresses for the slab's lowest point and then for the crystal, where a negative one is tension. x and y are those of the coordinates above, in which the surface cell's edges are (6.913, 0.000) and (0.886, 11.171) Å.

```
  Direction    XX          YY          ZZ          XY          YZ          ZX
  in kB       0.36777    -1.70147    -0.94753     0.93386     0.14606    -0.18529

  Direction    XX          YY          ZZ          XY          YZ          ZX
  in kB      -2.07222    -1.83566    -2.74543     0.22669     0.19636    -0.21269
```

With the slab's cell of 2509.9 Å³, and the 1203.0 Å³ that its atoms fill in the crystal, f = −0.01 (σ_slab V_slab − σ_crystal V_crystal)/2A in N/m. So f_xx = −0.01 × (0.368 × 2509.9 − (−2.072) × 1203.0)/(2 × 77.23) = −0.22 N/m, and likewise f_yy = 0.13 and f_xy = −0.13. Its principal values are −0.27 and 0.18 N/m. A positive value means that the face would shrink, and each is the mean of the slab's two sides.

At point 1, one step from the lowest, the slab's stress was:

```
  Direction    XX          YY          ZZ          XY          YZ          ZX
  in kB       0.37049    -1.85435    -1.48930     1.07768     0.20324    -0.14496
```

That step changes a principal value by at most 0.04 N/m.

At the starting geometry the slab's stress and the crystal's on the finer mesh were:

```
  Direction    XX          YY          ZZ          XY          YZ          ZX
  in kB       0.39660    -1.88052    -1.31336     1.07086     0.16443    -0.13915

  Direction    XX          YY          ZZ          XY          YZ          ZX
  in kB      -2.25379    -2.12223    -2.76030     0.21989     0.14584    -0.22108
```

There f_xx, f_yy and f_xy are −0.22, 0.16 and −0.16 N/m on the usual mesh, and −0.24, 0.14 and −0.16 on the finer. The largest change of a principal value is 0.02 N/m.

The error bar of this face's principal stresses, in N/m, is 0.037 for the last step and 0.018 for the mesh, which combine as √(0.037² + 0.018²) = 0.041. It leaves out the thickness and the held atoms.

#### The (010) face

The slab has 64 atoms in 1 repeat of the crystal, and as cut is 10.5 Å thick between its outermost atoms, with 15.9 Å of vacuum. Its surface cell is 6.913 by 16.693 Å at 100.1°, with an area of 113.63 Å², and its k-mesh is 5×2×1. The cut breaks 11 Rb–F bonds, 4 Hg–F bonds and 7 K–F bonds in each surface cell. For speed the projectors are applied in real space, here and in the crystal's run. Its two sides differ, so a dipole correction is applied, and the energy is the mean of the two. The 24 atoms nearest the middle are held.

The crystal itself is calculated first, in a cell with the same surface vectors and a 5×2×3 mesh, so that errors of the mesh cancel. VASP printed:

```
  FREE ENERGIE OF THE ION-ELECTRON SYSTEM (eV)
  ---------------------------------------------------
  free  energy   TOTEN  =     -1362.60369692 eV

  energy  without entropy=    -1362.58208939  energy(sigma->0) =    -1362.59289316

 POSITION                                       TOTAL-FORCE (eV/Angst)
 -----------------------------------------------------------------------------------
      2.79806      3.86461      8.23122        -0.037652      0.009914     -0.010717
     -0.37238     14.81730      2.22852         0.001653     -0.012821     -0.029351
      0.23547      0.28553      5.01509         0.000070      0.000141      0.001212
      3.82783     -0.31780      7.54136         0.000916      0.000950     -0.001570
      1.18498     11.53113      6.16743        -0.001058      0.010258     -0.004948
      6.61553     -0.14140      1.10720        -0.001271     -0.001369      0.004068
      5.06777      2.57280      8.13521         0.005932     -0.015476     -0.005221
      2.65665     11.90567      3.48309        -0.004764      0.007431      0.003951
     -1.05210      7.38034      2.42672         0.000560      0.015737     -0.006656
      2.21484     13.73308      1.32165        -0.030221     -0.003624     -0.003252
      1.78246      8.61910      4.76574        -0.008696     -0.005335     -0.017469
      1.56393      5.35450      2.06720        -0.000892     -0.006065      0.002344
      5.84088      5.18287      6.99665         0.006366      0.038170     -0.012278
      0.25979      3.68135      9.47906         0.022870     -0.006907      0.002458
      0.26296      0.42369      8.06519        -0.004798     -0.002149     -0.007090
      6.17138     -2.16570      7.50132         0.004269      0.002733      0.000322
     -1.54490     12.16413      2.25270         0.012432      0.012290      0.000023
      1.68907      5.58054      6.37348         0.006029      0.011893      0.007228
     -1.27575     13.85808      5.72279         0.001969      0.007120     -0.004422
      2.28460     12.52652      9.79370        -0.005936     -0.008172      0.007362
      4.42243      4.34896      3.15767        -0.002025     -0.003742      0.000503
      1.54852      3.25621      4.13837         0.003592     -0.001853     -0.004662
     -1.42171     12.97735      8.89635         0.004062      0.004688      0.007507
      0.97920      2.71412      0.95828        -0.002064     -0.001686      0.001999
     -0.77783     10.31390      4.59574         0.002597     -0.009743     -0.026717
      4.85874     -1.63658      5.15080         0.004007      0.004441      0.000246
      4.06930      9.57687      3.00078         0.022172     -0.007533     -0.001411
      3.36107      1.50938      2.56635        -0.000508     -0.004851     -0.000599
      3.82693      3.35669      0.40116        -0.005642     -0.005998      0.005015
      3.60845      6.71736      0.34447         0.004820     -0.029762      0.020266
      4.88330      1.59338      5.52349        -0.003049     -0.007200     -0.003804
      4.24200      6.61747      5.12539        -0.008200      0.010803      0.021865
      2.23030      0.39770      0.55574        -0.003292      0.014387      0.000524
      0.76373     13.55942      7.58364         0.003065      0.002087     -0.003789
      3.22600      7.18585      2.84734        -0.003991      0.002221     -0.008783
      0.37940     12.85144      4.02796         0.002780     -0.005111      0.009318
      6.77910     -1.55156      9.90245         0.000077      0.006208     -0.000651
      3.77020      3.98816      5.74481         0.002430     -0.009740      0.000318
      2.88560      1.31823      9.45545         0.003321      0.003926      0.000606
      6.06417      1.88154      2.99791         0.000090      0.002667      0.002194
      3.97590     14.41178      3.35240        -0.002564     -0.003406      0.007407
      0.48639      2.83747      6.73059        -0.004116     -0.006179      0.004353
     -0.12221      5.75682      4.32673         0.001989      0.000455     -0.001323
      2.78116     -0.02845      4.70606         0.001545      0.001327      0.005627
     -1.00536      7.43416      7.38551         0.046139     -0.019763     -0.048860
      0.99563     10.57630      0.58071        -0.015270      0.032015     -0.000848
      3.81283      7.14218      9.25483         0.001949     -0.044419      0.009591
      1.49059      8.52653      8.72601         0.016257      0.005190     -0.013476
     -0.63873      6.67322     10.24249        -0.009561      0.001965     -0.010301
     -0.98939      9.47374      9.33622         0.023344     -0.018454     -0.022193
      3.88892      9.87331      7.62678        -0.027502      0.000986     -0.010462
      3.39836     10.50297      5.05526        -0.003099     -0.008592      0.006632
      4.44008     12.37768      6.79870         0.003117      0.000149     -0.002740
      1.42573      5.54629      8.77463        -0.003041     -0.031673      0.012296
      0.20549      9.63051      6.51104        -0.016813      0.016413      0.024983
      0.05882     13.43892      0.55442         0.024258     -0.016983      0.037802
      3.43548     11.40557      1.39061         0.018250     -0.023678      0.018163
      2.90789      7.52471      6.57116        -0.012392      0.032070      0.004778
      5.75684      5.46432      0.68091        -0.009612      0.009348     -0.009218
      2.61772      3.49877      2.22091        -0.002600      0.010271     -0.004356
      5.73182     -0.17893      6.57421        -0.002831      0.005444      0.005980
     -0.60478      9.58174      2.48110        -0.001471     -0.000439      0.023395
      4.09201     11.32961     10.08441         0.003550      0.002731     -0.019842
      4.92134      4.45379      9.15491        -0.021547      0.036294      0.036674
 -----------------------------------------------------------------------------------
    total drift:                               -0.005389      0.004903      0.001689
```

Its 64 atoms have −1362.5929 eV, or −21.29051 eV each, and its largest force is 0.070 eV/Å. Those leftover forces are taken off the slab's, and the work that they do is added back to its energy, so that only the face moves the atoms.

The slab's point 1:

```
       N       E                     dE             d eps       ncg     rms          rms(c)
DAV:   1    -0.135587132187E+04   -0.13559E+04   -0.31077E-05  4005   0.405E-02    0.709E-02
DAV:   2    -0.135587131330E+04    0.85684E-05   -0.17378E-05  3645   0.298E-02    0.551E-02
DAV:   3    -0.135587132654E+04   -0.13236E-04   -0.12766E-05  3465   0.231E-02    0.229E-02
DAV:   4    -0.135587135504E+04   -0.28504E-04   -0.15086E-05  3615   0.206E-02    0.851E-03
DAV:   5    -0.135587136474E+04   -0.96959E-05   -0.86532E-06  3690   0.193E-02
   1 F= -.13558714E+04 E0= -.13558608E+04  d E =-.211815E-01

  FREE ENERGIE OF THE ION-ELECTRON SYSTEM (eV)
  ---------------------------------------------------
  free  energy   TOTEN  =     -1355.87136474 eV

  energy  without entropy=    -1355.85018321  energy(sigma->0) =    -1355.86077398

 dipolmoment           0.000000      0.000000     -0.945614 electrons x Angstroem

 POSITION                                       TOTAL-FORCE (eV/Angst)
 -----------------------------------------------------------------------------------
      1.45283      9.10707      8.21856         0.057196      0.047335      0.033618
      0.42704      0.66456      8.47315         0.005293     -0.016656     -0.004374
      4.31284      6.69660      8.60355        -0.095934      0.019212      0.000100
      2.13836     14.78204      8.40270         0.007450     -0.093551     -0.000200
      4.67112      1.51798      8.70369        -0.010088      0.031736      0.013713
     -1.30083     14.05848      9.22183        -0.087217     -0.105168      0.085131
      0.33293     11.59442      9.04141         0.015396      0.111557     -0.023191
      1.72682      5.52558      9.60280         0.011619      0.029872      0.015382
      5.94019      5.14194     10.37238         0.027202      0.018521     -0.031062
      3.17198     14.32890     10.84486         0.039412     -0.135004     -0.003410
      0.97900     16.15182     10.77215        -0.033253     -0.057488      0.030177
      0.26296      0.42369     11.30913        -0.006953      0.081366      0.211486
      5.06777      2.57280     11.37915         0.021782      0.187077      0.006264
      2.79806      3.86461     11.47516         0.043753      0.069089      0.053716
     -1.42171     12.97735     12.14029        -0.166164     -0.253804     -0.086569
      0.25979      3.68135     12.72300         0.054185      0.066679      0.187647
      2.28460     12.52652     13.03764         0.066302     -0.143036      0.033165
      4.49416      3.15390     14.17538        -0.005415      0.075694      0.112783
      1.79797     16.22953     14.23206        -0.092393      0.056984      0.443095
     -1.04977     15.58697     14.78919        -0.000062      0.133047     -0.037366
      4.58656     12.73144     14.93811        -0.035794     -0.024739      0.093573
      3.10055     10.16962     15.15256        -0.003096      0.091477     -0.231654
      2.51815      1.91714     16.00511        -0.021874     -0.012639     -0.013264
      0.44596     11.25339     15.97160         0.010541     -0.047259     -0.058483
     -0.64943      8.58279     16.10131         0.073034     -0.022501      0.014561
     -0.51305      3.53774     16.34788        -0.068732      0.020549      0.052230
      1.24537     14.41756     16.49168        -0.005029     -0.011025      0.019830
      5.39652      6.04447     17.12729        -0.037600      0.008835      0.041225
      5.28077      0.78748     17.03916        -0.000267      0.001657      0.006167
      3.53899      8.55171     17.50271        -0.034250     -0.003839      0.025507
     -0.90693     16.19758     17.73595         0.042023     -0.016104      0.022669
      1.58436      5.21552     17.66643         0.015828     -0.013546      0.062574
      3.97990      4.02271      9.03408         0.016140     -0.035957      0.015615
      0.72434     13.61282     10.71892         0.025793      0.045316     -0.000686
      3.86443     14.88474     13.14639         0.004829      0.122220     -0.194870
      0.20133     13.27054     14.38664         0.070138      0.184135      0.017941
      3.79898      4.07239     16.50165         0.016605      0.000851     -0.017546
      1.17826      8.01376     17.88650         0.058325     -0.027957     -0.053736
     -0.16525     16.03927      7.92126         0.025783      0.042230     -0.031048
      0.52340      2.86368      9.97775         0.014923     -0.020722     -0.001345
      2.88560      1.31823     12.69939         0.038012     -0.169088     -0.201809
      3.89914     14.84146     16.61494         0.014448      0.042804     -0.014193
      4.92155     10.82706     17.01079        -0.017320      0.006815     -0.011471
      0.71411      2.06467     18.13180        -0.004136     -0.018362     -0.048824
     -1.00605      7.32895     10.48916         0.000264      0.097799      0.082115
      3.84314      9.76601     10.96576        -0.038718      0.002705     -0.020032
      1.49059      8.52653     11.96995        -0.392069      0.143402      0.039562
      3.81283      7.14218     12.49877         0.315144     -0.119314     -0.039644
     -0.98939      9.47374     12.58016         0.234320     -0.286924      0.021852
     -0.63873      6.67322     13.48643        -0.300624      0.218799     -0.026754
      1.88134      7.01284     14.41162         0.327206      0.050887      0.131014
      2.57782     10.91630      8.83996        -0.069815     -0.023464      0.063428
     -0.45041      9.70708      9.66684         0.087210     -0.043158      0.066109
      2.67998      7.56507      9.72328         0.068090     -0.067625     -0.013286
      4.32173     12.56002      9.93829         0.099875      0.142880      0.110739
      1.42573      5.54629     12.01857         0.084294     -0.063181     -0.310989
      0.94452      9.87546     14.38533         0.064498     -0.164240     -0.013212
      4.25387      7.69300     15.51489        -0.056839     -0.014882     -0.035871
      2.87252     16.30745      9.72908        -0.006113      0.100430     -0.074273
      4.92134      4.45379     12.39885        -0.162569     -0.049311      0.050816
      4.09201     11.32961     13.32835        -0.125432      0.202795     -0.203365
     -0.27089      1.90085     14.51181        -0.190732     -0.438948     -0.317595
      0.55190     16.40031     16.09587         0.003187      0.045503     -0.007736
      0.24039      5.53772     15.94228         0.008388     -0.000764     -0.035947
 -----------------------------------------------------------------------------------
    total drift:                                0.000981     -0.000164     -0.003801
```

The slab's point 2, which is its lowest:

```
       N       E                     dE             d eps       ncg     rms          rms(c)
DAV:   1    -0.132080211825E+04   -0.13208E+04   -0.13970E+03  7095   0.178E+02    0.856E+01
DAV:   2    -0.135436116023E+04   -0.33559E+02   -0.34386E+02  8055   0.580E+01    0.160E+01
DAV:   3    -0.135599608305E+04   -0.16349E+01   -0.18378E+01  9195   0.135E+01    0.144E+01
DAV:   4    -0.135603449579E+04   -0.38413E-01   -0.10242E+00  9300   0.371E+00    0.126E+01
DAV:   5    -0.135600341392E+04    0.31082E-01   -0.10356E-01  9420   0.105E+00    0.113E+01
DAV:   6    -0.135592837519E+04    0.75039E-01   -0.74479E-02  9180   0.143E+00    0.732E+00
DAV:   7    -0.135589886368E+04    0.29512E-01   -0.19757E-01  9075   0.207E+00    0.160E+00
DAV:   8    -0.135590622363E+04   -0.73599E-02   -0.78492E-02  8895   0.947E-01    0.151E+00
DAV:   9    -0.135590650087E+04   -0.27724E-03   -0.63568E-03  9615   0.264E-01    0.133E+00
DAV:  10    -0.135590641242E+04    0.88450E-04   -0.14477E-03  9030   0.186E-01    0.655E-01
DAV:  11    -0.135590660841E+04   -0.19599E-03   -0.89566E-04  9045   0.120E-01    0.278E-01
DAV:  12    -0.135590664409E+04   -0.35680E-04   -0.12420E-04  7830   0.493E-02    0.268E-01
DAV:  13    -0.135590675615E+04   -0.11206E-03   -0.51254E-05  4845   0.392E-02    0.205E-01
DAV:  14    -0.135590694902E+04   -0.19286E-03   -0.26663E-04  6900   0.654E-02    0.613E-02
DAV:  15    -0.135590696454E+04   -0.15527E-04   -0.64651E-05  5685   0.338E-02
   1 F= -.13559070E+04 E0= -.13558960E+04  d E =-.220138E-01

  FREE ENERGIE OF THE ION-ELECTRON SYSTEM (eV)
  ---------------------------------------------------
  free  energy   TOTEN  =     -1355.90696454 eV

  energy  without entropy=    -1355.88495077  energy(sigma->0) =    -1355.89595766

 dipolmoment           0.000000      0.000000     -0.940586 electrons x Angstroem

 POSITION                                       TOTAL-FORCE (eV/Angst)
 -----------------------------------------------------------------------------------
      1.51437      9.14233      8.27352        -0.024405     -0.009517     -0.000863
      0.43787      0.64412      8.46615         0.000356      0.000019      0.002999
      4.20247      6.63246      8.49616         0.009906      0.029936      0.018470
      2.13603     14.73281      8.42712         0.003376     -0.008907      0.001112
      4.68460      1.50959      8.71060        -0.005477     -0.000401      0.000500
     -1.29984     14.06334      9.27015         0.006432      0.007406      0.004251
      0.34019     11.63696      9.04481        -0.018291     -0.004871     -0.001815
      1.69188      5.53067      9.64830         0.007418      0.018184     -0.001767
      5.90126      5.16648     10.35639         0.001410      0.056491     -0.024372
      3.18623     14.31038     10.85660         0.002996     -0.001871      0.014589
      0.99759     16.14076     10.78542         0.001304     -0.007620      0.007968
      0.26296      0.42369     11.30913        -0.016212      0.072127      0.189383
      5.06777      2.57280     11.37915         0.021395      0.206974      0.016983
      2.79806      3.86461     11.47516         0.064074      0.048794      0.073585
     -1.42171     12.97735     12.14029        -0.053063     -0.190489     -0.012386
      0.25979      3.68135     12.72300         0.045720      0.069134      0.177421
      2.28460     12.52652     13.03764         0.061210     -0.136774      0.031729
      4.49416      3.15390     14.17538        -0.011999      0.073411      0.095449
      1.79797     16.22953     14.23206        -0.075719      0.059320      0.425862
     -1.04977     15.58697     14.78919         0.016470      0.132580     -0.035897
      4.58656     12.73144     14.93811        -0.029329      0.003045      0.094235
      3.10055     10.16962     15.15256        -0.003735      0.082595     -0.230756
      2.49496      1.90690     15.97174        -0.004600     -0.005901     -0.001480
      0.44797     11.25472     15.96247        -0.000370     -0.017854     -0.026174
     -0.61001      8.54357     16.09929         0.014945     -0.002772     -0.000237
     -0.55759      3.54035     16.36348        -0.012009      0.019467      0.006462
      1.25561     14.42112     16.49084         0.002126     -0.002771      0.000036
      5.36068      6.04420     17.12243         0.006801     -0.008939     -0.003300
      5.28373      0.79596     17.03548        -0.001868     -0.001547     -0.003690
      3.56650      8.55062     17.50107        -0.002103     -0.001516      0.007634
     -0.87179     16.19828     17.75350         0.013193      0.000935     -0.002958
      1.56277      5.19216     17.68406        -0.011710     -0.002115     -0.001251
      3.96605      4.00735      9.03359        -0.000330     -0.017041     -0.002824
      0.74879     13.63037     10.73893         0.010382      0.011807     -0.000481
      3.86443     14.88474     13.14639        -0.007509      0.154448     -0.160288
      0.20133     13.27054     14.38664         0.084302      0.195044      0.040349
      3.77792      4.06862     16.49069         0.000956     -0.003999     -0.003993
      1.23648      7.96200     17.87507         0.005589      0.000029      0.002679
     -0.14835     16.02589      7.91626         0.001354     -0.000241     -0.001647
      0.50788      2.86590      9.97036        -0.002876     -0.010509     -0.001144
      2.88560      1.31823     12.69939         0.038128     -0.164745     -0.207585
      3.91231     14.86471     16.61185         0.003002      0.009005      0.001989
      4.93495     10.81907     17.00158        -0.003969     -0.002509      0.010518
      0.71124      2.05895     18.10660        -0.001897      0.004613      0.004421
     -1.05393      7.35908     10.53267         0.044711     -0.066652     -0.031968
      3.86338      9.78428     10.94877        -0.025265      0.006132     -0.004193
      1.49059      8.52653     11.96995        -0.239460      0.146861     -0.034959
      3.81283      7.14218     12.49877         0.223724     -0.102820      0.050691
     -0.98939      9.47374     12.58016         0.249691     -0.258542      0.085550
     -0.63873      6.67322     13.48643        -0.272260      0.186658      0.002069
      1.88134      7.01284     14.41162         0.271106     -0.004382      0.136214
      2.57048     11.00113      8.90080         0.032385      0.007522      0.004496
     -0.37375      9.70468      9.69092         0.024832      0.035752      0.008084
      2.73731      7.54615      9.74043        -0.035370      0.020118     -0.007266
      4.38920     12.54217     10.04097        -0.005082      0.006699     -0.022859
      1.42573      5.54629     12.01857         0.056011     -0.040749     -0.284837
      0.94452      9.87546     14.38533         0.075872     -0.199374     -0.033494
      4.25729      7.69280     15.50530         0.013935     -0.017571      0.021334
      2.88431     16.28966      9.72047        -0.002411     -0.005905     -0.010904
      4.92134      4.45379     12.39885        -0.158281     -0.063306      0.022852
      4.09201     11.32961     13.32835        -0.170740      0.106010     -0.099926
     -0.27089      1.90085     14.51181        -0.205982     -0.397739     -0.291259
      0.55788     16.40362     16.09406        -0.007489      0.009737     -0.013976
      0.22049      5.53424     15.94666        -0.005304     -0.020904      0.000633
 -----------------------------------------------------------------------------------
    total drift:                                0.006485     -0.006436      0.007056
```

The whole job in r²SCAN+rVV10, with the crystal's run, took 104 minutes on a machine with 60 CPU cores. For each point the relaxation's driver returned the following. Its force is the largest on a free atom, after the crystal's are taken off.

| Point | Energy (eV) | Work added back (eV) | Largest force (eV/Å) | Surface energy (J/m²) | Expected further fall (J/m²) | Electronic cycles |
| --- | --- | --- | --- | --- | --- | --- |
| 1 | −1355.8608 | 0.0265 | 0.206 | 0.4765 | 0.0034 | 5 |
| 2 | −1355.8960 | 0.0197 | 0.051 | 0.4735 | 0.0002 | 15 |

At the lowest point, γ = (E_slab + W − N e_crystal)/2A = (−1355.8960 + (0.0197) − 64 × (−21.29051))/(2 × 113.63) = 0.02955 eV/Å², or 0.474 J/m². PET-MAD gave 0.487. The largest force on a held atom is 0.53 eV/Å. The relaxation ends here, since a further step is expected to gain under 0.004 J/m².

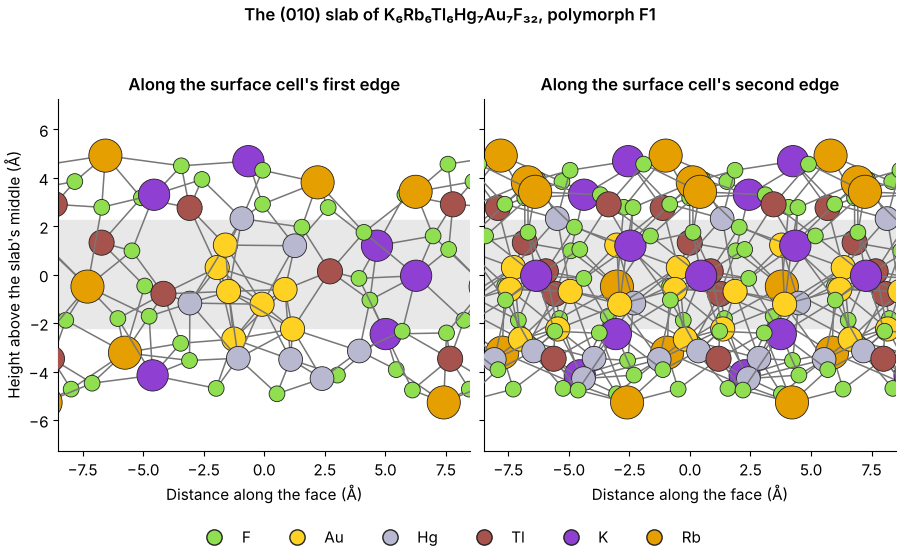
The (010) slab at its lowest point in DFT, seen edge on from two directions, with vacuum above and below. The grey band spans the atoms that were held where the crystal has them.

To test the thickness, the same cut is relaxed in PET-MAD with more repeats and a deeper skin of free atoms, in the cut's own symmetry. It returned:

| Atoms | Thickness (Å) | Energy (eV) | Crystal's energy per atom (eV) | γ (J/m²) |
| --- | --- | --- | --- | --- |
| 64 | 10.48 | −252.0025 | −4.045464 | 0.4869 |
| 128 | 21.06 | −511.5608 | −4.045464 | 0.4412 |
| 192 | 31.65 | −770.5870 | −4.045464 | 0.4330 |

Once relaxed it has Rb, K and F outermost on top and Rb and F below. The atom that moved most is F 32, by 2.26 Å. The atoms are numbered in the order of VASP's output. In the table x and y lie in the face and z is the height above the slab's middle, all in Å. The move is from the atom's place in the crystal, and a positive outward move is away from the middle. Neighbours are counted out to the bonds' cutoffs.

| Atom | x | y | z | Move | Outward | Neighbours in the crystal, as cut and relaxed |
| --- | --- | --- | --- | --- | --- | --- |
| F 1 | 1.514 | 9.142 | −4.915 | 0.644 | −0.264 | 4, 3, 3 |
| F 2 | 0.438 | 0.644 | −4.722 | 0.461 | −0.207 | 5, 3, 3 |
| F 3 | 4.202 | 6.632 | −4.692 | 0.134 | −0.127 | 4, 2, 3 |
| F 4 | 2.136 | 14.733 | −4.761 | 0.206 | −0.032 | 5, 3, 3 |
| F 5 | 4.685 | 1.510 | −4.478 | 0.223 | +0.057 | 5, 4, 4 |
| F 6 | −1.300 | 14.063 | −3.918 | 0.367 | −0.303 | 5, 3, 3 |
| F 7 | 0.340 | 11.637 | −4.144 | 0.927 | +0.367 | 4, 3, 3 |
| F 8 | 1.692 | 5.531 | −3.540 | 0.059 | −0.031 | 5, 4, 4 |
| F 9 | 5.901 | 5.166 | −2.832 | 0.132 | −0.116 | 5, 4, 4 |
| F 10 | 3.186 | 14.310 | −2.332 | 0.138 | −0.111 | 4, 4, 4 |
| F 11 | 0.998 | 16.141 | −2.403 | 0.087 | 0.000 | 4, 4, 4 |
| F 12 | 0.263 | 0.424 | −1.879 | held |  | 4, 4, 4 |
| F 13 | 5.068 | 2.573 | −1.809 | held |  | 4, 4, 4 |
| F 14 | 2.798 | 3.865 | −1.713 | held |  | 5, 5, 5 |
| F 15 | −1.422 | 12.977 | −1.048 | held |  | 5, 5, 5 |
| F 16 | 0.260 | 3.681 | −0.465 | held |  | 4, 4, 4 |
| F 17 | 2.285 | 12.527 | −0.151 | held |  | 4, 4, 4 |
| F 18 | 4.494 | 3.154 | 0.987 | held |  | 4, 4, 4 |
| F 19 | 1.798 | 16.230 | 1.044 | held |  | 3, 3, 3 |
| F 20 | −1.050 | 15.587 | 1.601 | held |  | 5, 5, 5 |
| F 21 | 4.587 | 12.731 | 1.750 | held |  | 5, 5, 5 |
| F 22 | 3.101 | 10.170 | 1.964 | held |  | 4, 4, 4 |
| F 23 | 2.495 | 1.907 | 2.783 | 0.145 | +0.074 | 4, 4, 4 |
| F 24 | 0.448 | 11.255 | 2.774 | 0.117 | −0.097 | 5, 4, 3 |
| F 25 | −0.610 | 8.544 | 2.911 | 0.077 | +0.016 | 4, 4, 4 |
| F 26 | −0.558 | 3.540 | 3.175 | 0.491 | +0.106 | 4, 4, 4 |
| F 27 | 1.256 | 14.421 | 3.303 | 0.127 | +0.094 | 4, 3, 3 |
| F 28 | 5.361 | 6.044 | 3.934 | 0.500 | +0.291 | 4, 3, 3 |
| F 29 | 5.284 | 0.796 | 3.847 | 0.054 | +0.047 | 5, 4, 3 |
| F 30 | 3.567 | 8.551 | 4.313 | 0.281 | +0.187 | 4, 3, 3 |
| F 31 | −0.872 | 16.198 | 4.565 | 0.452 | −0.216 | 5, 3, 3 |
| F 32 | 1.563 | 5.192 | 4.496 | 2.258 | −0.743 | 4, 2, 4 |
| K 33 | 3.966 | 4.007 | −4.155 | 0.202 | −0.045 | 8, 6, 6 |
| K 34 | 0.749 | 13.630 | −2.449 | 0.115 | +0.089 | 7, 7, 7 |
| K 35 | 3.864 | 14.885 | −0.042 | held |  | 7, 7, 7 |
| K 36 | 0.201 | 13.271 | 1.198 | held |  | 6, 6, 6 |
| K 37 | 3.778 | 4.069 | 3.302 | 0.588 | −0.188 | 7, 5, 5 |
| K 38 | 1.236 | 7.962 | 4.687 | 1.326 | +0.016 | 7, 4, 3 |
| Rb 39 | −0.148 | 16.026 | −5.272 | 0.384 | +0.034 | 7, 5, 5 |
| Rb 40 | 0.508 | 2.866 | −3.218 | 0.036 | +0.004 | 9, 8, 8 |
| Rb 41 | 2.886 | 1.318 | −0.489 | held |  | 8, 8, 8 |
| Rb 42 | 3.912 | 14.865 | 3.424 | 0.273 | −0.217 | 7, 5, 5 |
| Rb 43 | 4.935 | 10.819 | 3.813 | 0.198 | −0.182 | 8, 5, 5 |
| Rb 44 | 0.711 | 2.059 | 4.918 | 0.153 | −0.051 | 7, 4, 5 |
| Au 45 | −1.054 | 7.359 | −2.656 | 0.132 | +0.097 | 8, 8, 9 |
| Au 46 | 3.863 | 9.784 | −2.240 | 0.121 | −0.078 | 8, 8, 9 |
| Au 47 | 1.491 | 8.527 | −1.218 | held |  | 10, 10, 10 |
| Au 48 | 3.813 | 7.142 | −0.690 | held |  | 10, 10, 10 |
| Au 49 | −0.989 | 9.474 | −0.608 | held |  | 8, 8, 8 |
| Au 50 | −0.639 | 6.673 | 0.298 | held |  | 9, 9, 9 |
| Au 51 | 1.881 | 7.013 | 1.223 | held |  | 7, 7, 7 |
| Hg 52 | 2.570 | 11.001 | −4.288 | 1.138 | −0.602 | 8, 5, 5 |
| Hg 53 | −0.374 | 9.705 | −3.497 | 0.587 | +0.064 | 7, 6, 7 |
| Hg 54 | 2.737 | 7.546 | −3.448 | 0.187 | +0.075 | 10, 10, 8 |
| Hg 55 | 4.389 | 12.542 | −3.147 | 0.172 | +0.002 | 5, 5, 5 |
| Hg 56 | 1.426 | 5.546 | −1.170 | held |  | 8, 8, 8 |
| Hg 57 | 0.945 | 9.875 | 1.197 | held |  | 6, 6, 6 |
| Hg 58 | 4.257 | 7.693 | 2.317 | 0.327 | +0.284 | 7, 7, 7 |
| Tl 59 | 2.884 | 16.290 | −3.468 | 0.123 | +0.098 | 6, 6, 6 |
| Tl 60 | 4.921 | 4.454 | −0.789 | held |  | 7, 7, 7 |
| Tl 61 | 4.092 | 11.330 | 0.140 | held |  | 6, 6, 6 |
| Tl 62 | −0.271 | 1.901 | 1.323 | held |  | 3, 3, 3 |
| Tl 63 | 0.558 | 16.404 | 2.906 | 0.061 | +0.042 | 6, 6, 6 |
| Tl 64 | 0.220 | 5.534 | 2.758 | 0.609 | −0.365 | 5, 5, 5 |

These are the cut slab's bonds that have an atom within 2 Å of the outermost ones, with the same pairs of atoms after relaxing.

| Bond | Count | Mean and range as cut (Å) | Relaxed (Å) |
| --- | --- | --- | --- |
| Au–Hg | 8 | 2.837 (2.66 to 3.11) | 2.895 (2.58 to 3.23) |
| Hg–F | 11 | 2.380 (2.17 to 2.68) | 2.305 (2.10 to 2.56) |
| Hg–Hg | 4 | 3.220 (2.76 to 3.43) | 3.323 (2.64 to 3.79) |
| K–F | 19 | 2.720 (2.51 to 3.09) | 2.786 (2.43 to 3.89) |
| Rb–F | 22 | 2.880 (2.58 to 3.09) | 2.786 (2.61 to 3.30) |
| Tl–F | 13 | 2.238 (2.14 to 2.59) | 2.217 (2.14 to 2.49) |

No surface stress is taken from this slab, since a held atom is under more than 0.5 eV/Å or has lost a neighbour.

By Tersoff and Hamann's rule, an STM's current follows the density of the states between the Fermi level and the bias, at the tip. The tip is set to follow the density that those states have on average 2.5 Å above the outermost atom, or 8 times their largest near 5 Å if that is more. From VASP's partial densities the program returned:

| States | Window on the slab's zero (eV) | Levels in it | Density followed (e/Å³) | Lowest and highest tip (Å) | Corrugation (Å) |
| --- | --- | --- | --- | --- | --- |
| empty | −2.19 to −1.69 | 4 | 3.76e−06 | −1.84 and 2.27 | at least 4.11 |

The tip is kept between −2.0 and 5 Å. An image that rests on few levels depends on the k-mesh.

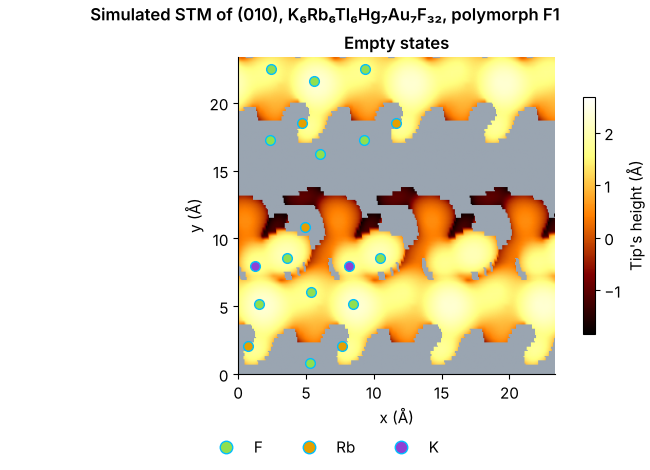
The (010) slab's upper side in a simulated constant-current STM, from its empty states within 0.5 eV of the Fermi level. Heights are from the outermost atom, and the atoms within 1.2 Å of that are marked in the left half. In the grey areas the tip came within 1.5 Å of an atom, or within 0.15 Å of its lowest allowed height, before it reached that current, and gaps of under about 1 Å between such areas are grey too.

### What the slabs give

| Face | DFT (J/m²) | PET-MAD (J/m²) | Ratio | 2γ in DFT (meV/Å²) |
| --- | --- | --- | --- | --- |
| (001) | 0.380 | 0.411 | 0.92 | 47.4 |
| (010) | 0.474 | 0.487 | 0.97 | 59.1 |

The errors of (001) in J/m² are 0.000 for further relaxation, 0.033 for the thickness and 0.000 for the mesh, which combine as √(0.000² + 0.033² + 0.000²) = 0.033. The errors of (010) in J/m² are 0.000 for further relaxation, 0.054 for the thickness and 0.000 for the mesh, which combine as √(0.000² + 0.054² + 0.000²) = 0.054. The mesh's was found on (001), and is taken for every face. The error bars cover further relaxation, the thickness and the mesh. They don't cover the functional's own error.

The least work that parts the crystal along (001) is that of making two faces, 2γ = 0.760 J/m². A real crack takes more.

### Result

Of the 2 faces calculated in r²SCAN+rVV10, the lowest is (001) at 0.38 ± 0.03 J/m², with Rb and F outermost on top and F below. Its cut breaks 9 Rb–F bonds and 5 K–F bonds in each surface cell. Making two such faces takes 2γ = 0.76 J/m², or 47 meV/Å². Next comes (010) at 0.47 ± 0.05 J/m². PET-MAD gives 0.41 and 0.49 for these. The error bars cover further relaxation, the thickness and the mesh. They don't cover the functional's own error. In PET-MAD the 12 faces run from 0.41 to 0.53 J/m².

By PET-MAD's energies the equilibrium crystal has the most area on (001) (22% of its area), (011) (13%) and (010) (12%), with a mean of 0.46 J/m².

### Limits

The faces are clean, in vacuum and at 0 K, and have the crystal's own composition. A rearrangement that one shake missed, a reconstruction in a larger cell, another termination or adsorbed molecules could lower them. The two sides of (001) differ, so its energy is their mean. The two sides of (010) differ, so its energy is their mean. In PET-MAD an atom moves over 2 Å on (011), (100), (012), (1 0 −1), (101), (021) and (112), which may be a reaction. DFT didn't check that, and the ranking depends on it. Spin–orbit coupling is left out, though it is strong in Tl, Hg and Au.

## Native point defects in polymorph F1 of K₆Rb₆Tl₆Hg₇Au₇F₃₂

### The set-up

The host is state F1-27, which belongs to polymorph F1. Its space group is P1, with 64 atoms in its smallest cell. Only one of the polymorph's orderings was used, and it stands for orderings with 94% of the weight at 300 K.

Each defect is put in a supercell of 128 atoms, whose edges are 12.69, 13.62 and 16.69 Å and whose angles are 69.1°, 101.2° and 116.7°. A defect lies 12.69 Å from its nearest image. The supercell's vectors are the rows (1, −1, 0), (1, 1, 0) and (0, 0, 1) in the small cell's. The cell is held at the perfect crystal's size and shape, as suits a dilute defect, and all the atoms move, with no symmetry imposed.

The energies are from VASP in r²SCAN+rVV10, with plane waves to 420 eV and lighter PAW datasets than the crystal's own relaxation had, as is usual for supercells. The supercell's k-mesh is 2×2×2, with a Gaussian smearing of 0.1 eV. The atoms are relaxed on it. A mesh with one more point along each axis then gives the energies that are used, and the difference measures their error. VASP's output for the small cell, with these settings, ended as follows.

```
       N       E                     dE             d eps       ncg     rms          rms(c)
DAV:   1    -0.134451007953E+04   -0.13445E+04   -0.90429E+00 11355   0.724E+00    0.633E+00
DAV:   2    -0.134409226836E+04    0.41781E+00   -0.11103E+00 12195   0.254E+00    0.357E+00
DAV:   3    -0.134409657645E+04   -0.43081E-02   -0.29761E-01 12030   0.117E+00    0.138E+00
DAV:   4    -0.134409692281E+04   -0.34636E-03   -0.44829E-02 12405   0.566E-01    0.651E-01
DAV:   5    -0.134409446948E+04    0.24533E-02   -0.86800E-03 12570   0.297E-01    0.230E-01
DAV:   6    -0.134409486217E+04   -0.39269E-03   -0.27258E-03 12495   0.132E-01    0.714E-02
DAV:   7    -0.134409498285E+04   -0.12068E-03   -0.23527E-04 12465   0.423E-02    0.401E-02
DAV:   8    -0.134409498369E+04   -0.84242E-06   -0.43410E-05  7770   0.333E-02
   1 F= -.13440950E+04 E0= -.13440839E+04  d E =-.222333E-01

  free  energy   TOTEN  =     -1344.09498369 eV
  energy  without entropy=    -1344.07275039  energy(sigma->0) =    -1344.08386704
```

The perfect supercell's runs took 340 min of wall time on 16 CPU cores. VASP's last iterations for it, and its energy in eV, were these.

```
       N       E                     dE             d eps       ncg     rms          rms(c)
...
DAV:   7    -0.268825720875E+04    0.14806E-01   -0.79017E-02 10264   0.723E-01    0.715E-01
DAV:   8    -0.268824899849E+04    0.82103E-02   -0.25643E-02 11080   0.465E-01    0.325E-01
DAV:   9    -0.268824800001E+04    0.99847E-03   -0.15156E-02 10160   0.253E-01    0.166E-01
DAV:  10    -0.268824751286E+04    0.48716E-03   -0.14037E-03  9080   0.947E-02    0.105E-01
DAV:  11    -0.268824663843E+04    0.87442E-03   -0.14655E-03  8856   0.177E-01    0.566E-02
DAV:  12    -0.268824662518E+04    0.13258E-04   -0.15996E-03  8576   0.689E-02
   1 F= -.26882466E+04 E0= -.26882173E+04  d E =-.587356E-01

  free  energy   TOTEN  =     -2688.24662518 eV
  energy  without entropy=    -2688.18788961  energy(sigma->0) =    -2688.21725739
```

With the second sampling of k, which measures the error of the first, it gave this.

```
   1 F= -.26882449E+04 E0= -.26882321E+04  d E =-.257238E-01
```

With these settings the largest force in the small cell was 0.124 eV/Å, so its atoms were relaxed again, which left 0.074 eV/Å on a 5×3×2 mesh. All the work on the small cell took 40 min of wall time on 60 CPU cores. The perfect supercell's energy is −2688.2173 eV, or −21.0017 eV per atom, against −1344.0839/64 = −21.0013 from the small cell on that mesh. On the denser mesh the supercell's is −2688.2321 eV, which is the one that the defects are compared with. The runs have no spin.

A defect's formation energy is

E_f = E_defect − E_perfect − Σ n_i μ_i,

where n_i atoms of element i are added from a reservoir at the chemical potential μ_i. With no gap to speak of in these runs, the electrons screen any charge, so only neutral cells are needed.

### The chemical potentials

The potentials must add up to the crystal's energy, and mustn't be so high that another phase would grow instead. From the competing phases that the structure search had relaxed in its learned potential, those that bound this region were picked, with the pure elements, and calculated with the supercells' settings. Each takes the form that that potential puts lowest at 0 K, or a nearly equal one, so molecular elements are solids or lone molecules with no thermal energy. A phase whose cell had already been relaxed in DFT, for the crystal's stability, keeps that cell, and only its atoms move. A large or difficult phase's cell was relaxed in the machine-learned potential that the table names, and only its atoms in DFT.

VASP's last line for each phase is this, with the cell that it's for.

```
F4              1 F= -.11426469E+02 E0= -.11426469E+02  d E =-.148604E-58
Hg3             1 F= -.14717352E+03 E0= -.14717214E+03  d E =-.275045E-02
Hg2F2           1 F= -.10915494E+03 E0= -.10915494E+03  d E =-.920811E-14
K1F1            1 F= -.14387787E+02 E0= -.14387787E+02  d E =-.769100E-11
F1Rb1           1 F= -.22216716E+02 E0= -.22216716E+02  d E =-.232839E-11
F4Tl4           1 F= -.23764073E+03 E0= -.23764073E+03  d E =-.231619E-32
Rb4Tl4F16       1 F= -.36866236E+03 E0= -.36866236E+03  d E =-.404578E-34
Au1             1 F= -.50384046E+02 E0= -.50383487E+02  d E =-.111702E-02
K1              1 F= -.57124357E+01 E0= -.57098159E+01  d E =-.523957E-02
Tl12F20         1 F= -.75481220E+03 E0= -.75481220E+03  d E =-.421280E-23
K4Hg2F8         1 F= -.17717927E+03 E0= -.17717927E+03  d E =-.160177E-38
K8Tl4F20        1 F= -.39690224E+03 E0= -.39690224E+03  d E =-.975730E-30
Rb12Tl4F24      1 F= -.54918691E+03 E0= -.54918691E+03  d E =-.451028E-29
Rb8Tl4F20       1 F= -.45956308E+03 E0= -.45956308E+03  d E =-.718645E-45
F12K2Rb4Tl2     1 F= -.25874417E+03 E0= -.25874417E+03  d E =-.218449E-16
Rb1             1 F= -.13639841E+02 E0= -.13637836E+02  d E =-.401038E-02
F12K6Tl2        1 F= -.22694828E+03 E0= -.22694828E+03  d E =-.300160E-21
Tl2             1 F= -.10563237E+03 E0= -.10563047E+03  d E =-.379779E-02
Hg10Au12        1 F= -.10954076E+04 E0= -.10953956E+04  d E =-.239770E-01
Au2Hg4          1 F= -.29696424E+03 E0= -.29695970E+03  d E =-.907716E-02
Au8Hg1          1 F= -.45201064E+03 E0= -.45200495E+03  d E =-.113942E-01
Au6Hg2          1 F= -.40016866E+03 E0= -.40016215E+03  d E =-.130015E-01
```

A phase's energy is its E0 over its atoms, and its formation energy is that less the pure elements' in the same proportions. For the crystal that is −21.0013 − (0.0938 × (−5.7098) + 0.0938 × (−13.6378) + 0.0938 × (−52.8152) + 0.1094 × (−49.0574) + 0.1094 × (−50.3835) + 0.5000 × (−2.8566)) = −1.931 eV per atom.

| Phase | Space group | Energy (eV/atom) | Formation energy (eV/atom) | In the learned potential | Source |
|---|---|---|---|---|---|
| F | C2/c | −2.8566 | 0.000 | 0.000 | DFT |
| Hg | P-1 | −49.0574 | 0.000 | 0.000 | DFT |
| HgF | I4/mmm | −27.2887 | −1.332 | −1.246 | DFT |
| KF | Fm-3m | −7.1939 | −2.911 | −2.916 | DFT |
| RbF | Fm-3m | −11.1084 | −2.861 | −2.859 | DFT |
| TlF | Pbcm | −29.7051 | −1.869 | −1.681 | DFT |
| RbTlF₄ | Pca2_1 | −15.3609 | −2.381 | −2.291 | DFT |
| Au | Fm-3m | −50.3835 | 0.000 | 0.000 | DFT |
| K | Fm-3m | −5.7098 | 0.000 | 0.000 | DFT |
| Tl₃F₅ | Pnma | −23.5879 | −1.997 | −1.825 | DFT |
| K₂HgF₄ | Pbam | −12.6557 | −2.384 | −2.347 | DFT |
| K₂TlF₅ | Pnma | −12.4032 | −2.588 | −2.505 | DFT |
| Rb₃TlF₆ | P2_1/c | −13.7297 | −2.643 | −2.583 | DFT, in PET-MAD's cell |
| Rb₂TlF₅ | Pnma | −14.3613 | −2.565 | −2.483 | DFT |
| KRb₂TlF₆ | P2_1/c | −12.9372 | −2.643 | −2.594 | DFT |
| Rb | I4/mmm | −13.6378 | 0.000 | 0.000 | DFT |
| K₃TlF₆ | P2_1/c | −11.3474 | −2.639 | −2.593 | DFT |
| Tl | P6_3/mmc | −52.8152 | 0.000 | 0.000 | DFT |
| Hg₅Au₆ | P6_3/mcm | −49.7907 | −0.010 | −0.030 | DFT |
| Hg₂Au | I4/mcm | −49.4933 | 0.006 | −0.023 | DFT |
| HgAu₈ | I4/mmm | −50.2228 | 0.013 | −0.011 | DFT |
| HgAu₃ | I4/mmm | −50.0203 | 0.032 | −0.021 | DFT |
| K₆Rb₆Tl₆Hg₇Au₇F₃₂ | P1 | −21.0013 | −1.931 |  | DFT |

With these settings the crystal lies 91 meV per atom above a mixture of HgF, TlF, Au, K₂TlF₅, Rb₃TlF₆ and Hg₅Au₆, so no chemical potentials make it stable. A choice has to be made, and the one made here is to raise every other phase by those 91 meV per atom. The crystal then just touches that mixture, and the potentials can move only as far as the mixture's own can. This describes a metastable crystal that is kept from splitting, and a potential can exceed its pure element's by that much.

Writing Δμ for a potential less the pure element's, the crystal requires 0.0938 Δμ(K) + 0.0938 Δμ(Rb) + 0.0938 Δμ(Tl) + 0.1094 Δμ(Hg) + 0.1094 Δμ(Au) + 0.5000 Δμ(F) = −1.931 eV. The region's corners are these, in eV.

| Δμ(K) | Δμ(Rb) | Δμ(Tl) | Δμ(Hg) | Δμ(Au) | Δμ(F) | Phases that it touches |
|---|---|---|---|---|---|---|
| −3.11 | −3.07 | −1.01 | 0.07 | 0.09 | −2.55 | HgF, TlF, Au, K₂TlF₅, Rb₃TlF₆, Hg₅Au₆ |

So the neighbouring phases leave the potentials no room, and there is only one condition, fixed by those rival phases.

### Choosing each defect's site

The small cell has 64 distinct sites, and the widest corners of the atoms' Voronoi cells give 8 distinct voids. Its vectors are (6.913, 0.001, −0.003), (0.884, 11.171, 0.014) and (2.920, 5.224, 15.583) Å.

| Site | Fractional coordinates | In the small cell | Nearest atom (Å) |
|---|---|---|---|
| K1 | 0.315 0.498 0.868 | 1 |  |
| K2 | 0.416 0.161 0.923 | 1 |  |
| K3 | 0.625 0.714 0.408 | 1 |  |
| K4 | 0.354 0.826 0.039 | 1 |  |
| K5 | 0.890 0.381 0.795 | 1 |  |
| K6 | 0.611 0.988 0.543 | 1 |  |
| Rb1 | 0.402 0.338 0.630 | 1 |  |
| Rb2 | 0.899 0.728 0.728 | 1 |  |
| Rb3 | 0.917 0.762 0.958 | 1 |  |
| Rb4 | 0.103 0.081 0.593 | 1 |  |
| Rb5 | 0.099 0.854 0.465 | 1 |  |
| Rb6 | 0.369 0.890 0.809 | 1 |  |
| Tl1 | 0.954 0.509 0.557 | 1 |  |
| Tl2 | 0.444 0.655 0.645 | 1 |  |
| Tl3 | 0.785 0.066 0.780 | 1 |  |
| Tl4 | 0.133 0.680 0.270 | 1 |  |
| Tl5 | 0.831 0.398 0.008 | 1 |  |
| Tl6 | 0.778 0.310 0.445 | 1 |  |
| Hg1 | 0.727 0.923 0.161 | 1 |  |
| Hg2 | 0.920 0.087 0.011 | 1 |  |
| Hg3 | 0.302 0.274 0.386 | 1 |  |
| Hg4 | 0.238 0.060 0.184 | 1 |  |
| Hg5 | 0.335 0.498 0.074 | 1 |  |
| Hg6 | 0.768 0.577 0.181 | 1 |  |
| Hg7 | 0.574 0.066 0.311 | 1 |  |
| Au1 | 0.003 0.143 0.300 | 1 |  |
| Au2 | 0.397 0.500 0.248 | 1 |  |
| Au3 | 0.686 0.319 0.279 | 1 |  |
| Au4 | 0.388 0.269 0.206 | 1 |  |
| Au5 | 0.027 0.413 0.288 | 1 |  |
| Au6 | 0.051 0.327 0.136 | 1 |  |
| Au7 | 0.773 0.166 0.147 | 1 |  |
| F1 | 0.459 0.223 0.500 | 1 |  |
| F2 | 0.302 0.656 0.956 | 1 |  |
| F3 | 0.008 0.919 0.783 | 1 |  |
| F4 | 0.503 0.158 0.768 | 1 |  |
| F5 | 0.429 0.028 0.076 | 1 |  |
| F6 | 0.933 0.550 0.889 | 1 |  |
| F7 | 0.754 0.214 0.580 | 1 |  |
| F8 | 0.661 0.774 0.108 | 1 |  |
| F9 | 0.012 0.674 0.405 | 1 |  |
| F10 | 0.652 0.570 0.041 | 1 |  |
| F11 | 0.446 0.895 0.281 | 1 |  |
| F12 | 0.340 0.640 0.535 | 1 |  |
| F13 | 0.937 0.106 0.445 | 1 |  |
| F14 | 0.083 0.341 0.485 | 1 |  |
| F15 | 0.005 0.207 0.713 | 1 |  |
| F16 | 0.795 0.154 0.882 | 1 |  |
| F17 | 0.064 0.658 0.117 | 1 |  |
| F18 | 0.349 0.047 0.433 | 1 |  |
| F19 | 0.135 0.986 0.943 | 1 |  |
| F20 | 0.601 0.370 0.941 | 1 |  |
| F21 | 0.724 0.743 0.574 | 1 |  |
| F22 | 0.277 0.836 0.621 | 1 |  |
| F23 | 0.080 0.285 0.932 | 1 |  |
| F24 | 0.192 0.536 0.719 | 1 |  |
| F25 | 0.120 0.879 0.182 | 1 |  |
| F26 | 0.627 0.932 0.898 | 1 |  |
| F27 | 0.808 0.729 0.259 | 1 |  |
| F28 | 0.500 0.688 0.759 | 1 |  |
| F29 | 0.622 0.483 0.691 | 1 |  |
| F30 | 0.677 0.478 0.488 | 1 |  |
| F31 | 0.712 0.967 0.693 | 1 |  |
| F32 | 0.749 0.929 0.396 | 1 |  |
| void 1 | 0.351 0.528 0.408 | 1 | 2.75 |
| void 2 | 0.652 0.713 0.881 | 1 | 2.55 |
| void 3 | 0.406 0.089 0.654 | 1 | 2.49 |
| void 4 | 0.320 0.253 0.042 | 1 | 2.49 |
| void 5 | 0.649 0.498 0.338 | 1 | 2.48 |
| void 6 | 0.234 0.307 0.784 | 1 | 2.45 |
| void 7 | 0.465 0.666 0.303 | 1 | 2.44 |
| void 8 | 0.395 0.445 0.430 | 1 | 2.42 |

Every vacancy, interstitial and antisite was first relaxed, shaken and neutral, in the potential PET-MAD, with the far atoms held, and the lowest site of each kind went on to DFT. Cations and anions were put on one another's sites only where their electronegativities are close. The table gives the energy that it returned for each, in eV, with a star where the relaxation hadn't ended. The perfect supercell's was −506.330.

| Defect | Sites | Chosen |
|---|---|---|
| K vacancy | K1 −500.833; K2 −500.636; K3 −500.514; K4 −500.644; K5 −500.769; K6 −500.860 | K6 |
| K interstitial | void 1 −510.431; void 2 −510.301; void 3 −509.719; void 4 −509.411; void 5 −510.371; void 6 −510.255*; void 7 −510.359*; void 8 −510.410 | void 1 |
| K-on-Rb antisite | Rb1 −506.417; Rb2 −506.452; Rb3 −506.504; Rb4 −506.455; Rb5 −506.453; Rb6 −506.566 | Rb6 |
| K-on-Tl antisite | Tl1 −506.956; Tl2 −504.338; Tl3 −504.481; Tl4 −505.938; Tl5 −505.476; Tl6 −506.062 | Tl1 |
| K-on-Hg antisite | Hg1 −509.416; Hg2 −509.104; Hg3 −509.008; Hg4 −508.626; Hg5 −508.833; Hg6 −508.683; Hg7 −508.786 | Hg1 |
| K-on-Au antisite | Au1 −506.618*; Au2 −506.020*; Au3 −504.743*; Au4 −505.480; Au5 −505.974*; Au6 −504.756; Au7 −505.342 | Au1 |
| Rb vacancy | Rb1 −500.585; Rb2 −500.880; Rb3 −500.771; Rb4 −501.099; Rb5 −500.992; Rb6 −500.733 | Rb4 |
| Rb interstitial | void 1 −510.068; void 2 −509.816; void 3 −509.291; void 4 −508.882; void 5 −510.002; void 6 −509.749*; void 7 −509.994; void 8 −510.039 | void 1 |
| Rb-on-K antisite | K1 −506.076; K2 −506.065; K3 −506.058; K4 −506.065; K5 −506.129; K6 −506.131 | K6 |
| Rb-on-Tl antisite | Tl1 −506.842; Tl2 −503.861; Tl3 −504.130; Tl4 −505.708; Tl5 −505.077; Tl6 −505.668 | Tl1 |
| Rb-on-Hg antisite | Hg1 −509.020; Hg2 −508.822; Hg3 −508.351; Hg4 −508.178; Hg5 −508.482; Hg6 −508.126; Hg7 −508.302* | Hg1 |
| Rb-on-Au antisite | Au1 −506.328; Au2 −506.150*; Au3 −504.164*; Au4 −505.050; Au5 −505.469*; Au6 −504.443*; Au7 −504.859 | Au1 |
| Tl vacancy | Tl1 −501.496; Tl2 −497.588*; Tl3 −498.551*; Tl4 −500.492; Tl5 −500.374; Tl6 −500.971* | Tl1 |
| Tl interstitial | void 1 −509.847; void 2 −509.320; void 3 −508.795; void 4 −508.973; void 5 −509.778; void 6 −509.310*; void 7 −509.765*; void 8 −509.820 | void 1 |
| Tl-on-K antisite | K1 −505.554; K2 −505.498; K3 −505.454; K4 −505.476; K5 −505.534; K6 −505.518 | K1 |
| Tl-on-Rb antisite | Rb1 −505.805; Rb2 −505.709; Rb3 −505.676; Rb4 −505.839; Rb5 −505.742; Rb6 −505.739 | Rb4 |
| Tl-on-Hg antisite | Hg1 −509.286; Hg2 −509.189; Hg3 −509.114; Hg4 −509.263; Hg5 −509.161; Hg6 −509.281; Hg7 −509.124 | Hg1 |
| Tl-on-Au antisite | Au1 −506.141; Au2 −505.031; Au3 −504.694; Au4 −505.497; Au5 −505.090; Au6 −505.022; Au7 −505.338 | Au1 |
| Hg vacancy | Hg1 −504.273; Hg2 −503.881; Hg3 −505.012; Hg4 −504.094; Hg5 −504.193; Hg6 −504.309; Hg7 −504.822 | Hg3 |
| Hg interstitial | void 1 −506.423; void 2 −505.726; void 3 −504.917; void 4 −506.400; void 5 −506.375; void 6 −505.457*; void 7 −506.332; void 8 −506.399 | void 1 |
| Hg-on-K antisite | K1 −501.948; K2 −502.028; K3 −502.119; K4 −502.010; K5 −501.561; K6 −501.765 | K3 |
| Hg-on-Rb antisite | Rb1 −501.736; Rb2 −501.591*; Rb3 −502.017; Rb4 −501.402; Rb5 −501.904; Rb6 −502.069 | Rb6 |
| Hg-on-Tl antisite | Tl1 −502.310; Tl2 −502.075; Tl3 −502.058; Tl4 −503.007; Tl5 −503.000; Tl6 −502.912 | Tl4 |
| Hg-on-Au antisite | Au1 −503.639; Au2 −503.033; Au3 −502.778; Au4 −503.048; Au5 −503.012; Au6 −503.043; Au7 −503.020 | Au1 |
| Au vacancy | Au1 −502.685; Au2 −502.531; Au3 −502.166; Au4 −502.235; Au5 −502.711; Au6 −502.356; Au7 −502.210 | Au5 |
| Au interstitial | void 1 −508.795; void 2 −507.994; void 3 −507.290; void 4 −509.165*; void 5 −508.836; void 6 −507.836*; void 7 −508.914; void 8 −508.826* | void 4 |
| Au-on-K antisite | K1 −503.699; K2 −503.572; K3 −503.651; K4 −503.544; K5 −503.490; K6 −503.636 | K1 |
| Au-on-Rb antisite | Rb1 −503.423; Rb2 −503.676; Rb3 −503.670; Rb4 −503.634; Rb5 −504.181; Rb6 −503.861 | Rb5 |
| Au-on-Tl antisite | Tl1 −504.250; Tl2 −503.812; Tl3 −503.762; Tl4 −504.925; Tl5 −504.767; Tl6 −504.946 | Tl6 |
| Au-on-Hg antisite | Hg1 −508.174; Hg2 −508.276; Hg3 −508.625; Hg4 −508.570; Hg5 −508.441; Hg6 −508.515; Hg7 −508.756 | Hg7 |
| F vacancy | F1 −501.965*; F2 −501.214; F3 −500.978; F4 −500.967; F5 −501.319; F6 −500.887; F7 −501.955; F8 −501.235; F9 −501.281; F10 −501.339; F11 −501.391*; F12 −500.750*; F13 −501.380; F14 −501.783*; F15 −501.864*; F16 −501.261; F17 −501.306; F18 −501.595*; F19 −501.011; F20 −500.744; F21 −500.570; F22 −501.157*; F23 −500.984; F24 −500.578; F25 −501.411; F26 −501.272; F27 −501.457; F28 −500.879; F29 −500.813; F30 −501.559*; F31 −501.245; F32 −501.580 | F1 |
| F interstitial | void 1 −510.345*; void 2 −509.187; void 3 −509.745; void 4 −510.179; void 5 −510.395; void 6 −509.655; void 7 −510.319; void 8 −510.372 | void 5 |

Together these 240 relaxations took 10 min of wall time on 60 CPU cores.

### The defects, one by one

Each energy's error bar adds these in quadrature, in this order: its change with the second sampling of k, and the energy that the optimiser still expected to gain, or that of the last three steps where a large force was left. The sum goes up to the next 0.01 eV, unless it's within 0.003 eV of the one below, and is never under 0.01 eV. In VASP's lines F is the free energy and E0 the energy without smearing, which is the one used, and the count of steps starts again whenever the program did.

#### The K vacancy, on site K6

##### Charge 0

VASP printed this energy after each step of the relaxation, in eV, and then these last iterations.

```
   1 F= -.26778971E+04 E0= -.26778699E+04  d E =-.545397E-01
   1 F= -.26779999E+04 E0= -.26779731E+04  d E =-.267800E+04
   2 F= -.26780360E+04 E0= -.26780092E+04  d E =-.267804E+04
   3 F= -.26780580E+04 E0= -.26780307E+04  d E =-.267806E+04
   4 F= -.26780745E+04 E0= -.26780466E+04  d E =-.267807E+04
   5 F= -.26780878E+04 E0= -.26780590E+04  d E =-.267809E+04
   6 F= -.26780985E+04 E0= -.26780690E+04  d E =-.267810E+04
   7 F= -.26781074E+04 E0= -.26780772E+04  d E =-.267811E+04
   8 F= -.26781157E+04 E0= -.26780848E+04  d E =-.267812E+04
   9 F= -.26781200E+04 E0= -.26780881E+04  d E =-.267812E+04
  10 F= -.26781252E+04 E0= -.26780932E+04  d E =-.267813E+04
  11 F= -.26781279E+04 E0= -.26780959E+04  d E =-.267813E+04
   1 F= -.26781295E+04 E0= -.26780971E+04  d E =-.646698E-01
   1 F= -.26780451E+04 E0= -.26780104E+04  d E =-.694639E-01
   1 F= -.26781314E+04 E0= -.26780979E+04  d E =-.670300E-01

       N       E                     dE             d eps       ncg     rms          rms(c)
...
DAV:   7    -0.267814599409E+04    0.25005E-01   -0.63893E-02 13095   0.842E-01    0.837E-01
DAV:   8    -0.267813457956E+04    0.11415E-01   -0.35649E-02 10470   0.527E-01    0.353E-01
DAV:   9    -0.267813256972E+04    0.20098E-02   -0.19625E-02 10200   0.310E-01    0.185E-01
DAV:  10    -0.267813220940E+04    0.36032E-03   -0.20909E-03 10365   0.102E-01    0.120E-01
DAV:  11    -0.267813159651E+04    0.61289E-03   -0.20609E-03  9600   0.136E-01    0.655E-02
DAV:  12    -0.267813144416E+04    0.15235E-03   -0.10895E-03  8700   0.930E-02
   1 F= -.26781314E+04 E0= -.26780979E+04  d E =-.670300E-01

  free  energy   TOTEN  =     -2678.13144416 eV
  energy  without entropy=    -2678.06441411  energy(sigma->0) =    -2678.09792914
```

It started from PET-MAD's structure, slightly shaken. In 15 steps F fell by 0.23 eV, E0 ended at −2678.0979 eV, and the largest force ended at 0.043 eV/Å. The relaxation and the second sampling of k took 245 min of wall time on 60 CPU cores.

Its atoms are F 1 to 64, K 65 to 75, Rb 76 to 87, Au 88 to 101, Hg 102 to 115 and Tl 116 to 127. These are the relaxed atoms nearest to the defect, and any others that moved far.

| Atom | From the defect (Å) | Offset x, y, z (Å) | Moved (Å) |
|---|---|---|---|
| F33 | 2.61 | −0.68 2.40 −0.78 | 0.33 |
| F50 | 2.69 | −2.06 0.10 −1.72 | 0.05 |
| F31 | 2.71 | 1.14 0.79 2.32 | 0.23 |
| F45 | 2.84 | 2.10 1.00 −1.63 | 0.20 |
| F21 | 2.86 | 0.54 −2.78 0.37 | 0.21 |
| F22 | 3.22 | −2.58 −1.53 1.18 | 0.41 |
| Rb85 | 3.24 | −2.91 1.17 0.81 | 0.39 |
| F32 | 3.39 | 0.83 −1.51 −2.92 | 0.67 |
| Rb86 | 3.47 | 2.81 −1.76 −1.03 | 0.33 |
| F39 | 3.67 | 1.53 3.28 0.63 | 0.59 |
| Hg115 | 3.74 | −0.94 −0.34 −3.60 | 0.04 |
| Tl127 | 3.74 | 1.30 3.17 −1.51 | 0.18 |
| Tl117 | 3.80 | −1.28 −3.23 1.54 | 0.11 |
| Rb79 | 3.86 | 3.52 1.35 0.81 | 0.13 |
| F46 | 4.94 | −3.28 3.64 −0.69 | 0.33 |
| Tl121 | 6.46 | −5.49 3.11 −1.40 | 0.32 |
| F1 | 6.69 | 6.18 2.41 −0.87 | 0.33 |
| Tl125 | 6.89 | 2.81 −4.68 −4.20 | 0.30 |

E_defect − E_perfect = −2678.0979 − (−2688.2173) = 10.119 eV.

With the second sampling of k the same atoms gave this.

```
   1 F= -.26781087E+04 E0= -.26780765E+04  d E =-.645083E-01
```

There the difference is −2678.0765 − (−2688.2321) = 10.156 eV, which is the one used, as that mesh is denser. The error bar is √(0.036² + 0.002²), which is rounded to 0.04 eV.

Against the pure elements, E_f = 10.156 + (−5.710) = 4.45 ± 0.04 eV. It becomes 4.45 + (−3.11) = 1.33 eV when fixed by the rival phases.

#### The K interstitial, from void 1

##### Charge 0

VASP printed this energy after each step of the relaxation, in eV, and then these last iterations.

```
   1 F= -.26970741E+04 E0= -.26970737E+04  d E =-.868466E-03
   1 F= -.26972125E+04 E0= -.26972121E+04  d E =-.269721E+04
   2 F= -.26972557E+04 E0= -.26972553E+04  d E =-.269726E+04
   3 F= -.26972785E+04 E0= -.26972780E+04  d E =-.269728E+04
   4 F= -.26972902E+04 E0= -.26972897E+04  d E =-.269729E+04
   5 F= -.26972998E+04 E0= -.26972994E+04  d E =-.269730E+04
   6 F= -.26973079E+04 E0= -.26973074E+04  d E =-.269731E+04
   7 F= -.26973132E+04 E0= -.26973127E+04  d E =-.269731E+04
   8 F= -.26973184E+04 E0= -.26973178E+04  d E =-.269732E+04
   9 F= -.26973232E+04 E0= -.26973227E+04  d E =-.269732E+04
  10 F= -.26973284E+04 E0= -.26973279E+04  d E =-.269733E+04
   1 F= -.26973302E+04 E0= -.26973297E+04  d E =-.106707E-02
   1 F= -.26971669E+04 E0= -.26971665E+04  d E =-.970278E-03
   1 F= -.26973305E+04 E0= -.26973300E+04  d E =-.103752E-02

       N       E                     dE             d eps       ncg     rms          rms(c)
...
DAV:   8    -0.269733817592E+04    0.14356E-01   -0.50912E-02 11055   0.608E-01    0.424E-01
DAV:   9    -0.269733399882E+04    0.41771E-02   -0.19796E-02 10530   0.304E-01    0.237E-01
DAV:  10    -0.269733176285E+04    0.22360E-02   -0.36350E-03 10635   0.181E-01    0.125E-01
DAV:  11    -0.269733032857E+04    0.14343E-02   -0.44717E-03 10935   0.246E-01    0.992E-02
DAV:  12    -0.269733043886E+04   -0.11029E-03   -0.40998E-03 10365   0.120E-01    0.671E-02
DAV:  13    -0.269733050988E+04   -0.71016E-04   -0.60693E-04  7740   0.462E-02
   1 F= -.26973305E+04 E0= -.26973300E+04  d E =-.103752E-02

  free  energy   TOTEN  =     -2697.33050988 eV
  energy  without entropy=    -2697.32947236  energy(sigma->0) =    -2697.32999112
```

It started from PET-MAD's structure, slightly shaken. In 14 steps F fell by 0.26 eV, E0 ended at −2697.3300 eV, and the largest force ended at 0.036 eV/Å. The relaxation and the second sampling of k took 270 min of wall time on 60 CPU cores.

Its atoms are F 1 to 64, K 65 to 77, Rb 78 to 89, Au 90 to 103, Hg 104 to 117 and Tl 118 to 129. These are the relaxed atoms nearest to the defect, and any others that moved far.

| Atom | From the defect (Å) | Offset x, y, z (Å) | Moved (Å) |
|---|---|---|---|
| K77 (the defect's) | 0.00 | 0.00 0.00 0.00 |  |
| F12 | 2.54 | 0.49 1.95 1.55 | 0.12 |
| F14 | 2.57 | −1.90 −1.63 0.56 | 0.27 |
| F9 | 2.60 | −2.08 1.45 −0.58 | 0.20 |
| F30 | 2.60 | 2.46 −0.08 0.82 | 0.07 |
| F1 | 2.77 | 0.62 −2.55 0.89 | 0.43 |
| Au91 | 3.29 | −0.22 −1.24 −3.04 | 0.19 |
| K67 | 3.33 | 2.32 2.37 −0.33 | 0.38 |
| Hg106 | 3.39 | −0.78 −3.18 −0.89 | 0.33 |
| Tl121 | 3.45 | −1.81 0.92 −2.79 | 0.25 |
| Tl124 | 3.47 | −2.63 0.17 2.26 | 0.62 |
| Rb78 | 3.47 | 0.90 −0.95 3.22 | 0.22 |
| Tl123 | 3.66 | 2.88 −2.26 0.16 | 0.04 |
| Rb82 | 4.08 | −1.28 3.84 0.43 | 0.08 |

These pairs are much closer than any of their kind in the perfect crystal: Au–K at 3.29 Å.

E_defect − E_perfect = −2697.3300 − (−2688.2173) = −9.113 eV.

With the second sampling of k the same atoms gave this.

```
   1 F= -.26972750E+04 E0= -.26972604E+04  d E =-.291862E-01
```

There the difference is −2697.2604 − (−2688.2321) = −9.028 eV, which is the one used, as that mesh is denser. The error bar is √(0.084² + 0.001²), which is rounded to 0.09 eV.

Against the pure elements, E_f = −9.028 − (−5.710) = −3.32 ± 0.09 eV. It becomes −3.32 − (−3.11) = −0.21 eV when fixed by the rival phases.

#### The K-on-Rb antisite, on site Rb6

##### Charge 0

VASP printed this energy after each step of the relaxation, in eV, and then these last iterations.

```
   1 F= -.26804213E+04 E0= -.26803909E+04  d E =-.607430E-01
   1 F= -.26804506E+04 E0= -.26804207E+04  d E =-.268045E+04
   2 F= -.26804582E+04 E0= -.26804287E+04  d E =-.268046E+04
   3 F= -.26804613E+04 E0= -.26804320E+04  d E =-.268046E+04
   4 F= -.26804643E+04 E0= -.26804351E+04  d E =-.268046E+04
   1 F= -.26804652E+04 E0= -.26804359E+04  d E =-.585477E-01
   1 F= -.26803959E+04 E0= -.26803671E+04  d E =-.576149E-01
   1 F= -.26804654E+04 E0= -.26804362E+04  d E =-.583898E-01
   1 F= -.26804654E+04 E0= -.26804363E+04  d E =-.581806E-01

       N       E                     dE             d eps       ncg     rms          rms(c)
...
DAV:   3    -0.268048460240E+04    0.81600E-01   -0.11561E-01 10605   0.953E-01    0.102E+00
DAV:   4    -0.268046655092E+04    0.18051E-01   -0.12533E-01 10605   0.780E-01    0.379E-01
DAV:   5    -0.268046674711E+04   -0.19620E-03   -0.26672E-02 10455   0.291E-01    0.233E-01
DAV:   6    -0.268046595450E+04    0.79261E-03   -0.42472E-03 10410   0.110E-01    0.129E-01
DAV:   7    -0.268046562487E+04    0.32963E-03   -0.32455E-04  6690   0.771E-02    0.870E-02
DAV:   8    -0.268046537707E+04    0.24780E-03   -0.78982E-04  7935   0.113E-01
   1 F= -.26804654E+04 E0= -.26804363E+04  d E =-.581806E-01

  free  energy   TOTEN  =     -2680.46537707 eV
  energy  without entropy=    -2680.40719649  energy(sigma->0) =    -2680.43628678
```

It started from PET-MAD's structure, slightly shaken. In 9 steps F fell by 0.04 eV, E0 ended at −2680.4363 eV, and the largest force ended at 0.047 eV/Å. The relaxation and the second sampling of k took 165 min of wall time on 60 CPU cores.

Its atoms are F 1 to 64, K 65 to 77, Rb 78 to 88, Au 89 to 102, Hg 103 to 116 and Tl 117 to 128. These are the relaxed atoms nearest to the defect, and any others that moved far.

| Atom | From the defect (Å) | Offset x, y, z (Å) | Moved (Å) |
|---|---|---|---|
| K70 (the defect's) | 0.00 | 0.00 0.00 0.00 | 0.08 |
| F3 | 2.51 | −2.45 0.20 −0.51 | 0.11 |
| F26 | 2.55 | 2.02 0.90 1.26 | 0.09 |
| F28 | 2.61 | 0.45 −2.42 −0.88 | 0.18 |
| F31 | 2.68 | 1.95 0.21 −1.83 | 0.16 |
| F2 | 2.87 | −0.22 −1.85 2.19 | 0.02 |
| F19 | 2.89 | −1.16 1.75 1.99 | 0.03 |
| F36 | 2.97 | 0.95 2.73 −0.71 | 0.08 |
| Tl125 | 3.45 | 2.87 1.81 −0.60 | 0.08 |
| K68 | 3.57 | 0.53 0.47 3.50 | 0.01 |
| Rb85 | 3.62 | −2.78 −0.67 2.23 | 0.03 |
| F22 | 3.74 | −1.29 −1.63 −3.11 | 0.11 |
| K73 | 4.10 | 0.88 3.62 1.71 | 0.01 |
| Rb79 | 4.15 | 3.21 −2.26 −1.35 | 0.09 |

E_defect − E_perfect = −2680.4363 − (−2688.2173) = 7.781 eV.

With the second sampling of k the same atoms gave this.

```
   1 F= -.26804638E+04 E0= -.26804513E+04  d E =-.250804E-01
```

There the difference is −2680.4513 − (−2688.2321) = 7.781 eV, which is the one used, as that mesh is denser. The error bar is √(0.000² + 0.002²), which is rounded to 0.01 eV.

Against the pure elements, E_f = 7.781 − (−5.710) + (−13.638) = −0.15 ± 0.01 eV. It becomes −0.15 − (−3.11) + (−3.07) = −0.11 eV when fixed by the rival phases.

#### The K-on-Tl antisite, on site Tl1

##### Charge 0

VASP printed this energy after each step of the relaxation, in eV, and then these last iterations.

```
   1 F= -.26431870E+04 E0= -.26431569E+04  d E =-.603266E-01
   1 F= -.26432314E+04 E0= -.26432021E+04  d E =-.264323E+04
   2 F= -.26432460E+04 E0= -.26432175E+04  d E =-.264325E+04
   3 F= -.26432516E+04 E0= -.26432239E+04  d E =-.264325E+04
   4 F= -.26432555E+04 E0= -.26432281E+04  d E =-.264326E+04
   5 F= -.26432580E+04 E0= -.26432312E+04  d E =-.264326E+04
   6 F= -.26432592E+04 E0= -.26432336E+04  d E =-.264326E+04
   7 F= -.26432620E+04 E0= -.26432371E+04  d E =-.264326E+04
   1 F= -.26432625E+04 E0= -.26432375E+04  d E =-.499016E-01

       N       E                     dE             d eps       ncg     rms          rms(c)
...
DAV:   3    -0.264327419794E+04    0.44219E-01   -0.15309E-01 10440   0.939E-01    0.131E+00
DAV:   4    -0.264326378882E+04    0.10409E-01   -0.96827E-02 10215   0.718E-01    0.501E-01
DAV:   5    -0.264326363051E+04    0.15831E-03   -0.20186E-02 10125   0.270E-01    0.282E-01
DAV:   6    -0.264326291853E+04    0.71197E-03   -0.60222E-03 10095   0.141E-01    0.131E-01
DAV:   7    -0.264326256545E+04    0.35308E-03   -0.45177E-04  7080   0.815E-02    0.857E-02
DAV:   8    -0.264326245568E+04    0.10977E-03   -0.12495E-03  8490   0.109E-01
   1 F= -.26432625E+04 E0= -.26432375E+04  d E =-.499016E-01

  free  energy   TOTEN  =     -2643.26245568 eV
  energy  without entropy=    -2643.21255405  energy(sigma->0) =    -2643.23750486
```

It started from PET-MAD's structure, slightly shaken. In 9 steps F fell by 0.08 eV, E0 ended at −2643.2375 eV, and the largest force ended at 0.046 eV/Å. The relaxation and the second sampling of k took 96 min of wall time on 60 CPU cores.

Its atoms are F 1 to 64, K 65 to 77, Rb 78 to 89, Au 90 to 103, Hg 104 to 117 and Tl 118 to 128. These are the relaxed atoms nearest to the defect, and any others that moved far.

| Atom | From the defect (Å) | Offset x, y, z (Å) | Moved (Å) |
|---|---|---|---|
| K66 (the defect's) | 0.00 | 0.00 0.00 0.00 | 0.11 |
| F46 | 2.63 | 0.55 −2.34 −1.07 | 0.08 |
| F30 | 2.65 | −2.24 −0.85 −1.13 | 0.07 |
| F41 | 2.66 | 0.12 0.97 −2.47 | 0.12 |
| F29 | 2.73 | −1.85 0.28 1.99 | 0.16 |
| F44 | 2.80 | 2.54 1.15 −0.34 | 0.14 |
| F21 | 2.86 | −1.28 2.54 0.24 | 0.10 |
| F56 | 3.27 | 1.99 0.97 2.40 | 0.15 |
| F47 | 3.55 | 0.49 −2.60 2.37 | 0.06 |
| Rb84 | 3.62 | 3.02 −1.66 1.10 | 0.06 |
| F7 | 3.67 | −1.58 −3.30 0.39 | 0.05 |
| K68 | 3.73 | −2.53 1.40 −2.35 | 0.04 |
| Tl122 | 3.75 | −1.67 −2.88 −1.72 | 0.09 |
| K70 | 3.75 | 0.06 −0.26 3.74 | 0.07 |

E_defect − E_perfect = −2643.2375 − (−2688.2173) = 44.980 eV.

With the second sampling of k the same atoms gave this.

```
   1 F= -.26432544E+04 E0= -.26432428E+04  d E =-.232189E-01
```

There the difference is −2643.2428 − (−2688.2321) = 44.989 eV, which is the one used, as that mesh is denser. The error bar is √(0.010² + 0.001²), which is rounded to 0.01 eV.

Against the pure elements, E_f = 44.989 − (−5.710) + (−52.815) = −2.12 ± 0.01 eV. It becomes −2.12 − (−3.11) + (−1.01) = −0.01 eV when fixed by the rival phases.

#### The K-on-Hg antisite, on site Hg1

##### Charge 0

VASP printed this energy after each step of the relaxation, in eV, and then these last iterations.

```
   1 F= -.26467848E+04 E0= -.26467529E+04  d E =-.638375E-01
   1 F= -.26469413E+04 E0= -.26469130E+04  d E =-.264694E+04
   2 F= -.26470150E+04 E0= -.26469897E+04  d E =-.264701E+04
   3 F= -.26470604E+04 E0= -.26470390E+04  d E =-.264706E+04
   4 F= -.26470976E+04 E0= -.26470811E+04  d E =-.264710E+04
   5 F= -.26471292E+04 E0= -.26471162E+04  d E =-.264713E+04
   6 F= -.26471574E+04 E0= -.26471476E+04  d E =-.264716E+04
   7 F= -.26471884E+04 E0= -.26471801E+04  d E =-.264719E+04
   8 F= -.26472196E+04 E0= -.26472105E+04  d E =-.264722E+04
   9 F= -.26472417E+04 E0= -.26472329E+04  d E =-.264724E+04
  10 F= -.26472285E+04 E0= -.26472164E+04  d E =-.264723E+04
  11 F= -.26472861E+04 E0= -.26472757E+04  d E =-.264729E+04
  12 F= -.26472970E+04 E0= -.26472878E+04  d E =-.264730E+04
  13 F= -.26473063E+04 E0= -.26472970E+04  d E =-.264731E+04
  14 F= -.26473089E+04 E0= -.26472994E+04  d E =-.264731E+04
  15 F= -.26473186E+04 E0= -.26473094E+04  d E =-.264732E+04
  16 F= -.26473200E+04 E0= -.26473108E+04  d E =-.264732E+04
  17 F= -.26473242E+04 E0= -.26473152E+04  d E =-.264732E+04
  18 F= -.26473261E+04 E0= -.26473173E+04  d E =-.264733E+04
   1 F= -.26473271E+04 E0= -.26473184E+04  d E =-.175045E-01
   1 F= -.26472531E+04 E0= -.26472451E+04  d E =-.159891E-01
   1 F= -.26473292E+04 E0= -.26473207E+04  d E =-.170336E-01

       N       E                     dE             d eps       ncg     rms          rms(c)
...
DAV:   7    -0.264733935066E+04    0.95837E-02   -0.68518E-02 10230   0.683E-01    0.815E-01
DAV:   8    -0.264733118326E+04    0.81674E-02   -0.20882E-02 12135   0.422E-01    0.330E-01
DAV:   9    -0.264733009455E+04    0.10887E-02   -0.15594E-02 10050   0.256E-01    0.173E-01
DAV:  10    -0.264732964680E+04    0.44775E-03   -0.11136E-03  9270   0.934E-02    0.101E-01
DAV:  11    -0.264732925311E+04    0.39369E-03   -0.14273E-03  9060   0.124E-01    0.488E-02
DAV:  12    -0.264732923368E+04    0.19430E-04   -0.61685E-04  6870   0.528E-02
   1 F= -.26473292E+04 E0= -.26473207E+04  d E =-.170336E-01

  free  energy   TOTEN  =     -2647.32923368 eV
  energy  without entropy=    -2647.31220006  energy(sigma->0) =    -2647.32071687
```

It started from PET-MAD's structure, slightly shaken. In 22 steps F fell by 0.54 eV, E0 ended at −2647.3207 eV, and the largest force ended at 0.050 eV/Å. The relaxation and the second sampling of k took 308 min of wall time on 60 CPU cores.

Its atoms are F 1 to 64, K 65 to 77, Rb 78 to 89, Au 90 to 103, Hg 104 to 116 and Tl 117 to 128. These are the relaxed atoms nearest to the defect, and any others that moved far.

| Atom | From the defect (Å) | Offset x, y, z (Å) | Moved (Å) |
|---|---|---|---|
| K71 (the defect's) | 0.00 | 0.00 0.00 0.00 | 0.65 |
| F8 | 2.44 | −0.63 −1.79 −1.53 | 0.27 |
| F27 | 2.54 | 0.78 −2.01 1.35 | 0.81 |
| F57 | 2.58 | 2.57 −0.15 −0.20 | 0.20 |
| F11 | 2.64 | −1.88 0.78 1.68 | 0.38 |
| F37 | 2.68 | −1.58 1.52 −1.55 | 0.83 |
| F32 | 2.83 | 1.12 1.33 2.24 | 0.90 |
| Hg116 | 3.27 | −0.49 2.74 1.72 | 0.07 |
| Au103 | 3.30 | −0.01 3.12 −1.09 | 0.54 |
| K67 | 3.44 | −0.11 −0.68 3.37 | 0.14 |
| Hg111 | 3.55 | 1.27 1.65 −2.87 | 0.38 |
| Hg108 | 3.62 | −0.02 −3.60 −0.37 | 0.22 |
| Tl126 | 3.77 | 3.03 −1.82 1.30 | 0.23 |
| Hg113 | 3.81 | −3.29 1.93 −0.04 | 0.21 |
| F25 | 3.95 | −3.91 −0.16 −0.49 | 0.41 |
| K68 | 4.20 | −2.93 −1.69 −2.49 | 0.34 |
| Au95 | 5.02 | 2.32 4.35 −0.94 | 0.42 |
| K73 | 5.03 | −2.51 1.73 −3.99 | 0.34 |
| F10 | 5.31 | −1.48 −4.40 −2.58 | 0.37 |
| Tl127 | 5.97 | 0.97 4.98 −3.15 | 0.39 |
| F23 | 5.98 | 2.27 3.41 −4.35 | 0.36 |
| K70 | 6.50 | 0.31 3.21 5.64 | 0.31 |
| Hg107 | 6.58 | −3.66 −5.08 −2.02 | 0.38 |
| K65 | 8.46 | 3.89 5.24 −5.38 | 0.32 |

These pairs are much closer than any of their kind in the perfect crystal: K–Au at 3.30 Å.

E_defect − E_perfect = −2647.3207 − (−2688.2173) = 40.897 eV.

With the second sampling of k the same atoms gave this.

```
   1 F= -.26472986E+04 E0= -.26472805E+04  d E =-.360643E-01
```

There the difference is −2647.2805 − (−2688.2321) = 40.952 eV, which is the one used, as that mesh is denser. The error bar is √(0.055² + 0.001²), which is rounded to 0.06 eV.

Against the pure elements, E_f = 40.952 − (−5.710) + (−49.057) = −2.40 ± 0.06 eV. It becomes −2.40 − (−3.11) + (0.07) = 0.78 eV when fixed by the rival phases.

#### The K-on-Au antisite, on site Au1

##### Charge 0

VASP printed this energy after each step of the relaxation, in eV, and then these last iterations.

```
   1 F= -.26463222E+04 E0= -.26463056E+04  d E =-.331721E-01
   1 F= -.26465106E+04 E0= -.26464994E+04  d E =-.264651E+04
   2 F= -.26466058E+04 E0= -.26465994E+04  d E =-.264661E+04
   3 F= -.26466649E+04 E0= -.26466616E+04  d E =-.264666E+04
   4 F= -.26467089E+04 E0= -.26467078E+04  d E =-.264671E+04
   5 F= -.26467451E+04 E0= -.26467442E+04  d E =-.264675E+04
   6 F= -.26467748E+04 E0= -.26467741E+04  d E =-.264677E+04
   7 F= -.26467947E+04 E0= -.26467939E+04  d E =-.264679E+04
   8 F= -.26468091E+04 E0= -.26468082E+04  d E =-.264681E+04
   9 F= -.26468199E+04 E0= -.26468190E+04  d E =-.264682E+04
  10 F= -.26468265E+04 E0= -.26468256E+04  d E =-.264683E+04
  11 F= -.26468275E+04 E0= -.26468266E+04  d E =-.264683E+04
  12 F= -.26468324E+04 E0= -.26468316E+04  d E =-.264683E+04
  13 F= -.26468386E+04 E0= -.26468379E+04  d E =-.264684E+04
  14 F= -.26468440E+04 E0= -.26468432E+04  d E =-.264684E+04
  15 F= -.26468473E+04 E0= -.26468466E+04  d E =-.264685E+04
  16 F= -.26468567E+04 E0= -.26468562E+04  d E =-.264686E+04
  17 F= -.26468784E+04 E0= -.26468780E+04  d E =-.264688E+04
  18 F= -.26468661E+04 E0= -.26468658E+04  d E =-.264687E+04
  19 F= -.26469028E+04 E0= -.26469024E+04  d E =-.264690E+04
  20 F= -.26469155E+04 E0= -.26469151E+04  d E =-.264692E+04
  21 F= -.26469350E+04 E0= -.26469345E+04  d E =-.264694E+04
  22 F= -.26469442E+04 E0= -.26469436E+04  d E =-.264694E+04
  23 F= -.26469488E+04 E0= -.26469482E+04  d E =-.264695E+04
  24 F= -.26469517E+04 E0= -.26469512E+04  d E =-.264695E+04
  25 F= -.26469541E+04 E0= -.26469536E+04  d E =-.264695E+04
  26 F= -.26469562E+04 E0= -.26469557E+04  d E =-.264696E+04
   1 F= -.26469566E+04 E0= -.26469561E+04  d E =-.103548E-02

       N       E                     dE             d eps       ncg     rms          rms(c)
...
DAV:   3    -0.264696441233E+04    0.81130E-01   -0.18942E-01 10200   0.112E+00    0.117E+00
DAV:   4    -0.264695875590E+04    0.56564E-02   -0.13404E-01 10230   0.709E-01    0.521E-01
DAV:   5    -0.264695734876E+04    0.14071E-02   -0.24548E-02 10275   0.332E-01    0.229E-01
DAV:   6    -0.264695699769E+04    0.35107E-03   -0.45074E-03 10005   0.113E-01    0.143E-01
DAV:   7    -0.264695665907E+04    0.33862E-03   -0.10760E-03  8460   0.109E-01    0.791E-02
DAV:   8    -0.264695658164E+04    0.77430E-04   -0.47201E-04  6375   0.650E-02
   1 F= -.26469566E+04 E0= -.26469561E+04  d E =-.103548E-02

  free  energy   TOTEN  =     -2646.95658164 eV
  energy  without entropy=    -2646.95554616  energy(sigma->0) =    -2646.95606390
```

It started from PET-MAD's structure, slightly shaken. In 28 steps F fell by 0.63 eV, E0 ended at −2646.9561 eV, and the largest force ended at 0.046 eV/Å. The relaxation and the second sampling of k took 156 min of wall time on 60 CPU cores.

Its atoms are F 1 to 64, K 65 to 77, Rb 78 to 89, Au 90 to 102, Hg 103 to 116 and Tl 117 to 128. These are the relaxed atoms nearest to the defect, and any others that moved far.

| Atom | From the defect (Å) | Offset x, y, z (Å) | Moved (Å) |
|---|---|---|---|
| K71 (the defect's) | 0.00 | 0.00 0.00 0.00 | 1.43 |
| F32 | 2.57 | −2.24 −0.48 1.16 | 0.23 |
| F41 | 2.66 | −0.06 −2.55 0.75 | 1.11 |
| F57 | 2.71 | −0.13 −1.55 −2.22 | 0.72 |
| F45 | 2.72 | −0.41 1.54 2.21 | 0.39 |
| F18 | 2.75 | 2.17 0.63 1.56 | 0.31 |
| F43 | 3.00 | 2.40 −1.57 −0.86 | 0.27 |
| Rb88 | 3.19 | 0.45 −1.20 2.92 | 0.80 |
| Hg106 | 3.36 | 1.29 0.17 −3.09 | 1.11 |
| Hg116 | 3.57 | −3.51 0.58 −0.28 | 0.11 |
| Hg109 | 3.58 | 3.53 0.52 −0.33 | 0.15 |
| Tl126 | 3.72 | 0.45 −3.50 −1.19 | 0.75 |
| Au92 | 3.76 | 2.21 2.39 −1.90 | 0.23 |
| Au94 | 3.84 | −0.40 2.42 −2.95 | 0.10 |
| Au93 | 4.02 | 0.03 3.98 −0.59 | 0.31 |
| F27 | 4.11 | −1.98 −3.42 −1.16 | 0.35 |
| K67 | 4.28 | −2.86 −2.94 1.23 | 0.31 |
| Tl128 | 4.31 | −1.13 3.73 1.86 | 0.39 |
| F5 | 5.02 | 1.92 −1.38 −4.43 | 0.60 |
| F33 | 5.24 | −3.28 3.15 2.61 | 0.33 |
| F14 | 5.27 | 1.12 4.48 2.55 | 0.33 |
| F1 | 5.39 | 3.47 2.99 2.85 | 0.31 |
| K77 | 5.40 | 4.29 0.54 3.23 | 0.31 |
| F54 | 5.41 | 2.30 −0.47 4.87 | 0.38 |

E_defect − E_perfect = −2646.9561 − (−2688.2173) = 41.261 eV.

With the second sampling of k the same atoms gave this.

```
   1 F= -.26469705E+04 E0= -.26469704E+04  d E =-.354457E-04
```

There the difference is −2646.9704 − (−2688.2321) = 41.262 eV, which is the one used, as that mesh is denser. The error bar is √(0.000² + 0.001²), which is rounded to 0.01 eV.

Against the pure elements, E_f = 41.262 − (−5.710) + (−50.383) = −3.41 ± 0.01 eV. It becomes −3.41 − (−3.11) + (0.09) = −0.21 eV when fixed by the rival phases.

#### The Rb vacancy, on site Rb4

##### Charge 0

VASP printed this energy after each step of the relaxation, in eV, and then these last iterations.

```
   1 F= -.26701191E+04 E0= -.26700891E+04  d E =-.599493E-01
   1 F= -.26702337E+04 E0= -.26702036E+04  d E =-.267023E+04
   2 F= -.26702792E+04 E0= -.26702488E+04  d E =-.267028E+04
   3 F= -.26703082E+04 E0= -.26702766E+04  d E =-.267031E+04
   4 F= -.26703384E+04 E0= -.26703058E+04  d E =-.267034E+04
   5 F= -.26703747E+04 E0= -.26703412E+04  d E =-.267037E+04
   6 F= -.26703956E+04 E0= -.26703639E+04  d E =-.267040E+04
   7 F= -.26704287E+04 E0= -.26703996E+04  d E =-.267043E+04
   8 F= -.26704540E+04 E0= -.26704291E+04  d E =-.267045E+04
   9 F= -.26704707E+04 E0= -.26704487E+04  d E =-.267047E+04
  10 F= -.26704817E+04 E0= -.26704633E+04  d E =-.267048E+04
  11 F= -.26704878E+04 E0= -.26704741E+04  d E =-.267049E+04
  12 F= -.26704945E+04 E0= -.26704799E+04  d E =-.267049E+04
  13 F= -.26704994E+04 E0= -.26704846E+04  d E =-.267050E+04
  14 F= -.26705032E+04 E0= -.26704898E+04  d E =-.267050E+04
  15 F= -.26705025E+04 E0= -.26704949E+04  d E =-.267050E+04
  16 F= -.26705120E+04 E0= -.26705016E+04  d E =-.267051E+04
  17 F= -.26705153E+04 E0= -.26705056E+04  d E =-.267052E+04
  18 F= -.26705175E+04 E0= -.26705071E+04  d E =-.267052E+04
  19 F= -.26705206E+04 E0= -.26705091E+04  d E =-.267052E+04
  20 F= -.26705245E+04 E0= -.26705132E+04  d E =-.267052E+04
  21 F= -.26705268E+04 E0= -.26705157E+04  d E =-.267053E+04
  22 F= -.26705263E+04 E0= -.26705167E+04  d E =-.267053E+04
  23 F= -.26705336E+04 E0= -.26705238E+04  d E =-.267053E+04
  24 F= -.26705362E+04 E0= -.26705260E+04  d E =-.267054E+04
  25 F= -.26705387E+04 E0= -.26705293E+04  d E =-.267054E+04
  26 F= -.26705407E+04 E0= -.26705319E+04  d E =-.267054E+04
   1 F= -.26705406E+04 E0= -.26705316E+04  d E =-.179567E-01

       N       E                     dE             d eps       ncg     rms          rms(c)
...
DAV:   2    -0.267067400655E+04    0.30275E+00   -0.16305E+00  9795   0.231E+00    0.269E+00
DAV:   3    -0.267055062165E+04    0.12338E+00   -0.25171E-01 10230   0.117E+00    0.130E+00
DAV:   4    -0.267054062501E+04    0.99966E-02   -0.16674E-01 10110   0.724E-01    0.523E-01
DAV:   5    -0.267054102256E+04   -0.39755E-03   -0.28410E-02 10080   0.318E-01    0.281E-01
DAV:   6    -0.267054085252E+04    0.17004E-03   -0.46144E-03  9840   0.106E-01    0.160E-01
DAV:   7    -0.267054060872E+04    0.24380E-03   -0.10760E-03  8550   0.105E-01
   1 F= -.26705406E+04 E0= -.26705316E+04  d E =-.179567E-01

  free  energy   TOTEN  =     -2670.54060872 eV
  energy  without entropy=    -2670.52265203  energy(sigma->0) =    -2670.53163037
```

It started from PET-MAD's structure, slightly shaken. In 28 steps F fell by 0.42 eV, E0 ended at −2670.5316 eV, and the largest force ended at 0.065 eV/Å. The relaxation hadn't ended, with about 0.19 eV still to gain, so the energy is an upper bound. The relaxation and the second sampling of k took 334 min of wall time on 60 CPU cores.

Its atoms are F 1 to 64, K 65 to 76, Rb 77 to 87, Au 88 to 101, Hg 102 to 115 and Tl 116 to 127. These are the relaxed atoms nearest to the defect, and any others that moved far.

| Atom | From the defect (Å) | Offset x, y, z (Å) | Moved (Å) |
|---|---|---|---|
| F15 | 2.71 | 0.12 1.75 2.06 | 0.53 |
| F39 | 2.71 | −2.08 1.71 0.32 | 0.63 |
| F54 | 2.76 | 1.02 −2.54 0.36 | 0.09 |
| F45 | 2.84 | −1.65 −0.35 −2.29 | 0.13 |
| F14 | 2.94 | 0.05 2.58 −1.40 | 0.48 |
| F18 | 3.05 | 1.17 −1.17 −2.56 | 0.09 |
| F31 | 3.16 | −2.67 −0.83 1.46 | 0.17 |
| Tl124 | 3.23 | −1.70 0.76 2.65 | 0.25 |
| Tl127 | 3.25 | −2.00 1.81 −1.82 | 0.71 |
| F35 | 3.28 | −0.51 −0.99 3.09 | 0.31 |
| Hg104 | 3.42 | 0.75 1.04 −3.17 | 0.15 |
| K76 | 3.47 | 3.17 −1.15 −0.81 | 0.18 |
| F1 | 3.53 | 2.64 1.18 −2.03 | 0.70 |
| Rb87 | 3.56 | 2.02 −0.49 2.89 | 0.72 |
| F33 | 4.54 | −4.13 1.13 −1.51 | 0.53 |
| F4 | 4.79 | 3.47 1.99 2.64 | 0.31 |
| Tl122 | 4.98 | −0.72 4.91 −0.50 | 0.33 |
| Tl121 | 5.68 | 4.78 1.92 −2.39 | 0.43 |
| Au90 | 6.23 | 3.33 0.98 −5.17 | 0.33 |
| Au97 | 6.50 | −3.72 0.96 −5.25 | 0.41 |
| Hg111 | 6.65 | −5.72 1.14 −3.18 | 0.31 |
| F46 | 7.36 | −6.81 2.33 −1.54 | 0.41 |

E_defect − E_perfect = −2670.5316 − (−2688.2173) = 17.686 eV.

With the second sampling of k the same atoms gave this.

```
   1 F= -.26705057E+04 E0= -.26704882E+04  d E =-.350206E-01
```

There the difference is −2670.4882 − (−2688.2321) = 17.744 eV, which is the one used, as that mesh is denser. The error bar is √(0.058² + 0.190²), which is rounded to 0.20 eV.

Against the pure elements, E_f = 17.744 + (−13.638) = 4.11 ± 0.20 eV. It becomes 4.11 + (−3.07) = 1.04 eV when fixed by the rival phases.

#### The Rb interstitial, from void 1

##### Charge 0

VASP printed this energy after each step of the relaxation, in eV, and then these last iterations.

```
   1 F= -.27047417E+04 E0= -.27047412E+04  d E =-.993503E-03
   1 F= -.27049026E+04 E0= -.27049021E+04  d E =-.270490E+04
   2 F= -.27049546E+04 E0= -.27049541E+04  d E =-.270495E+04
   3 F= -.27049836E+04 E0= -.27049831E+04  d E =-.270498E+04
   4 F= -.27049986E+04 E0= -.27049981E+04  d E =-.270500E+04
   5 F= -.27050117E+04 E0= -.27050112E+04  d E =-.270501E+04
   6 F= -.27050212E+04 E0= -.27050206E+04  d E =-.270502E+04
   7 F= -.27050273E+04 E0= -.27050267E+04  d E =-.270503E+04
   8 F= -.27050315E+04 E0= -.27050309E+04  d E =-.270503E+04
   9 F= -.27050358E+04 E0= -.27050351E+04  d E =-.270504E+04
  10 F= -.27050389E+04 E0= -.27050382E+04  d E =-.270504E+04
  11 F= -.27050364E+04 E0= -.27050357E+04  d E =-.270504E+04
  12 F= -.27050443E+04 E0= -.27050436E+04  d E =-.270504E+04
  13 F= -.27050418E+04 E0= -.27050411E+04  d E =-.270504E+04
  14 F= -.27050470E+04 E0= -.27050463E+04  d E =-.270505E+04
  15 F= -.27050479E+04 E0= -.27050472E+04  d E =-.270505E+04
  16 F= -.27050511E+04 E0= -.27050505E+04  d E =-.270505E+04
   1 F= -.27050524E+04 E0= -.27050517E+04  d E =-.129515E-02
   1 F= -.27049179E+04 E0= -.27049174E+04  d E =-.919469E-03
   1 F= -.27050510E+04 E0= -.27050504E+04  d E =-.119866E-02

       N       E                     dE             d eps       ncg     rms          rms(c)
...
DAV:   7    -0.270506440980E+04    0.43889E-02   -0.11247E-01 10455   0.729E-01    0.858E-01
DAV:   8    -0.270505445580E+04    0.99540E-02   -0.21918E-02 11895   0.377E-01    0.427E-01
DAV:   9    -0.270505235440E+04    0.21014E-02   -0.22025E-02 10245   0.292E-01    0.158E-01
DAV:  10    -0.270505177216E+04    0.58224E-03   -0.16669E-03 10275   0.104E-01    0.121E-01
DAV:  11    -0.270505101674E+04    0.75542E-03   -0.17427E-03 10275   0.153E-01    0.620E-02
DAV:  12    -0.270505099430E+04    0.22438E-04   -0.15523E-03  9720   0.737E-02
   1 F= -.27050510E+04 E0= -.27050504E+04  d E =-.119866E-02

  free  energy   TOTEN  =     -2705.05099430 eV
  energy  without entropy=    -2705.04979565  energy(sigma->0) =    -2705.05039498
```

It started from PET-MAD's structure, slightly shaken. In 20 steps F fell by 0.31 eV, E0 ended at −2705.0504 eV, and the largest force ended at 0.033 eV/Å. The relaxation and the second sampling of k took 163 min of wall time on 60 CPU cores.

Its atoms are F 1 to 64, K 65 to 76, Rb 77 to 89, Au 90 to 103, Hg 104 to 117 and Tl 118 to 129. These are the relaxed atoms nearest to the defect, and any others that moved far.

| Atom | From the defect (Å) | Offset x, y, z (Å) | Moved (Å) |
|---|---|---|---|
| Rb89 (the defect's) | 0.00 | 0.00 0.00 0.00 |  |
| F12 | 2.65 | 0.49 1.99 1.67 | 0.28 |
| F30 | 2.69 | 2.49 −0.17 1.00 | 0.15 |
| F14 | 2.69 | −1.98 −1.72 0.60 | 0.34 |
| F9 | 2.71 | −2.19 1.46 −0.61 | 0.25 |
| F1 | 2.90 | 0.54 −2.66 1.00 | 0.44 |
| K67 | 3.28 | 2.36 2.28 −0.18 | 0.48 |
| Au91 | 3.31 | −0.32 −1.37 −3.00 | 0.26 |
| Tl121 | 3.46 | −1.94 0.77 −2.76 | 0.35 |
| Hg106 | 3.49 | −0.84 −3.29 −0.81 | 0.33 |
| Rb77 | 3.58 | 0.84 −1.05 3.31 | 0.22 |
| Tl124 | 3.60 | −2.71 −0.01 2.37 | 0.67 |
| Tl123 | 3.69 | 2.82 −2.37 0.29 | 0.03 |
| F11 | 3.88 | 0.55 3.22 −2.08 | 0.17 |
| F39 | 5.10 | −3.81 −2.38 2.41 | 0.36 |
| F32 | 5.66 | 3.29 4.57 −0.63 | 0.33 |

E_defect − E_perfect = −2705.0504 − (−2688.2173) = −16.833 eV.

With the second sampling of k the same atoms gave this.

```
   1 F= -.27049954E+04 E0= -.27049808E+04  d E =-.292831E-01
```

There the difference is −2704.9808 − (−2688.2321) = −16.749 eV, which is the one used, as that mesh is denser. The error bar is √(0.084² + 0.003²), which is rounded to 0.09 eV.

Against the pure elements, E_f = −16.749 − (−13.638) = −3.11 ± 0.09 eV. It becomes −3.11 − (−3.07) = −0.04 eV when fixed by the rival phases.

#### The Rb-on-K antisite, on site K6

##### Charge 0

VASP printed this energy after each step of the relaxation, in eV, and then these last iterations.

```
   1 F= -.26960258E+04 E0= -.26959960E+04  d E =-.596987E-01
   1 F= -.26960624E+04 E0= -.26960330E+04  d E =-.269606E+04
   2 F= -.26960726E+04 E0= -.26960437E+04  d E =-.269607E+04
   3 F= -.26960776E+04 E0= -.26960489E+04  d E =-.269608E+04
   4 F= -.26960811E+04 E0= -.26960526E+04  d E =-.269608E+04
   5 F= -.26960840E+04 E0= -.26960557E+04  d E =-.269608E+04
   1 F= -.26960860E+04 E0= -.26960577E+04  d E =-.565300E-01
   1 F= -.26959748E+04 E0= -.26959483E+04  d E =-.530438E-01
   1 F= -.26960857E+04 E0= -.26960578E+04  d E =-.557904E-01

       N       E                     dE             d eps       ncg     rms          rms(c)
...
DAV:   7    -0.269609762443E+04    0.32632E-01   -0.74706E-02 10635   0.809E-01    0.754E-01
DAV:   8    -0.269608777527E+04    0.98492E-02   -0.39369E-02 11190   0.585E-01    0.313E-01
DAV:   9    -0.269608717282E+04    0.60245E-03   -0.21687E-02 10440   0.292E-01    0.214E-01
DAV:  10    -0.269608660839E+04    0.56443E-03   -0.19889E-03  9795   0.118E-01    0.128E-01
DAV:  11    -0.269608579585E+04    0.81254E-03   -0.21042E-03 10230   0.184E-01    0.660E-02
DAV:  12    -0.269608571799E+04    0.77859E-04   -0.16045E-03  9525   0.991E-02
   1 F= -.26960857E+04 E0= -.26960578E+04  d E =-.557904E-01

  free  energy   TOTEN  =     -2696.08571799 eV
  energy  without entropy=    -2696.02992754  energy(sigma->0) =    -2696.05782277
```

It started from PET-MAD's structure, slightly shaken. In 9 steps F fell by 0.06 eV, E0 ended at −2696.0578 eV, and the largest force ended at 0.044 eV/Å. The relaxation and the second sampling of k took 74 min of wall time on 60 CPU cores.

Its atoms are F 1 to 64, K 65 to 75, Rb 76 to 88, Au 89 to 102, Hg 103 to 116 and Tl 117 to 128. These are the relaxed atoms nearest to the defect, and any others that moved far.

| Atom | From the defect (Å) | Offset x, y, z (Å) | Moved (Å) |
|---|---|---|---|
| Rb82 (the defect's) | 0.00 | 0.00 0.00 0.00 | 0.05 |
| F31 | 2.72 | 1.12 0.60 2.40 | 0.12 |
| F50 | 2.79 | −2.15 0.12 −1.78 | 0.06 |
| F33 | 2.80 | −1.07 2.49 −0.72 | 0.10 |
| F21 | 2.81 | 0.60 −2.72 0.37 | 0.13 |
| F45 | 2.83 | 2.15 0.86 −1.62 | 0.11 |
| F32 | 2.89 | 0.54 −1.40 −2.47 | 0.10 |
| F22 | 2.92 | −2.34 −1.36 1.10 | 0.13 |
| F39 | 2.98 | 1.23 2.67 0.53 | 0.10 |
| Rb86 | 3.63 | −3.32 1.28 0.73 | 0.05 |
| Tl128 | 3.67 | 1.10 3.13 −1.56 | 0.03 |
| Tl118 | 3.76 | −1.22 −3.22 1.52 | 0.05 |
| Hg116 | 3.82 | −0.96 −0.34 −3.68 | 0.04 |
| Rb87 | 3.83 | 3.02 −1.93 −1.33 | 0.06 |

E_defect − E_perfect = −2696.0578 − (−2688.2173) = −7.841 eV.

With the second sampling of k the same atoms gave this.

```
   1 F= -.26960841E+04 E0= -.26960727E+04  d E =-.228173E-01
```

There the difference is −2696.0727 − (−2688.2321) = −7.841 eV, which is the one used, as that mesh is denser. The error bar is √(0.000² + 0.002²), which is rounded to 0.01 eV.

Against the pure elements, E_f = −7.841 + (−5.710) − (−13.638) = 0.09 ± 0.01 eV. It becomes 0.09 + (−3.11) − (−3.07) = 0.05 eV when fixed by the rival phases.

#### The Rb-on-Tl antisite, on site Tl1

##### Charge 0

VASP printed this energy after each step of the relaxation, in eV, and then these last iterations.

```
   1 F= -.26511161E+04 E0= -.26510859E+04  d E =-.605102E-01
   1 F= -.26511589E+04 E0= -.26511293E+04  d E =-.265116E+04
   2 F= -.26511719E+04 E0= -.26511429E+04  d E =-.265117E+04
   3 F= -.26511771E+04 E0= -.26511487E+04  d E =-.265118E+04
   4 F= -.26511813E+04 E0= -.26511531E+04  d E =-.265118E+04
   1 F= -.26511830E+04 E0= -.26511549E+04  d E =-.561630E-01
   1 F= -.26511751E+04 E0= -.26511484E+04  d E =-.533174E-01
   1 F= -.26511854E+04 E0= -.26511581E+04  d E =-.546157E-01

       N       E                     dE             d eps       ncg     rms          rms(c)
...
DAV:   5    -0.265119568213E+04    0.56762E-03   -0.14320E-01 10110   0.709E-01    0.633E-01
DAV:   6    -0.265118985656E+04    0.58256E-02   -0.26530E-02 10140   0.343E-01    0.323E-01
DAV:   7    -0.265118748591E+04    0.23706E-02   -0.32083E-03 10665   0.197E-01    0.209E-01
DAV:   8    -0.265118581001E+04    0.16759E-02   -0.53931E-03 11730   0.293E-01    0.106E-01
DAV:   9    -0.265118544067E+04    0.36934E-03   -0.26467E-03 10050   0.117E-01    0.897E-02
DAV:  10    -0.265118538253E+04    0.58136E-04   -0.75472E-04  8130   0.556E-02
   1 F= -.26511854E+04 E0= -.26511581E+04  d E =-.546157E-01

  free  energy   TOTEN  =     -2651.18538253 eV
  energy  without entropy=    -2651.13076681  energy(sigma->0) =    -2651.15807467
```

It started from PET-MAD's structure, slightly shaken. In 8 steps F fell by 0.07 eV, E0 ended at −2651.1581 eV, and the largest force ended at 0.032 eV/Å. The relaxation and the second sampling of k took 69 min of wall time on 60 CPU cores.

Its atoms are F 1 to 64, K 65 to 76, Rb 77 to 89, Au 90 to 103, Hg 104 to 117 and Tl 118 to 128. These are the relaxed atoms nearest to the defect, and any others that moved far.

| Atom | From the defect (Å) | Offset x, y, z (Å) | Moved (Å) |
|---|---|---|---|
| Rb80 (the defect's) | 0.00 | 0.00 0.00 0.00 | 0.14 |
| F46 | 2.71 | 0.51 −2.34 −1.26 | 0.09 |
| F30 | 2.77 | −2.33 −0.79 −1.29 | 0.16 |
| F41 | 2.81 | 0.10 1.06 −2.60 | 0.14 |
| F29 | 2.81 | −1.96 0.39 1.98 | 0.03 |
| F44 | 2.91 | 2.59 1.26 −0.46 | 0.07 |
| F21 | 2.96 | −1.33 2.64 0.15 | 0.08 |
| F56 | 3.21 | 1.99 1.06 2.29 | 0.14 |
| F47 | 3.36 | 0.46 −2.47 2.24 | 0.11 |
| F7 | 3.54 | −1.59 −3.15 0.26 | 0.04 |
| Rb84 | 3.59 | 3.06 −1.59 1.00 | 0.05 |
| K69 | 3.66 | 0.05 −0.15 3.66 | 0.09 |
| Tl122 | 3.80 | −1.74 −2.83 −1.86 | 0.02 |
| K67 | 3.83 | −2.55 1.47 −2.46 | 0.04 |

E_defect − E_perfect = −2651.1581 − (−2688.2173) = 37.059 eV.

With the second sampling of k the same atoms gave this.

```
   1 F= -.26511791E+04 E0= -.26511663E+04  d E =-.256248E-01
```

There the difference is −2651.1663 − (−2688.2321) = 37.066 eV, which is the one used, as that mesh is denser. The error bar is √(0.007² + 0.002²), which is rounded to 0.01 eV.

Against the pure elements, E_f = 37.066 − (−13.638) + (−52.815) = −2.11 ± 0.01 eV. It becomes −2.11 − (−3.07) + (−1.01) = −0.05 eV when fixed by the rival phases.

#### The Rb-on-Hg antisite, on site Hg1

##### Charge 0

VASP printed this energy after each step of the relaxation, in eV, and then these last iterations.

```
   1 F= -.26544158E+04 E0= -.26543844E+04  d E =-.628522E-01
   1 F= -.26545994E+04 E0= -.26545720E+04  d E =-.265460E+04
   2 F= -.26546808E+04 E0= -.26546565E+04  d E =-.265468E+04
   3 F= -.26547284E+04 E0= -.26547084E+04  d E =-.265473E+04
   4 F= -.26547650E+04 E0= -.26547489E+04  d E =-.265477E+04
   5 F= -.26547976E+04 E0= -.26547864E+04  d E =-.265480E+04
   6 F= -.26548183E+04 E0= -.26548101E+04  d E =-.265482E+04
   7 F= -.26548405E+04 E0= -.26548327E+04  d E =-.265484E+04
   8 F= -.26548675E+04 E0= -.26548601E+04  d E =-.265487E+04
   9 F= -.26548903E+04 E0= -.26548836E+04  d E =-.265489E+04
  10 F= -.26549117E+04 E0= -.26549046E+04  d E =-.265491E+04
  11 F= -.26548950E+04 E0= -.26548839E+04  d E =-.265490E+04
  12 F= -.26549429E+04 E0= -.26549344E+04  d E =-.265494E+04
  13 F= -.26549479E+04 E0= -.26549398E+04  d E =-.265495E+04
  14 F= -.26549541E+04 E0= -.26549456E+04  d E =-.265495E+04
  15 F= -.26549568E+04 E0= -.26549486E+04  d E =-.265496E+04
  16 F= -.26549511E+04 E0= -.26549424E+04  d E =-.265495E+04
  17 F= -.26549612E+04 E0= -.26549527E+04  d E =-.265496E+04
  18 F= -.26549633E+04 E0= -.26549550E+04  d E =-.265496E+04
   1 F= -.26549641E+04 E0= -.26549558E+04  d E =-.166187E-01
   1 F= -.26548177E+04 E0= -.26548065E+04  d E =-.223951E-01
   1 F= -.26549641E+04 E0= -.26549556E+04  d E =-.169912E-01

       N       E                     dE             d eps       ncg     rms          rms(c)
...
DAV:   8    -0.265497311706E+04    0.37312E-01   -0.71007E-02 10890   0.938E-01    0.408E-01
DAV:   9    -0.265496897199E+04    0.41451E-02   -0.44047E-02 10305   0.445E-01    0.301E-01
DAV:  10    -0.265496718290E+04    0.17891E-02   -0.70852E-03 10185   0.166E-01    0.184E-01
DAV:  11    -0.265496422148E+04    0.29614E-02   -0.54015E-03 10410   0.298E-01    0.114E-01
DAV:  12    -0.265496399660E+04    0.22487E-03   -0.46116E-03 10875   0.158E-01    0.668E-02
DAV:  13    -0.265496406737E+04   -0.70765E-04   -0.17817E-03  9330   0.759E-02
   1 F= -.26549641E+04 E0= -.26549556E+04  d E =-.169912E-01

  free  energy   TOTEN  =     -2654.96406737 eV
  energy  without entropy=    -2654.94707621  energy(sigma->0) =    -2654.95557179
```

It started from PET-MAD's structure, slightly shaken. In 22 steps F fell by 0.55 eV, E0 ended at −2654.9556 eV, and the largest force ended at 0.030 eV/Å. The relaxation and the second sampling of k took 146 min of wall time on 60 CPU cores.

Its atoms are F 1 to 64, K 65 to 76, Rb 77 to 89, Au 90 to 103, Hg 104 to 116 and Tl 117 to 128. These are the relaxed atoms nearest to the defect, and any others that moved far.

| Atom | From the defect (Å) | Offset x, y, z (Å) | Moved (Å) |
|---|---|---|---|
| Rb83 (the defect's) | 0.00 | 0.00 0.00 0.00 | 0.61 |
| F8 | 2.54 | −0.81 −1.91 −1.47 | 0.37 |
| F27 | 2.67 | 0.80 −2.08 1.47 | 0.92 |
| F57 | 2.68 | 2.68 −0.14 −0.08 | 0.21 |
| F11 | 2.77 | −1.97 0.81 1.76 | 0.43 |
| F37 | 2.80 | −1.69 1.60 −1.57 | 0.79 |
| F32 | 2.98 | 1.06 1.41 2.40 | 0.78 |
| Hg116 | 3.34 | −0.60 2.75 1.79 | 0.02 |
| Au103 | 3.36 | −0.09 3.20 −1.01 | 0.58 |
| K67 | 3.49 | −0.15 −0.67 3.42 | 0.13 |
| Hg111 | 3.53 | 1.18 1.76 −2.83 | 0.40 |
| Hg108 | 3.64 | −0.03 −3.63 −0.31 | 0.26 |
| F49 | 3.76 | 1.95 −2.98 −1.19 | 0.16 |
| Tl126 | 3.83 | 3.06 −1.82 1.42 | 0.32 |
| F25 | 4.02 | −4.00 −0.13 −0.44 | 0.37 |
| Au95 | 4.99 | 2.30 4.34 −0.91 | 0.44 |
| F10 | 5.32 | −1.54 −4.42 −2.53 | 0.41 |
| F23 | 5.95 | 2.21 3.44 −4.32 | 0.36 |
| Tl127 | 5.97 | 0.90 5.03 −3.08 | 0.38 |
| Hg107 | 6.57 | −3.71 −5.06 −1.96 | 0.38 |

E_defect − E_perfect = −2654.9556 − (−2688.2173) = 33.262 eV.

With the second sampling of k the same atoms gave this.

```
   1 F= -.26549313E+04 E0= -.26549134E+04  d E =-.358133E-01
```

There the difference is −2654.9134 − (−2688.2321) = 33.319 eV, which is the one used, as that mesh is denser. The error bar is √(0.057² + 0.001²), which is rounded to 0.06 eV.

Against the pure elements, E_f = 33.319 − (−13.638) + (−49.057) = −2.10 ± 0.06 eV. It becomes −2.10 − (−3.07) + (0.07) = 1.04 eV when fixed by the rival phases.

#### The Rb-on-Au antisite, on site Au1

##### Charge 0

VASP printed this energy after each step of the relaxation, in eV, and then these last iterations.

```
   1 F= -.26540569E+04 E0= -.26540376E+04  d E =-.386156E-01
   1 F= -.26543032E+04 E0= -.26542900E+04  d E =-.265430E+04
   2 F= -.26544171E+04 E0= -.26544095E+04  d E =-.265442E+04
   3 F= -.26544943E+04 E0= -.26544910E+04  d E =-.265449E+04
   4 F= -.26545504E+04 E0= -.26545492E+04  d E =-.265455E+04
   5 F= -.26545979E+04 E0= -.26545969E+04  d E =-.265460E+04
   6 F= -.26546425E+04 E0= -.26546419E+04  d E =-.265464E+04
   7 F= -.26546776E+04 E0= -.26546768E+04  d E =-.265468E+04
   8 F= -.26547104E+04 E0= -.26547093E+04  d E =-.265471E+04
   9 F= -.26547363E+04 E0= -.26547352E+04  d E =-.265474E+04
  10 F= -.26547530E+04 E0= -.26547523E+04  d E =-.265475E+04
  11 F= -.26547668E+04 E0= -.26547661E+04  d E =-.265477E+04
  12 F= -.26547730E+04 E0= -.26547723E+04  d E =-.265477E+04
  13 F= -.26547826E+04 E0= -.26547819E+04  d E =-.265478E+04
  14 F= -.26547853E+04 E0= -.26547848E+04  d E =-.265479E+04
  15 F= -.26547937E+04 E0= -.26547931E+04  d E =-.265479E+04
  16 F= -.26547966E+04 E0= -.26547961E+04  d E =-.265480E+04
  17 F= -.26547981E+04 E0= -.26547975E+04  d E =-.265480E+04
   1 F= -.26548000E+04 E0= -.26547994E+04  d E =-.121750E-02

       N       E                     dE             d eps       ncg     rms          rms(c)
...
DAV:   3    -0.265481795605E+04    0.19980E+00   -0.35366E-01 10215   0.143E+00    0.142E+00
DAV:   4    -0.265480084309E+04    0.17113E-01   -0.26676E-01 10215   0.972E-01    0.597E-01
DAV:   5    -0.265480091362E+04   -0.70529E-04   -0.45283E-02 10200   0.398E-01    0.334E-01
DAV:   6    -0.265480057790E+04    0.33572E-03   -0.88958E-03 10080   0.149E-01    0.184E-01
DAV:   7    -0.265480005648E+04    0.52143E-03   -0.11865E-03  9285   0.110E-01    0.989E-02
DAV:   8    -0.265480001359E+04    0.42891E-04   -0.12351E-03  8565   0.105E-01
   1 F= -.26548000E+04 E0= -.26547994E+04  d E =-.121750E-02

  free  energy   TOTEN  =     -2654.80001359 eV
  energy  without entropy=    -2654.79879608  energy(sigma->0) =    -2654.79940483
```

It started from PET-MAD's structure, slightly shaken. In 19 steps F fell by 0.74 eV, E0 ended at −2654.7994 eV, and the largest force ended at 0.041 eV/Å. The relaxation and the second sampling of k took 164 min of wall time on 60 CPU cores.

Its atoms are F 1 to 64, K 65 to 76, Rb 77 to 89, Au 90 to 102, Hg 103 to 116 and Tl 117 to 128. These are the relaxed atoms nearest to the defect, and any others that moved far.

| Atom | From the defect (Å) | Offset x, y, z (Å) | Moved (Å) |
|---|---|---|---|
| Rb83 (the defect's) | 0.00 | 0.00 0.00 0.00 | 1.40 |
| F32 | 2.69 | −2.28 −0.50 1.33 | 0.29 |
| F41 | 2.77 | −0.04 −2.63 0.88 | 1.03 |
| F45 | 2.84 | −0.35 1.55 2.36 | 0.41 |
| F18 | 2.88 | 2.24 0.64 1.68 | 0.32 |
| F57 | 2.88 | 0.07 −1.69 −2.33 | 0.65 |
| F43 | 3.02 | 2.47 −1.59 −0.71 | 0.28 |
| Rb88 | 3.29 | 0.51 −1.20 3.02 | 0.77 |
| Hg106 | 3.42 | 1.42 0.19 −3.11 | 1.27 |
| Hg116 | 3.57 | −3.52 0.57 −0.13 | 0.09 |
| Hg109 | 3.62 | 3.58 0.51 −0.21 | 0.16 |
| Tl126 | 3.74 | 0.50 −3.55 −1.09 | 0.73 |
| Au92 | 3.75 | 2.26 2.37 −1.81 | 0.24 |
| Au94 | 3.75 | −0.33 2.37 −2.88 | 0.18 |
| Au93 | 3.99 | 0.08 3.96 −0.51 | 0.35 |
| F27 | 4.01 | −1.92 −3.36 −1.05 | 0.40 |
| K67 | 4.33 | −2.84 −2.98 1.34 | 0.31 |
| Tl128 | 4.33 | −1.10 3.71 1.95 | 0.41 |
| F5 | 5.14 | 2.07 −1.29 −4.53 | 0.83 |
| F33 | 5.28 | −3.24 3.14 2.74 | 0.34 |
| F14 | 5.32 | 1.14 4.48 2.62 | 0.32 |
| F1 | 5.48 | 3.50 3.00 2.96 | 0.30 |
| K76 | 5.51 | 4.33 0.55 3.36 | 0.31 |
| F54 | 5.55 | 2.34 −0.47 5.01 | 0.38 |

E_defect − E_perfect = −2654.7994 − (−2688.2173) = 33.418 eV.

With the second sampling of k the same atoms gave this.

```
   1 F= -.26548167E+04 E0= -.26548167E+04  d E =-.509164E-04
```

There the difference is −2654.8167 − (−2688.2321) = 33.415 eV, which is the one used, as that mesh is denser. The error bar is √(0.003² + 0.001²), which is rounded to 0.01 eV.

Against the pure elements, E_f = 33.415 − (−13.638) + (−50.383) = −3.33 ± 0.01 eV. It becomes −3.33 − (−3.07) + (0.09) = −0.17 eV when fixed by the rival phases.

#### The Tl vacancy, on site Tl1

##### Charge 0

VASP printed this energy after each step of the relaxation, in eV, and then these last iterations.

```
   1 F= -.26328984E+04 E0= -.26328690E+04  d E =-.587940E-01
   1 F= -.26329991E+04 E0= -.26329705E+04  d E =-.263300E+04
   2 F= -.26330409E+04 E0= -.26330124E+04  d E =-.263304E+04
   3 F= -.26330687E+04 E0= -.26330405E+04  d E =-.263307E+04
   4 F= -.26330915E+04 E0= -.26330638E+04  d E =-.263309E+04
   5 F= -.26331194E+04 E0= -.26330926E+04  d E =-.263312E+04
   6 F= -.26331341E+04 E0= -.26331089E+04  d E =-.263313E+04
   7 F= -.26331471E+04 E0= -.26331221E+04  d E =-.263315E+04
   8 F= -.26331590E+04 E0= -.26331347E+04  d E =-.263316E+04
   9 F= -.26331648E+04 E0= -.26331423E+04  d E =-.263316E+04
  10 F= -.26331706E+04 E0= -.26331485E+04  d E =-.263317E+04
  11 F= -.26331722E+04 E0= -.26331500E+04  d E =-.263317E+04
  12 F= -.26331754E+04 E0= -.26331539E+04  d E =-.263318E+04
  13 F= -.26331777E+04 E0= -.26331585E+04  d E =-.263318E+04
  14 F= -.26331802E+04 E0= -.26331618E+04  d E =-.263318E+04
   1 F= -.26331815E+04 E0= -.26331631E+04  d E =-.368606E-01
   1 F= -.26330551E+04 E0= -.26330335E+04  d E =-.430069E-01
   1 F= -.26331794E+04 E0= -.26331608E+04  d E =-.371416E-01

       N       E                     dE             d eps       ncg     rms          rms(c)
...
DAV:   7    -0.263319757530E+04    0.25566E-01   -0.76901E-02 10695   0.832E-01    0.824E-01
DAV:   8    -0.263318333937E+04    0.14236E-01   -0.33129E-02 11100   0.542E-01    0.333E-01
DAV:   9    -0.263318075148E+04    0.25879E-02   -0.23149E-02 10275   0.339E-01    0.203E-01
DAV:  10    -0.263318010437E+04    0.64712E-03   -0.23928E-03  9870   0.139E-01    0.125E-01
DAV:  11    -0.263317935249E+04    0.75188E-03   -0.40086E-03  9930   0.206E-01    0.847E-02
DAV:  12    -0.263317940012E+04   -0.47632E-04   -0.20749E-03  9705   0.893E-02
   1 F= -.26331794E+04 E0= -.26331608E+04  d E =-.371416E-01

  free  energy   TOTEN  =     -2633.17940012 eV
  energy  without entropy=    -2633.14225850  energy(sigma->0) =    -2633.16082931
```

It started from PET-MAD's structure, slightly shaken. In 18 steps F fell by 0.28 eV, E0 ended at −2633.1608 eV, and the largest force ended at 0.056 eV/Å. The relaxation and the second sampling of k took 156 min of wall time on 60 CPU cores.

Its atoms are F 1 to 64, K 65 to 76, Rb 77 to 88, Au 89 to 102, Hg 103 to 116 and Tl 117 to 127. These are the relaxed atoms nearest to the defect, and any others that moved far.

| Atom | From the defect (Å) | Offset x, y, z (Å) | Moved (Å) |
|---|---|---|---|
| F46 | 2.54 | 0.70 −2.23 −1.00 | 0.21 |
| F29 | 3.05 | −2.03 0.42 2.24 | 0.17 |
| F41 | 3.07 | 0.40 1.45 −2.68 | 0.64 |
| F21 | 3.14 | −1.34 2.82 0.33 | 0.21 |
| F44 | 3.16 | 2.81 1.42 −0.30 | 0.17 |
| F30 | 3.26 | −2.60 −0.97 −1.71 | 0.80 |
| F7 | 3.34 | −1.44 −2.96 0.57 | 0.32 |
| Rb83 | 3.39 | 2.93 −1.43 0.95 | 0.25 |
| Tl121 | 3.42 | −1.42 −2.70 −1.55 | 0.38 |
| K67 | 3.45 | −2.18 1.53 −2.18 | 0.40 |
| F56 | 3.53 | 2.15 1.19 2.53 | 0.10 |
| K69 | 3.58 | 0.13 −0.19 3.57 | 0.13 |
| F47 | 3.71 | 0.68 −2.65 2.50 | 0.19 |
| Rb87 | 3.72 | 1.03 3.40 −1.10 | 0.37 |
| F1 | 5.12 | −3.48 −3.61 −1.05 | 0.40 |
| Au91 | 6.54 | −2.84 −3.66 −4.61 | 0.32 |
| F14 | 6.60 | −6.11 −2.29 −0.99 | 0.30 |

E_defect − E_perfect = −2633.1608 − (−2688.2173) = 55.056 eV.

With the second sampling of k the same atoms gave this.

```
   1 F= -.26331415E+04 E0= -.26331174E+04  d E =-.482693E-01
```

There the difference is −2633.1174 − (−2688.2321) = 55.115 eV, which is the one used, as that mesh is denser. The error bar is √(0.058² + 0.004²), which is rounded to 0.06 eV.

Against the pure elements, E_f = 55.115 + (−52.815) = 2.30 ± 0.06 eV. It becomes 2.30 + (−1.01) = 1.29 eV when fixed by the rival phases.

#### The Tl interstitial, from void 1

##### Charge 0

VASP printed this energy after each step of the relaxation, in eV, and then these last iterations.

```
   1 F= -.27421941E+04 E0= -.27421937E+04  d E =-.837897E-03
   1 F= -.27423311E+04 E0= -.27423307E+04  d E =-.274233E+04
   2 F= -.27423742E+04 E0= -.27423737E+04  d E =-.274237E+04
   3 F= -.27423956E+04 E0= -.27423952E+04  d E =-.274240E+04
   4 F= -.27424048E+04 E0= -.27424043E+04  d E =-.274240E+04
   5 F= -.27424120E+04 E0= -.27424115E+04  d E =-.274241E+04
   6 F= -.27424159E+04 E0= -.27424154E+04  d E =-.274242E+04
   7 F= -.27424178E+04 E0= -.27424173E+04  d E =-.274242E+04
   8 F= -.27424104E+04 E0= -.27424098E+04  d E =-.274241E+04
   9 F= -.27424204E+04 E0= -.27424198E+04  d E =-.274242E+04
  10 F= -.27424209E+04 E0= -.27424204E+04  d E =-.274242E+04
  11 F= -.27424231E+04 E0= -.27424226E+04  d E =-.274242E+04
   1 F= -.27424246E+04 E0= -.27424241E+04  d E =-.106602E-02
   1 F= -.27423917E+04 E0= -.27423910E+04  d E =-.127950E-02
   1 F= -.27424267E+04 E0= -.27424262E+04  d E =-.109810E-02
   1 F= -.27424017E+04 E0= -.27424011E+04  d E =-.126826E-02
   1 F= -.27424289E+04 E0= -.27424284E+04  d E =-.113098E-02
   1 F= -.27424115E+04 E0= -.27424109E+04  d E =-.130237E-02
   1 F= -.27424308E+04 E0= -.27424303E+04  d E =-.117324E-02

       N       E                     dE             d eps       ncg     rms          rms(c)
...
DAV:   7    -0.274243457801E+04    0.32789E-02   -0.75455E-02 10665   0.646E-01    0.437E-01
DAV:   8    -0.274243231790E+04    0.22601E-02   -0.12469E-02 10545   0.237E-01    0.263E-01
DAV:   9    -0.274243156616E+04    0.75174E-03   -0.73316E-03 10245   0.166E-01    0.103E-01
DAV:  10    -0.274243127516E+04    0.29101E-03   -0.12244E-03  9600   0.868E-02    0.908E-02
DAV:  11    -0.274243088050E+04    0.39466E-03   -0.49924E-04  7200   0.991E-02    0.569E-02
DAV:  12    -0.274243084620E+04    0.34305E-04   -0.12840E-03  9345   0.771E-02
   1 F= -.27424308E+04 E0= -.27424303E+04  d E =-.117324E-02

  free  energy   TOTEN  =     -2742.43084620 eV
  energy  without entropy=    -2742.42967296  energy(sigma->0) =    -2742.43025958
```

It started from PET-MAD's structure, slightly shaken. In 19 steps F fell by 0.24 eV, E0 ended at −2742.4303 eV, and the largest force ended at 0.037 eV/Å. The relaxation and the second sampling of k took 309 min of wall time on 60 CPU cores.

Its atoms are F 1 to 64, K 65 to 76, Rb 77 to 88, Au 89 to 102, Hg 103 to 116 and Tl 117 to 129. These are the relaxed atoms nearest to the defect, and any others that moved far.

| Atom | From the defect (Å) | Offset x, y, z (Å) | Moved (Å) |
|---|---|---|---|
| Tl129 (the defect's) | 0.00 | 0.00 0.00 0.00 |  |
| F14 | 2.52 | −1.84 −1.55 0.75 | 0.24 |
| F9 | 2.57 | −2.11 1.42 −0.38 | 0.22 |
| F12 | 2.59 | 0.44 1.89 1.72 | 0.08 |
| F30 | 2.73 | 2.49 −0.04 1.12 | 0.14 |
| F1 | 2.98 | 0.62 −2.69 1.11 | 0.27 |
| Au90 | 3.04 | −0.23 −1.18 −2.79 | 0.12 |
| K67 | 3.33 | 2.32 2.38 −0.14 | 0.39 |
| Hg105 | 3.39 | −0.79 −3.22 −0.70 | 0.37 |
| Tl120 | 3.40 | −1.89 0.93 −2.67 | 0.33 |
| Tl123 | 3.56 | −2.60 0.26 2.41 | 0.54 |
| Rb77 | 3.61 | 0.85 −0.94 3.37 | 0.20 |
| Tl122 | 3.64 | 2.87 −2.22 0.39 | 0.05 |
| F11 | 4.01 | 0.56 3.41 −2.04 | 0.13 |
| F39 | 5.05 | −3.76 −2.29 2.47 | 0.30 |

E_defect − E_perfect = −2742.4303 − (−2688.2173) = −54.213 eV.

With the second sampling of k the same atoms gave this.

```
   1 F= -.27423765E+04 E0= -.27423619E+04  d E =-.292416E-01
```

There the difference is −2742.3619 − (−2688.2321) = −54.130 eV, which is the one used, as that mesh is denser. The error bar is √(0.083² + 0.001²), which is rounded to 0.09 eV.

Against the pure elements, E_f = −54.130 − (−52.815) = −1.31 ± 0.09 eV. It becomes −1.31 − (−1.01) = −0.31 eV when fixed by the rival phases.

#### The Tl-on-K antisite, on site K1

##### Charge 0

VASP printed this energy after each step of the relaxation, in eV, and then these last iterations.

```
   1 F= -.27330969E+04 E0= -.27330664E+04  d E =-.610131E-01
   1 F= -.27331294E+04 E0= -.27330996E+04  d E =-.273313E+04
   2 F= -.27331367E+04 E0= -.27331073E+04  d E =-.273314E+04
   3 F= -.27331409E+04 E0= -.27331116E+04  d E =-.273314E+04
   4 F= -.27331415E+04 E0= -.27331123E+04  d E =-.273314E+04
   1 F= -.27331415E+04 E0= -.27331124E+04  d E =-.581116E-01
   1 F= -.27331430E+04 E0= -.27331140E+04  d E =-.579862E-01
   1 F= -.27330183E+04 E0= -.27329906E+04  d E =-.553246E-01
   1 F= -.27331429E+04 E0= -.27331142E+04  d E =-.573943E-01

       N       E                     dE             d eps       ncg     rms          rms(c)
...
DAV:   7    -0.273315248411E+04    0.14654E-01   -0.67727E-02 10680   0.672E-01    0.755E-01
DAV:   8    -0.273314464663E+04    0.78375E-02   -0.25454E-02 11160   0.430E-01    0.274E-01
DAV:   9    -0.273314398773E+04    0.65891E-03   -0.12613E-02 10470   0.215E-01    0.177E-01
DAV:  10    -0.273314361428E+04    0.37345E-03   -0.10069E-03  9405   0.813E-02    0.107E-01
DAV:  11    -0.273314302152E+04    0.59276E-03   -0.14964E-03  9300   0.134E-01    0.599E-02
DAV:  12    -0.273314292486E+04    0.96660E-04   -0.10028E-03  9030   0.703E-02
   1 F= -.27331429E+04 E0= -.27331142E+04  d E =-.573943E-01

  free  energy   TOTEN  =     -2733.14292486 eV
  energy  without entropy=    -2733.08553061  energy(sigma->0) =    -2733.11422774
```

It started from PET-MAD's structure, slightly shaken. In 9 steps F fell by 0.05 eV, E0 ended at −2733.1142 eV, and the largest force ended at 0.051 eV/Å. The relaxation and the second sampling of k took 87 min of wall time on 60 CPU cores.

Its atoms are F 1 to 64, K 65 to 75, Rb 76 to 87, Au 88 to 101, Hg 102 to 115 and Tl 116 to 128. These are the relaxed atoms nearest to the defect, and any others that moved far.

| Atom | From the defect (Å) | Offset x, y, z (Å) | Moved (Å) |
|---|---|---|---|
| Tl116 (the defect's) | 0.00 | 0.00 0.00 0.00 | 0.10 |
| F28 | 2.55 | 1.08 1.51 −1.75 | 0.03 |
| F2 | 2.59 | 0.30 2.25 1.26 | 0.08 |
| F20 | 2.67 | 2.13 −1.14 1.14 | 0.10 |
| F38 | 2.71 | −2.61 0.67 0.29 | 0.01 |
| F24 | 2.76 | −1.30 −0.41 −2.40 | 0.02 |
| F23 | 2.93 | −1.79 −2.11 0.98 | 0.12 |
| Hg106 | 3.38 | 0.69 1.04 3.14 | 0.03 |
| F29 | 3.44 | 1.56 −1.14 −2.85 | 0.07 |
| K65 | 3.59 | 0.45 −3.48 0.78 | 0.06 |
| Tl118 | 3.60 | 0.34 0.53 −3.55 | 0.01 |
| Tl127 | 3.78 | −3.07 −0.42 2.15 | 0.01 |
| K74 | 3.91 | −3.31 −1.71 −1.18 | 0.01 |
| K68 | 4.15 | 3.59 −1.70 −1.19 | 0.01 |

E_defect − E_perfect = −2733.1142 − (−2688.2173) = −44.897 eV.

With the second sampling of k the same atoms gave this.

```
   1 F= -.27331431E+04 E0= -.27331310E+04  d E =-.241584E-01
```

There the difference is −2733.1310 − (−2688.2321) = −44.899 eV, which is the one used, as that mesh is denser. The error bar is √(0.002² + 0.001²), which is rounded to 0.01 eV.

Against the pure elements, E_f = −44.899 + (−5.710) − (−52.815) = 2.21 ± 0.01 eV. It becomes 2.21 + (−3.11) − (−1.01) = 0.10 eV when fixed by the rival phases.

#### The Tl-on-Rb antisite, on site Rb4

##### Charge 0

VASP printed this energy after each step of the relaxation, in eV, and then these last iterations.

```
   1 F= -.27253051E+04 E0= -.27252758E+04  d E =-.585320E-01
   1 F= -.27253407E+04 E0= -.27253121E+04  d E =-.272534E+04
   2 F= -.27253508E+04 E0= -.27253230E+04  d E =-.272535E+04
   3 F= -.27253566E+04 E0= -.27253295E+04  d E =-.272536E+04
   4 F= -.27253601E+04 E0= -.27253346E+04  d E =-.272536E+04
   5 F= -.27253646E+04 E0= -.27253408E+04  d E =-.272536E+04
   6 F= -.27253703E+04 E0= -.27253492E+04  d E =-.272537E+04
   7 F= -.27253737E+04 E0= -.27253600E+04  d E =-.272537E+04
   8 F= -.27253780E+04 E0= -.27253640E+04  d E =-.272538E+04
   9 F= -.27253795E+04 E0= -.27253651E+04  d E =-.272538E+04
  10 F= -.27253830E+04 E0= -.27253715E+04  d E =-.272538E+04
   1 F= -.27253845E+04 E0= -.27253745E+04  d E =-.199697E-01
   1 F= -.27253743E+04 E0= -.27253706E+04  d E =-.736792E-02
   1 F= -.27253865E+04 E0= -.27253782E+04  d E =-.165081E-01

       N       E                     dE             d eps       ncg     rms          rms(c)
...
DAV:   5    -0.272539966487E+04    0.13984E-01   -0.61199E-01 10260   0.148E+00    0.127E+00
DAV:   6    -0.272539303883E+04    0.66260E-02   -0.59926E-02 10440   0.495E-01    0.744E-01
DAV:   7    -0.272538901317E+04    0.40257E-02   -0.24937E-02 10830   0.438E-01    0.392E-01
DAV:   8    -0.272538677089E+04    0.22423E-02   -0.85021E-03 11415   0.231E-01    0.163E-01
DAV:   9    -0.272538655478E+04    0.21611E-03   -0.39205E-03 10155   0.116E-01    0.904E-02
DAV:  10    -0.272538647686E+04    0.77920E-04   -0.25799E-04  6015   0.424E-02
   1 F= -.27253865E+04 E0= -.27253782E+04  d E =-.165081E-01

  free  energy   TOTEN  =     -2725.38647686 eV
  energy  without entropy=    -2725.36996872  energy(sigma->0) =    -2725.37822279
```

It started from PET-MAD's structure, slightly shaken. In 14 steps F fell by 0.08 eV, E0 ended at −2725.3782 eV, and the largest force ended at 0.035 eV/Å. The relaxation and the second sampling of k took 215 min of wall time on 60 CPU cores.

Its atoms are F 1 to 64, K 65 to 76, Rb 77 to 87, Au 88 to 101, Hg 102 to 115 and Tl 116 to 128. These are the relaxed atoms nearest to the defect, and any others that moved far.

| Atom | From the defect (Å) | Offset x, y, z (Å) | Moved (Å) |
|---|---|---|---|
| Tl122 (the defect's) | 0.00 | 0.00 0.00 0.00 | 0.29 |
| F39 | 2.43 | −2.13 1.17 −0.19 | 0.08 |
| F15 | 2.59 | −0.05 1.78 1.88 | 0.08 |
| F14 | 2.62 | −0.01 2.10 −1.56 | 0.12 |
| F45 | 2.73 | −1.32 −0.63 −2.31 | 0.06 |
| F31 | 2.92 | −2.29 −0.94 1.55 | 0.06 |
| F54 | 3.15 | 1.24 −2.85 0.45 | 0.06 |
| F18 | 3.25 | 1.40 −1.44 −2.55 | 0.08 |
| F1 | 3.28 | 2.65 0.95 −1.68 | 0.30 |
| F35 | 3.36 | −0.18 −1.12 3.17 | 0.27 |
| Tl125 | 3.39 | −1.48 0.57 3.00 | 0.14 |
| Hg104 | 3.47 | 1.02 0.80 −3.22 | 0.13 |
| Tl128 | 3.71 | −2.36 1.67 −2.32 | 0.09 |
| K76 | 3.76 | 3.37 −1.49 −0.77 | 0.10 |

E_defect − E_perfect = −2725.3782 − (−2688.2173) = −37.161 eV.

With the second sampling of k the same atoms gave this.

```
   1 F= -.27253668E+04 E0= -.27253619E+04  d E =-.979666E-02
```

There the difference is −2725.3619 − (−2688.2321) = −37.130 eV, which is the one used, as that mesh is denser. The error bar is √(0.031² + 0.002²), which is rounded to 0.03 eV.

Against the pure elements, E_f = −37.130 + (−13.638) − (−52.815) = 2.05 ± 0.03 eV. It becomes 2.05 + (−3.07) − (−1.01) = −0.02 eV when fixed by the rival phases.

#### The Tl-on-Hg antisite, on site Hg1

##### Charge 0

VASP printed this energy after each step of the relaxation, in eV, and then these last iterations.

```
   1 F= -.26929422E+04 E0= -.26929406E+04  d E =-.316770E-02
   1 F= -.26930221E+04 E0= -.26930211E+04  d E =-.269302E+04
   2 F= -.26930587E+04 E0= -.26930581E+04  d E =-.269306E+04
   3 F= -.26930721E+04 E0= -.26930715E+04  d E =-.269307E+04
   4 F= -.26930789E+04 E0= -.26930784E+04  d E =-.269308E+04
   5 F= -.26930829E+04 E0= -.26930824E+04  d E =-.269308E+04
   1 F= -.26930855E+04 E0= -.26930850E+04  d E =-.107988E-02

       N       E                     dE             d eps       ncg     rms          rms(c)
...
DAV:   3    -0.269309748990E+04    0.11049E+00   -0.18544E-01 10620   0.108E+00    0.107E+00
DAV:   4    -0.269308613000E+04    0.11360E-01   -0.14178E-01 10575   0.699E-01    0.444E-01
DAV:   5    -0.269308617034E+04   -0.40340E-04   -0.21813E-02 10545   0.269E-01    0.247E-01
DAV:   6    -0.269308580892E+04    0.36143E-03   -0.35656E-03 10380   0.100E-01    0.137E-01
DAV:   7    -0.269308553692E+04    0.27200E-03   -0.36681E-04  6405   0.746E-02    0.738E-02
DAV:   8    -0.269308550722E+04    0.29705E-04   -0.88036E-04  8205   0.851E-02
   1 F= -.26930855E+04 E0= -.26930850E+04  d E =-.107988E-02

  free  energy   TOTEN  =     -2693.08550722 eV
  energy  without entropy=    -2693.08442734  energy(sigma->0) =    -2693.08496728
```

It started from PET-MAD's structure, slightly shaken. In 7 steps F fell by 0.14 eV, E0 ended at −2693.0850 eV, and the largest force ended at 0.026 eV/Å. The relaxation and the second sampling of k took 79 min of wall time on 60 CPU cores.

Its atoms are F 1 to 64, K 65 to 76, Rb 77 to 88, Au 89 to 102, Hg 103 to 115 and Tl 116 to 128. These are the relaxed atoms nearest to the defect, and any others that moved far.

| Atom | From the defect (Å) | Offset x, y, z (Å) | Moved (Å) |
|---|---|---|---|
| Tl122 (the defect's) | 0.00 | 0.00 0.00 0.00 | 0.03 |
| F8 | 2.17 | −0.61 −1.83 −0.99 | 0.17 |
| F27 | 2.26 | 0.64 −1.62 1.43 | 0.08 |
| F11 | 2.33 | −1.55 0.24 1.71 | 0.21 |
| F37 | 2.49 | −2.03 0.68 −1.27 | 0.19 |
| F57 | 2.57 | 2.55 −0.31 0.19 | 0.18 |
| Au102 | 2.72 | 0.48 2.66 −0.30 | 0.01 |
| Hg110 | 2.91 | 1.10 1.13 −2.44 | 0.12 |
| Hg115 | 3.38 | −0.47 2.45 2.28 | 0.10 |
| Hg112 | 3.66 | −3.23 1.70 0.32 | 0.05 |
| Hg107 | 3.81 | 0.05 −3.80 0.19 | 0.06 |
| F32 | 3.84 | 0.88 1.26 3.52 | 0.05 |
| F49 | 3.84 | 1.99 −3.19 −0.79 | 0.05 |
| K67 | 3.95 | −0.20 −1.07 3.80 | 0.04 |

These pairs are much closer than any of their kind in the perfect crystal: Tl–Hg at 2.91 Å.

E_defect − E_perfect = −2693.0850 − (−2688.2173) = −4.868 eV.

With the second sampling of k the same atoms gave this.

```
   1 F= -.26930353E+04 E0= -.26930207E+04  d E =-.291707E-01
```

There the difference is −2693.0207 − (−2688.2321) = −4.789 eV, which is the one used, as that mesh is denser. The error bar is √(0.079² + 0.002²), which is rounded to 0.08 eV.

Against the pure elements, E_f = −4.789 − (−52.815) + (−49.057) = −1.03 ± 0.08 eV. It becomes −1.03 − (−1.01) + (0.07) = 0.04 eV when fixed by the rival phases.

#### The Tl-on-Au antisite, on site Au1

##### Charge 0

VASP printed this energy after each step of the relaxation, in eV, and then these last iterations.

```
   1 F= -.26914978E+04 E0= -.26914952E+04  d E =-.514362E-02
   1 F= -.26916717E+04 E0= -.26916712E+04  d E =-.269167E+04
   2 F= -.26917520E+04 E0= -.26917518E+04  d E =-.269175E+04
   3 F= -.26917940E+04 E0= -.26917939E+04  d E =-.269179E+04
   4 F= -.26918163E+04 E0= -.26918162E+04  d E =-.269182E+04
   5 F= -.26918386E+04 E0= -.26918386E+04  d E =-.269184E+04
   6 F= -.26918552E+04 E0= -.26918552E+04  d E =-.269186E+04
   7 F= -.26918711E+04 E0= -.26918711E+04  d E =-.269187E+04
   8 F= -.26918880E+04 E0= -.26918880E+04  d E =-.269189E+04
   9 F= -.26919035E+04 E0= -.26919035E+04  d E =-.269190E+04
  10 F= -.26919139E+04 E0= -.26919139E+04  d E =-.269191E+04
  11 F= -.26919239E+04 E0= -.26919239E+04  d E =-.269192E+04
  12 F= -.26919027E+04 E0= -.26919027E+04  d E =-.269190E+04
  13 F= -.26919363E+04 E0= -.26919363E+04  d E =-.269194E+04
  14 F= -.26919434E+04 E0= -.26919434E+04  d E =-.269194E+04
  15 F= -.26919505E+04 E0= -.26919505E+04  d E =-.269195E+04
  16 F= -.26919600E+04 E0= -.26919600E+04  d E =-.269196E+04
  17 F= -.26919651E+04 E0= -.26919651E+04  d E =-.269197E+04
  18 F= -.26919691E+04 E0= -.26919691E+04  d E =-.269197E+04
  19 F= -.26919718E+04 E0= -.26919718E+04  d E =-.269197E+04
  20 F= -.26919760E+04 E0= -.26919760E+04  d E =-.269198E+04
  21 F= -.26919793E+04 E0= -.26919792E+04  d E =-.269198E+04
  22 F= -.26919834E+04 E0= -.26919834E+04  d E =-.269198E+04
  23 F= -.26919907E+04 E0= -.26919907E+04  d E =-.269199E+04
  24 F= -.26919701E+04 E0= -.26919701E+04  d E =-.269197E+04
   1 F= -.26919908E+04 E0= -.26919908E+04  d E =-.124643E-05

       N       E                     dE             d eps       ncg     rms          rms(c)
...
DAV:   8    -0.269199604889E+04    0.14236E-01   -0.35615E-02 12465   0.487E-01    0.542E-01
DAV:   9    -0.269199236549E+04    0.36834E-02   -0.30517E-02 10230   0.356E-01    0.198E-01
DAV:  10    -0.269199156089E+04    0.80461E-03   -0.38967E-03 10545   0.156E-01    0.122E-01
DAV:  11    -0.269199104907E+04    0.51182E-03   -0.12277E-03  9165   0.113E-01    0.596E-02
DAV:  12    -0.269199076947E+04    0.27960E-03   -0.63610E-04  8550   0.109E-01    0.353E-02
DAV:  13    -0.269199076035E+04    0.91187E-05   -0.60932E-04  8160   0.504E-02
   1 F= -.26919908E+04 E0= -.26919908E+04  d E =-.124643E-05

  free  energy   TOTEN  =     -2691.99076035 eV
  energy  without entropy=    -2691.99075911  energy(sigma->0) =    -2691.99075973
```

It started from PET-MAD's structure, slightly shaken. In 26 steps F fell by 0.49 eV, E0 ended at −2691.9908 eV, and the largest force ended at 0.075 eV/Å. The relaxation and the second sampling of k took 368 min of wall time on 60 CPU cores.

Its atoms are F 1 to 64, K 65 to 76, Rb 77 to 88, Au 89 to 101, Hg 102 to 115 and Tl 116 to 128. These are the relaxed atoms nearest to the defect, and any others that moved far.

| Atom | From the defect (Å) | Offset x, y, z (Å) | Moved (Å) |
|---|---|---|---|
| Tl122 (the defect's) | 0.00 | 0.00 0.00 0.00 | 0.57 |
| F45 | 2.41 | −0.24 0.68 2.30 | 0.42 |
| F32 | 2.43 | −1.74 −1.36 1.03 | 0.11 |
| F57 | 2.75 | 0.04 −2.27 −1.54 | 1.12 |
| F18 | 2.83 | 2.37 −0.06 1.55 | 0.25 |
| Hg105 | 3.19 | 1.61 −0.82 −2.63 | 0.77 |
| Au92 | 3.27 | 0.31 3.21 −0.54 | 0.21 |
| Au97 | 3.28 | −2.21 2.32 −0.72 | 0.08 |
| Au93 | 3.34 | −0.06 1.55 −2.97 | 0.13 |
| Hg115 | 3.37 | −3.34 −0.34 −0.28 | 0.16 |
| Rb87 | 3.37 | 0.71 −2.05 2.58 | 0.42 |
| Au91 | 3.54 | 2.54 1.58 −1.89 | 0.29 |
| Hg104 | 3.64 | 2.46 2.46 1.06 | 0.24 |
| Au101 | 3.69 | −2.37 0.02 −2.83 | 0.21 |
| Tl126 | 4.56 | 0.57 −4.43 −0.93 | 0.53 |
| F5 | 5.04 | 1.86 −2.45 −3.99 | 0.49 |
| F39 | 5.11 | −0.84 2.99 4.06 | 0.34 |
| Au90 | 5.40 | 4.75 2.53 −0.49 | 0.31 |
| K74 | 6.91 | 1.41 −4.82 −4.75 | 0.47 |
| F7 | 7.90 | 6.03 2.89 4.21 | 0.30 |

E_defect − E_perfect = −2691.9908 − (−2688.2173) = −3.774 eV.

With the second sampling of k the same atoms gave this.

```
   1 F= -.26919943E+04 E0= -.26919943E+04  d E =-.259869E-06
```

There the difference is −2691.9943 − (−2688.2321) = −3.762 eV, which is the one used, as that mesh is denser. The error bar is √(0.011² + 0.009²), which is rounded to 0.02 eV.

Against the pure elements, E_f = −3.762 − (−52.815) + (−50.383) = −1.33 ± 0.02 eV. It becomes −1.33 − (−1.01) + (0.09) = −0.23 eV when fixed by the rival phases.

#### The Hg vacancy, on site Hg3

##### Charge 0

VASP printed this energy after each step of the relaxation, in eV, and then these last iterations.

```
   1 F= -.26377408E+04 E0= -.26377129E+04  d E =-.558806E-01
   1 F= -.26379274E+04 E0= -.26379039E+04  d E =-.263793E+04
   2 F= -.26380112E+04 E0= -.26379912E+04  d E =-.263801E+04
   3 F= -.26380575E+04 E0= -.26380429E+04  d E =-.263806E+04
   4 F= -.26380960E+04 E0= -.26380842E+04  d E =-.263810E+04
   5 F= -.26381336E+04 E0= -.26381246E+04  d E =-.263813E+04
   6 F= -.26381546E+04 E0= -.26381484E+04  d E =-.263815E+04
   7 F= -.26381733E+04 E0= -.26381686E+04  d E =-.263817E+04
   8 F= -.26381912E+04 E0= -.26381865E+04  d E =-.263819E+04
   9 F= -.26382014E+04 E0= -.26381970E+04  d E =-.263820E+04
  10 F= -.26382132E+04 E0= -.26382091E+04  d E =-.263821E+04
  11 F= -.26382224E+04 E0= -.26382187E+04  d E =-.263822E+04
  12 F= -.26382230E+04 E0= -.26382208E+04  d E =-.263822E+04
  13 F= -.26382394E+04 E0= -.26382363E+04  d E =-.263824E+04
  14 F= -.26382480E+04 E0= -.26382453E+04  d E =-.263825E+04
  15 F= -.26382597E+04 E0= -.26382573E+04  d E =-.263826E+04
  16 F= -.26382674E+04 E0= -.26382653E+04  d E =-.263827E+04
  17 F= -.26382742E+04 E0= -.26382721E+04  d E =-.263827E+04
  18 F= -.26382801E+04 E0= -.26382780E+04  d E =-.263828E+04
  19 F= -.26382830E+04 E0= -.26382811E+04  d E =-.263828E+04
  20 F= -.26382844E+04 E0= -.26382823E+04  d E =-.263828E+04
  21 F= -.26382853E+04 E0= -.26382834E+04  d E =-.263829E+04
  22 F= -.26382876E+04 E0= -.26382857E+04  d E =-.263829E+04
   1 F= -.26382875E+04 E0= -.26382856E+04  d E =-.370445E-02
   1 F= -.26382575E+04 E0= -.26382559E+04  d E =-.308323E-02
   1 F= -.26382864E+04 E0= -.26382846E+04  d E =-.356409E-02

       N       E                     dE             d eps       ncg     rms          rms(c)
...
DAV:   5    -0.263829486715E+04   -0.84684E-02   -0.29692E-01 10185   0.989E-01    0.923E-01
DAV:   6    -0.263829101633E+04    0.38508E-02   -0.46564E-02 10080   0.382E-01    0.495E-01
DAV:   7    -0.263828816638E+04    0.28499E-02   -0.63654E-03 12240   0.279E-01    0.339E-01
DAV:   8    -0.263828683770E+04    0.13287E-02   -0.52714E-03 10905   0.240E-01    0.134E-01
DAV:   9    -0.263828649171E+04    0.34599E-03   -0.19925E-03  9750   0.101E-01    0.969E-02
DAV:  10    -0.263828636852E+04    0.12319E-03   -0.82370E-04  8040   0.524E-02
   1 F= -.26382864E+04 E0= -.26382846E+04  d E =-.356409E-02

  free  energy   TOTEN  =     -2638.28636852 eV
  energy  without entropy=    -2638.28280443  energy(sigma->0) =    -2638.28458648
```

It started from PET-MAD's structure, slightly shaken. In 26 steps F fell by 0.55 eV, E0 ended at −2638.2846 eV, and the largest force ended at 0.030 eV/Å. The relaxation and the second sampling of k took 206 min of wall time on 60 CPU cores.

Its atoms are F 1 to 64, K 65 to 76, Rb 77 to 88, Au 89 to 102, Hg 103 to 115 and Tl 116 to 127. These are the relaxed atoms nearest to the defect, and any others that moved far.

| Atom | From the defect (Å) | Offset x, y, z (Å) | Moved (Å) |
|---|---|---|---|
| F1 | 1.65 | 1.52 −0.41 0.48 | 1.39 |
| F14 | 2.04 | −1.34 1.40 0.64 | 0.95 |
| Rb80 | 2.60 | −0.54 −0.72 2.44 | 0.95 |
| Au93 | 2.64 | −1.92 1.01 −1.51 | 0.13 |
| Au90 | 2.84 | 0.58 1.87 −2.06 | 0.14 |
| Hg108 | 3.02 | 1.18 −2.54 −1.13 | 0.34 |
| Au92 | 3.03 | −0.16 −0.94 −2.87 | 0.25 |
| F45 | 3.14 | −2.56 −1.59 0.89 | 0.10 |
| F18 | 3.21 | 0.47 −3.07 0.82 | 0.80 |
| Au89 | 3.23 | −2.26 −1.96 −1.21 | 0.18 |
| Au91 | 3.33 | 2.37 −0.11 −2.33 | 0.71 |
| Tl121 | 3.59 | 3.48 0.58 0.66 | 0.31 |
| Tl127 | 3.92 | −3.72 0.77 1.00 | 0.32 |
| F7 | 4.08 | 3.05 0.13 2.71 | 0.73 |
| F30 | 4.22 | 3.03 2.62 1.32 | 0.34 |
| F39 | 4.23 | −2.89 0.77 2.99 | 0.56 |
| Au94 | 4.62 | −2.76 −0.38 −3.68 | 0.53 |
| F64 | 4.80 | 3.05 −3.69 −0.24 | 0.39 |
| Rb87 | 4.88 | −1.71 −4.33 1.46 | 0.32 |
| Hg107 | 4.88 | 3.11 2.46 −2.85 | 0.41 |
| Au96 | 5.02 | 4.31 −2.14 −1.45 | 0.33 |
| F15 | 5.11 | −0.71 0.38 5.04 | 0.73 |
| Au100 | 5.22 | 4.91 0.64 −1.66 | 0.43 |
| F43 | 5.36 | 0.02 −5.08 −1.72 | 0.40 |

E_defect − E_perfect = −2638.2846 − (−2688.2173) = 49.933 eV.

With the second sampling of k the same atoms gave this.

```
   1 F= -.26382578E+04 E0= -.26382568E+04  d E =-.215386E-02
```

There the difference is −2638.2568 − (−2688.2321) = 49.975 eV, which is the one used, as that mesh is denser. The error bar is √(0.043² + 0.002²), which is rounded to 0.04 eV.

Against the pure elements, E_f = 49.975 + (−49.057) = 0.92 ± 0.04 eV. It becomes 0.92 + (0.07) = 0.99 eV when fixed by the rival phases.

#### The Hg interstitial, from void 1

##### Charge 0

VASP printed this energy after each step of the relaxation, in eV, and then these last iterations.

```
   1 F= -.27369306E+04 E0= -.27369154E+04  d E =-.304604E-01
   1 F= -.27370479E+04 E0= -.27370381E+04  d E =-.273705E+04
   2 F= -.27370994E+04 E0= -.27370934E+04  d E =-.273710E+04
   3 F= -.27371295E+04 E0= -.27371261E+04  d E =-.273713E+04
   4 F= -.27371509E+04 E0= -.27371483E+04  d E =-.273715E+04
   5 F= -.27371699E+04 E0= -.27371683E+04  d E =-.273717E+04
   6 F= -.27371782E+04 E0= -.27371770E+04  d E =-.273718E+04
   7 F= -.27371854E+04 E0= -.27371841E+04  d E =-.273719E+04
   8 F= -.27371901E+04 E0= -.27371887E+04  d E =-.273719E+04
   9 F= -.27371937E+04 E0= -.27371926E+04  d E =-.273719E+04
  10 F= -.27371967E+04 E0= -.27371956E+04  d E =-.273720E+04
   1 F= -.27371980E+04 E0= -.27371970E+04  d E =-.207958E-02
   1 F= -.27370037E+04 E0= -.27370021E+04  d E =-.318406E-02
   1 F= -.27371976E+04 E0= -.27371966E+04  d E =-.210287E-02

       N       E                     dE             d eps       ncg     rms          rms(c)
...
DAV:   7    -0.273721203698E+04    0.30619E-01   -0.85531E-02 10605   0.810E-01    0.761E-01
DAV:   8    -0.273720153943E+04    0.10498E-01   -0.38132E-02 10950   0.533E-01    0.325E-01
DAV:   9    -0.273719996441E+04    0.15750E-02   -0.14146E-02 10560   0.239E-01    0.210E-01
DAV:  10    -0.273719897793E+04    0.98648E-03   -0.19067E-03 10035   0.109E-01    0.122E-01
DAV:  11    -0.273719764762E+04    0.13303E-02   -0.26427E-03 10140   0.196E-01    0.658E-02
DAV:  12    -0.273719764597E+04    0.16579E-05   -0.21515E-03  9645   0.841E-02
   1 F= -.27371976E+04 E0= -.27371966E+04  d E =-.210287E-02

  free  energy   TOTEN  =     -2737.19764597 eV
  energy  without entropy=    -2737.19554310  energy(sigma->0) =    -2737.19659453
```

It started from PET-MAD's structure, slightly shaken. In 14 steps F fell by 0.27 eV, E0 ended at −2737.1966 eV, and the largest force ended at 0.044 eV/Å. The relaxation and the second sampling of k took 216 min of wall time on 60 CPU cores.

Its atoms are F 1 to 64, K 65 to 76, Rb 77 to 88, Au 89 to 102, Hg 103 to 117 and Tl 118 to 129. These are the relaxed atoms nearest to the defect, and any others that moved far.

| Atom | From the defect (Å) | Offset x, y, z (Å) | Moved (Å) |
|---|---|---|---|
| Hg117 (the defect's) | 0.00 | 0.00 0.00 0.00 |  |
| F30 | 2.46 | 2.19 −0.09 1.13 | 0.14 |
| F12 | 2.48 | 0.27 1.71 1.77 | 0.28 |
| F14 | 2.51 | −1.67 −1.46 1.18 | 0.30 |
| F9 | 2.59 | −2.20 1.36 −0.05 | 0.28 |
| Au90 | 2.70 | −0.30 −1.14 −2.43 | 0.12 |
| K67 | 3.27 | 2.20 2.42 0.01 | 0.41 |
| Hg105 | 3.28 | −0.80 −3.16 −0.32 | 0.28 |
| Tl121 | 3.31 | −2.13 0.89 −2.37 | 0.36 |
| F1 | 3.41 | 0.64 −2.99 1.50 | 0.15 |
| Tl124 | 3.65 | −2.58 0.55 2.52 | 0.27 |
| Rb77 | 3.67 | 0.63 −0.98 3.48 | 0.12 |
| Tl123 | 3.67 | 2.77 −2.33 0.63 | 0.17 |
| Au91 | 3.86 | 1.62 −2.95 −1.90 | 0.14 |
| F45 | 5.22 | −2.88 −4.33 0.55 | 0.38 |
| F32 | 5.75 | 3.27 4.72 −0.35 | 0.36 |

E_defect − E_perfect = −2737.1966 − (−2688.2173) = −48.979 eV.

With the second sampling of k the same atoms gave this.

```
   1 F= -.27371959E+04 E0= -.27371950E+04  d E =-.178412E-02
```

There the difference is −2737.1950 − (−2688.2321) = −48.963 eV, which is the one used, as that mesh is denser. The error bar is √(0.016² + 0.002²), which is rounded to 0.02 eV.

Against the pure elements, E_f = −48.963 − (−49.057) = 0.09 ± 0.02 eV. It becomes 0.09 − (0.07) = 0.03 eV when fixed by the rival phases.

#### The Hg-on-K antisite, on site K3

##### Charge 0

VASP printed this energy after each step of the relaxation, in eV, and then these last iterations.

```
   1 F= -.27281894E+04 E0= -.27281884E+04  d E =-.208346E-02
   1 F= -.27282883E+04 E0= -.27282875E+04  d E =-.272829E+04
   2 F= -.27283163E+04 E0= -.27283156E+04  d E =-.272832E+04
   3 F= -.27283312E+04 E0= -.27283305E+04  d E =-.272833E+04
   4 F= -.27283392E+04 E0= -.27283386E+04  d E =-.272834E+04
   5 F= -.27283463E+04 E0= -.27283457E+04  d E =-.272835E+04
   6 F= -.27283501E+04 E0= -.27283495E+04  d E =-.272835E+04
   7 F= -.27283536E+04 E0= -.27283530E+04  d E =-.272835E+04
   8 F= -.27283564E+04 E0= -.27283557E+04  d E =-.272836E+04
   9 F= -.27283594E+04 E0= -.27283587E+04  d E =-.272836E+04
  10 F= -.27283604E+04 E0= -.27283597E+04  d E =-.272836E+04
  11 F= -.27283631E+04 E0= -.27283624E+04  d E =-.272836E+04
  12 F= -.27283643E+04 E0= -.27283636E+04  d E =-.272836E+04
   1 F= -.27283650E+04 E0= -.27283642E+04  d E =-.154261E-02
   1 F= -.27281633E+04 E0= -.27281622E+04  d E =-.217392E-02
   1 F= -.27283642E+04 E0= -.27283634E+04  d E =-.153165E-02

       N       E                     dE             d eps       ncg     rms          rms(c)
...
DAV:   8    -0.272836786232E+04    0.12675E-01   -0.26031E-02 11130   0.615E-01    0.339E-01
DAV:   9    -0.272836558282E+04    0.22795E-02   -0.21505E-02 10665   0.367E-01    0.213E-01
DAV:  10    -0.272836525617E+04    0.32665E-03   -0.43378E-03 10440   0.120E-01    0.174E-01
DAV:  11    -0.272836469198E+04    0.56419E-03   -0.11613E-03  9195   0.875E-02    0.792E-02
DAV:  12    -0.272836414201E+04    0.54997E-03   -0.14893E-03  9375   0.157E-01    0.798E-02
DAV:  13    -0.272836417911E+04   -0.37099E-04   -0.13989E-03  9240   0.625E-02
   1 F= -.27283642E+04 E0= -.27283634E+04  d E =-.153165E-02

  free  energy   TOTEN  =     -2728.36417911 eV
  energy  without entropy=    -2728.36264746  energy(sigma->0) =    -2728.36341329
```

It started from PET-MAD's structure, slightly shaken. In 16 steps F fell by 0.17 eV, E0 ended at −2728.3634 eV, and the largest force ended at 0.047 eV/Å. The relaxation and the second sampling of k took 102 min of wall time on 60 CPU cores.

Its atoms are F 1 to 64, K 65 to 75, Rb 76 to 87, Au 88 to 101, Hg 102 to 116 and Tl 117 to 128. These are the relaxed atoms nearest to the defect, and any others that moved far.

| Atom | From the defect (Å) | Offset x, y, z (Å) | Moved (Å) |
|---|---|---|---|
| Hg102 (the defect's) | 0.00 | 0.00 0.00 0.00 | 0.11 |
| F30 | 2.25 | 0.12 −1.97 1.08 | 0.35 |
| F32 | 2.29 | 0.82 2.14 −0.08 | 0.34 |
| F27 | 2.35 | 0.71 −0.55 −2.17 | 0.13 |
| F12 | 2.36 | −1.53 0.06 1.79 | 0.40 |
| F11 | 2.37 | −1.51 1.14 −1.43 | 0.51 |
| F41 | 2.40 | 2.35 −0.49 0.02 | 0.22 |
| F21 | 3.15 | 1.17 1.22 2.66 | 0.09 |
| Hg116 | 3.69 | −0.45 3.35 −1.48 | 0.11 |
| Tl117 | 3.76 | 2.32 −1.62 2.47 | 0.22 |
| Tl118 | 3.82 | −0.67 0.67 3.70 | 0.07 |
| Tl126 | 3.86 | 3.05 −1.05 −2.12 | 0.03 |
| Hg103 | 3.91 | 0.10 1.12 −3.75 | 0.02 |
| Rb80 | 4.00 | −3.42 1.88 0.86 | 0.06 |
| F7 | 5.02 | 0.99 −4.09 2.74 | 0.54 |

E_defect − E_perfect = −2728.3634 − (−2688.2173) = −40.146 eV.

With the second sampling of k the same atoms gave this.

```
   1 F= -.27283133E+04 E0= -.27282986E+04  d E =-.292661E-01
```

There the difference is −2728.2986 − (−2688.2321) = −40.067 eV, which is the one used, as that mesh is denser. The error bar is √(0.080² + 0.002²), which is rounded to 0.08 eV.

Against the pure elements, E_f = −40.067 + (−5.710) − (−49.057) = 3.28 ± 0.08 eV. It becomes 3.28 + (−3.11) − (0.07) = 0.10 eV when fixed by the rival phases.

#### The Hg-on-Rb antisite, on site Rb6

##### Charge 0

VASP printed this energy after each step of the relaxation, in eV, and then these last iterations.

```
   1 F= -.27201005E+04 E0= -.27200999E+04  d E =-.122507E-02
   1 F= -.27202933E+04 E0= -.27202930E+04  d E =-.272029E+04
   2 F= -.27203560E+04 E0= -.27203557E+04  d E =-.272036E+04
   3 F= -.27203925E+04 E0= -.27203923E+04  d E =-.272039E+04
   4 F= -.27204190E+04 E0= -.27204188E+04  d E =-.272042E+04
   5 F= -.27204413E+04 E0= -.27204411E+04  d E =-.272044E+04
   6 F= -.27204491E+04 E0= -.27204489E+04  d E =-.272045E+04
   7 F= -.27204548E+04 E0= -.27204545E+04  d E =-.272045E+04
   8 F= -.27204578E+04 E0= -.27204576E+04  d E =-.272046E+04
   1 F= -.27204596E+04 E0= -.27204593E+04  d E =-.470641E-03
   1 F= -.27203789E+04 E0= -.27203786E+04  d E =-.579320E-03
   1 F= -.27204602E+04 E0= -.27204600E+04  d E =-.526704E-03
   1 F= -.27204629E+04 E0= -.27204626E+04  d E =-.501252E-03

       N       E                     dE             d eps       ncg     rms          rms(c)
...
DAV:   3    -0.272049010873E+04    0.16705E+00   -0.25396E-01 10620   0.135E+00    0.141E+00
DAV:   4    -0.272046366385E+04    0.26445E-01   -0.24584E-01 10650   0.959E-01    0.573E-01
DAV:   5    -0.272046386889E+04   -0.20504E-03   -0.45971E-02 10545   0.403E-01    0.307E-01
DAV:   6    -0.272046350391E+04    0.36499E-03   -0.88590E-03 10305   0.142E-01    0.191E-01
DAV:   7    -0.272046310703E+04    0.39688E-03   -0.12246E-03  9975   0.110E-01    0.130E-01
DAV:   8    -0.272046287961E+04    0.22742E-03   -0.83051E-04  8745   0.101E-01
   1 F= -.27204629E+04 E0= -.27204626E+04  d E =-.501252E-03

  free  energy   TOTEN  =     -2720.46287961 eV
  energy  without entropy=    -2720.46237835  energy(sigma->0) =    -2720.46262898
```

It started from PET-MAD's structure, slightly shaken. In 13 steps F fell by 0.36 eV, E0 ended at −2720.4626 eV, and the largest force ended at 0.029 eV/Å. The relaxation and the second sampling of k took 230 min of wall time on 60 CPU cores.

Its atoms are F 1 to 64, K 65 to 76, Rb 77 to 87, Au 88 to 101, Hg 102 to 116 and Tl 117 to 128. These are the relaxed atoms nearest to the defect, and any others that moved far.

| Atom | From the defect (Å) | Offset x, y, z (Å) | Moved (Å) |
|---|---|---|---|
| Hg102 (the defect's) | 0.00 | 0.00 0.00 0.00 | 0.27 |
| F26 | 2.19 | 1.84 0.78 0.89 | 0.48 |
| F3 | 2.21 | −2.11 0.15 −0.63 | 0.35 |
| F31 | 2.34 | 1.50 0.12 −1.79 | 0.77 |
| F28 | 2.41 | 0.14 −2.18 −1.02 | 0.65 |
| F2 | 2.45 | −0.09 −1.62 1.83 | 0.29 |
| F19 | 2.62 | −1.04 1.68 1.72 | 0.16 |
| F36 | 3.09 | 0.90 2.81 −0.90 | 0.23 |
| K68 | 3.50 | 0.60 0.53 3.41 | 0.09 |
| Rb84 | 3.52 | −2.73 −0.71 2.10 | 0.11 |
| Tl125 | 3.54 | 2.79 1.87 −1.12 | 0.48 |
| F22 | 4.03 | −1.36 −1.69 −3.39 | 0.33 |
| K72 | 4.07 | 1.00 3.64 1.52 | 0.03 |
| Rb78 | 4.12 | 3.08 −2.31 −1.47 | 0.34 |
| F35 | 4.29 | 4.18 0.21 −0.98 | 0.42 |
| F48 | 4.61 | 3.40 3.01 0.75 | 0.36 |
| F39 | 4.72 | 2.43 2.11 −3.45 | 0.47 |
| F29 | 5.25 | 1.09 −4.83 −1.75 | 0.46 |

E_defect − E_perfect = −2720.4626 − (−2688.2173) = −32.245 eV.

With the second sampling of k the same atoms gave this.

```
   1 F= -.27204007E+04 E0= -.27203861E+04  d E =-.291078E-01
```

There the difference is −2720.3861 − (−2688.2321) = −32.154 eV, which is the one used, as that mesh is denser. The error bar is √(0.091² + 0.003²), which is rounded to 0.09 eV.

Against the pure elements, E_f = −32.154 + (−13.638) − (−49.057) = 3.27 ± 0.09 eV. It becomes 3.27 + (−3.07) − (0.07) = 0.13 eV when fixed by the rival phases.

#### The Hg-on-Tl antisite, on site Tl4

##### Charge 0

VASP printed this energy after each step of the relaxation, in eV, and then these last iterations.

```
   1 F= -.26829728E+04 E0= -.26829507E+04  d E =-.441148E-01
   1 F= -.26830373E+04 E0= -.26830173E+04  d E =-.268304E+04
   2 F= -.26830607E+04 E0= -.26830422E+04  d E =-.268306E+04
   3 F= -.26830705E+04 E0= -.26830522E+04  d E =-.268307E+04
   4 F= -.26830749E+04 E0= -.26830567E+04  d E =-.268307E+04
   5 F= -.26830768E+04 E0= -.26830582E+04  d E =-.268308E+04
   6 F= -.26830757E+04 E0= -.26830563E+04  d E =-.268308E+04
   7 F= -.26830795E+04 E0= -.26830605E+04  d E =-.268308E+04
   8 F= -.26830774E+04 E0= -.26830591E+04  d E =-.268308E+04
   9 F= -.26830808E+04 E0= -.26830622E+04  d E =-.268308E+04
   1 F= -.26830819E+04 E0= -.26830631E+04  d E =-.375017E-01
   1 F= -.26829685E+04 E0= -.26829489E+04  d E =-.392146E-01
   1 F= -.26830807E+04 E0= -.26830621E+04  d E =-.371445E-01

       N       E                     dE             d eps       ncg     rms          rms(c)
...
DAV:   7    -0.268308827881E+04    0.22384E-01   -0.67507E-02 11025   0.707E-01    0.718E-01
DAV:   8    -0.268308202434E+04    0.62545E-02   -0.32047E-02 10290   0.482E-01    0.250E-01
DAV:   9    -0.268308154925E+04    0.47508E-03   -0.10278E-02 10230   0.202E-01    0.186E-01
DAV:  10    -0.268308126223E+04    0.28702E-03   -0.15489E-03  8970   0.873E-02    0.110E-01
DAV:  11    -0.268308075235E+04    0.50988E-03   -0.16540E-03  9690   0.127E-01    0.625E-02
DAV:  12    -0.268308070038E+04    0.51969E-04   -0.93009E-04  8610   0.695E-02
   1 F= -.26830807E+04 E0= -.26830621E+04  d E =-.371445E-01

  free  energy   TOTEN  =     -2683.08070038 eV
  energy  without entropy=    -2683.04355592  energy(sigma->0) =    -2683.06212815
```

It started from PET-MAD's structure, slightly shaken. In 13 steps F fell by 0.11 eV, E0 ended at −2683.0621 eV, and the largest force ended at 0.045 eV/Å. The relaxation and the second sampling of k took 102 min of wall time on 60 CPU cores.

Its atoms are F 1 to 64, K 65 to 76, Rb 77 to 88, Au 89 to 102, Hg 103 to 117 and Tl 118 to 128. These are the relaxed atoms nearest to the defect, and any others that moved far.

| Atom | From the defect (Å) | Offset x, y, z (Å) | Moved (Å) |
|---|---|---|---|
| Hg103 (the defect's) | 0.00 | 0.00 0.00 0.00 | 0.14 |
| F25 | 2.27 | −0.13 1.81 −1.37 | 0.06 |
| F9 | 2.30 | −0.42 0.58 2.18 | 0.11 |
| F59 | 2.41 | −2.32 0.64 −0.13 | 0.18 |
| Au90 | 2.66 | 1.70 −2.03 −0.28 | 0.07 |
| F17 | 2.82 | −0.87 −1.04 −2.47 | 0.13 |
| Au93 | 2.82 | −0.87 −2.66 0.31 | 0.14 |
| Hg116 | 3.44 | −2.80 −1.47 −1.37 | 0.07 |
| F11 | 3.55 | 2.42 2.58 0.24 | 0.10 |
| K68 | 3.72 | 1.04 0.50 −3.54 | 0.07 |
| K73 | 3.95 | −3.03 1.21 2.23 | 0.07 |
| Hg111 | 3.96 | −2.83 2.26 −1.61 | 0.05 |
| Hg114 | 4.17 | 0.85 3.86 −1.33 | 0.04 |
| F8 | 4.20 | 3.36 0.29 −2.50 | 0.03 |

E_defect − E_perfect = −2683.0621 − (−2688.2173) = 5.155 eV.

With the second sampling of k the same atoms gave this.

```
   1 F= -.26830580E+04 E0= -.26830358E+04  d E =-.442772E-01
```

There the difference is −2683.0358 − (−2688.2321) = 5.196 eV, which is the one used, as that mesh is denser. The error bar is √(0.041² + 0.003²), which is rounded to 0.04 eV.

Against the pure elements, E_f = 5.196 + (−52.815) − (−49.057) = 1.44 ± 0.04 eV. It becomes 1.44 + (−1.01) − (0.07) = 0.36 eV when fixed by the rival phases.

#### The Hg-on-Au antisite, on site Au1

##### Charge 0

VASP printed this energy after each step of the relaxation, in eV, and then these last iterations.

```
   1 F= -.26875510E+04 E0= -.26875503E+04  d E =-.150660E-02
   1 F= -.26876180E+04 E0= -.26876174E+04  d E =-.268762E+04
   2 F= -.26876565E+04 E0= -.26876560E+04  d E =-.268766E+04
   3 F= -.26876697E+04 E0= -.26876692E+04  d E =-.268767E+04
   4 F= -.26876780E+04 E0= -.26876775E+04  d E =-.268768E+04
   5 F= -.26876836E+04 E0= -.26876831E+04  d E =-.268768E+04
   6 F= -.26876847E+04 E0= -.26876841E+04  d E =-.268768E+04
   7 F= -.26876872E+04 E0= -.26876866E+04  d E =-.268769E+04
   8 F= -.26876867E+04 E0= -.26876861E+04  d E =-.268769E+04
   9 F= -.26876884E+04 E0= -.26876878E+04  d E =-.268769E+04
  10 F= -.26876874E+04 E0= -.26876868E+04  d E =-.268769E+04
  11 F= -.26876900E+04 E0= -.26876894E+04  d E =-.268769E+04
   1 F= -.26876902E+04 E0= -.26876896E+04  d E =-.115469E-02
   1 F= -.26875410E+04 E0= -.26875403E+04  d E =-.149105E-02
   1 F= -.26876901E+04 E0= -.26876895E+04  d E =-.115942E-02

       N       E                     dE             d eps       ncg     rms          rms(c)
...
DAV:   8    -0.268769493911E+04    0.67340E-02   -0.28689E-02 10770   0.476E-01    0.381E-01
DAV:   9    -0.268769192594E+04    0.30132E-02   -0.11036E-02 10620   0.257E-01    0.171E-01
DAV:  10    -0.268769112530E+04    0.80064E-03   -0.26722E-03 10455   0.105E-01    0.113E-01
DAV:  11    -0.268769035144E+04    0.77385E-03   -0.99294E-04  9075   0.124E-01    0.548E-02
DAV:  12    -0.268769008483E+04    0.26661E-03   -0.99701E-04  8970   0.942E-02    0.433E-02
DAV:  13    -0.268769007677E+04    0.80628E-05   -0.70874E-04  8130   0.570E-02
   1 F= -.26876901E+04 E0= -.26876895E+04  d E =-.115942E-02

  free  energy   TOTEN  =     -2687.69007677 eV
  energy  without entropy=    -2687.68891735  energy(sigma->0) =    -2687.68949706
```

It started from PET-MAD's structure, slightly shaken. In 15 steps F fell by 0.14 eV, E0 ended at −2687.6895 eV, and the largest force ended at 0.020 eV/Å. The relaxation and the second sampling of k took 224 min of wall time on 60 CPU cores.

Its atoms are F 1 to 64, K 65 to 76, Rb 77 to 88, Au 89 to 101, Hg 102 to 116 and Tl 117 to 128. These are the relaxed atoms nearest to the defect, and any others that moved far.

| Atom | From the defect (Å) | Offset x, y, z (Å) | Moved (Å) |
|---|---|---|---|
| Hg109 (the defect's) | 0.00 | 0.00 0.00 0.00 | 0.20 |
| F45 | 2.29 | 0.07 0.44 2.25 | 0.12 |
| F32 | 2.42 | −1.37 −1.68 1.07 | 0.31 |
| Hg105 | 2.73 | 1.44 −1.36 −1.88 | 0.16 |
| Au97 | 2.84 | −2.02 1.97 −0.37 | 0.06 |
| Au93 | 2.97 | 0.17 1.26 −2.69 | 0.12 |
| Au92 | 3.04 | 0.49 2.98 −0.32 | 0.14 |
| Hg116 | 3.24 | −3.16 −0.72 −0.01 | 0.23 |
| Au101 | 3.24 | −2.03 −0.32 −2.50 | 0.10 |
| Au91 | 3.34 | 2.68 1.13 −1.63 | 0.11 |
| F18 | 3.37 | 2.77 −0.25 1.91 | 0.08 |
| Hg104 | 3.56 | 2.58 2.10 1.26 | 0.07 |
| Rb87 | 3.57 | 1.03 −2.28 2.54 | 0.12 |
| Tl128 | 3.60 | −0.94 2.72 2.17 | 0.07 |

E_defect − E_perfect = −2687.6895 − (−2688.2173) = 0.528 eV.

With the second sampling of k the same atoms gave this.

```
   1 F= -.26876435E+04 E0= -.26876290E+04  d E =-.289544E-01
```

There the difference is −2687.6290 − (−2688.2321) = 0.603 eV, which is the one used, as that mesh is denser. The error bar is √(0.075² + 0.001²), which is rounded to 0.08 eV.

Against the pure elements, E_f = 0.603 − (−49.057) + (−50.383) = −0.72 ± 0.08 eV. It becomes −0.72 − (0.07) + (0.09) = −0.70 eV when fixed by the rival phases.

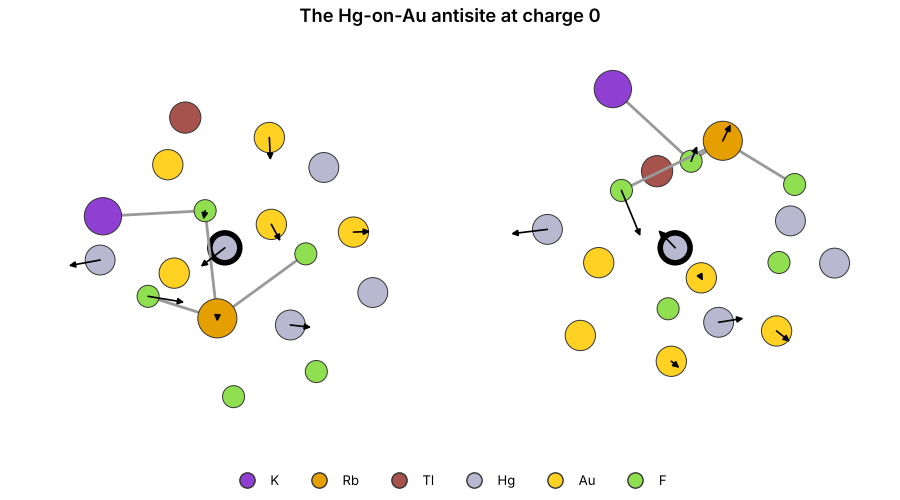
The relaxed atoms within 4.3 Å of the Hg-on-Au antisite at charge 0, in two views. The defect's own atom has a thick black ring. An arrow starts at an atom's new place and shows the move that brought it there, 4 times enlarged, where that is over 0.1 Å.

#### The Au vacancy, on site Au5

##### Charge 0

VASP printed this energy after each step of the relaxation, in eV, and then these last iterations.

```
   1 F= -.26375462E+04 E0= -.26375111E+04  d E =-.701449E-01
   1 F= -.26376335E+04 E0= -.26375992E+04  d E =-.263763E+04
   2 F= -.26376738E+04 E0= -.26376409E+04  d E =-.263767E+04
   3 F= -.26376892E+04 E0= -.26376570E+04  d E =-.263769E+04
   4 F= -.26376962E+04 E0= -.26376641E+04  d E =-.263770E+04
   5 F= -.26376996E+04 E0= -.26376677E+04  d E =-.263770E+04
   6 F= -.26377028E+04 E0= -.26376714E+04  d E =-.263770E+04
   7 F= -.26377062E+04 E0= -.26376752E+04  d E =-.263771E+04
   8 F= -.26377092E+04 E0= -.26376792E+04  d E =-.263771E+04
   9 F= -.26377108E+04 E0= -.26376823E+04  d E =-.263771E+04
  10 F= -.26377149E+04 E0= -.26376863E+04  d E =-.263771E+04
  11 F= -.26377155E+04 E0= -.26376865E+04  d E =-.263772E+04
  12 F= -.26377182E+04 E0= -.26376898E+04  d E =-.263772E+04
  13 F= -.26377057E+04 E0= -.26376790E+04  d E =-.263771E+04
  14 F= -.26377223E+04 E0= -.26376950E+04  d E =-.263772E+04
  15 F= -.26377241E+04 E0= -.26376971E+04  d E =-.263772E+04
  16 F= -.26377274E+04 E0= -.26377005E+04  d E =-.263773E+04
  17 F= -.26377320E+04 E0= -.26377050E+04  d E =-.263773E+04
  18 F= -.26377324E+04 E0= -.26377052E+04  d E =-.263773E+04
  19 F= -.26377441E+04 E0= -.26377167E+04  d E =-.263774E+04
  20 F= -.26377668E+04 E0= -.26377391E+04  d E =-.263777E+04
  21 F= -.26377625E+04 E0= -.26377352E+04  d E =-.263776E+04
  22 F= -.26377657E+04 E0= -.26377381E+04  d E =-.263777E+04
  23 F= -.26377874E+04 E0= -.26377599E+04  d E =-.263779E+04
  24 F= -.26377891E+04 E0= -.26377616E+04  d E =-.263779E+04
   1 F= -.26377924E+04 E0= -.26377649E+04  d E =-.550348E-01
   1 F= -.26377299E+04 E0= -.26377040E+04  d E =-.517535E-01
   1 F= -.26377923E+04 E0= -.26377648E+04  d E =-.550387E-01

       N       E                     dE             d eps       ncg     rms          rms(c)
...
DAV:   8    -0.263779500974E+04    0.18080E-01   -0.45832E-02 11160   0.715E-01    0.437E-01
DAV:   9    -0.263779354361E+04    0.14661E-02   -0.39358E-02 10305   0.432E-01    0.253E-01
DAV:  10    -0.263779299707E+04    0.54654E-03   -0.33805E-03 10815   0.146E-01    0.149E-01
DAV:  11    -0.263779257160E+04    0.42547E-03   -0.23358E-03  9795   0.143E-01    0.867E-02
DAV:  12    -0.263779227103E+04    0.30057E-03   -0.11756E-03  9195   0.127E-01    0.657E-02
DAV:  13    -0.263779228128E+04   -0.10252E-04   -0.15337E-03  9270   0.874E-02
   1 F= -.26377923E+04 E0= -.26377648E+04  d E =-.550387E-01

  free  energy   TOTEN  =     -2637.79228128 eV
  energy  without entropy=    -2637.73724261  energy(sigma->0) =    -2637.76476194
```

It started from PET-MAD's structure, slightly shaken. In 28 steps F fell by 0.25 eV, E0 ended at −2637.7648 eV, and the largest force ended at 0.030 eV/Å. The relaxation and the second sampling of k took 353 min of wall time on 60 CPU cores.

Its atoms are F 1 to 64, K 65 to 76, Rb 77 to 88, Au 89 to 101, Hg 102 to 115 and Tl 116 to 127. These are the relaxed atoms nearest to the defect, and any others that moved far.

| Atom | From the defect (Å) | Offset x, y, z (Å) | Moved (Å) |
|---|---|---|---|
| F14 | 1.90 | 0.35 0.57 1.77 | 1.48 |
| Hg104 | 2.62 | 2.00 −0.98 1.38 | 0.20 |
| Au90 | 2.66 | 2.44 0.73 −0.78 | 0.22 |
| Tl127 | 2.73 | −1.77 −0.25 2.07 | 0.60 |
| Hg114 | 2.73 | −1.93 1.19 −1.53 | 0.13 |
| Au97 | 2.74 | −2.39 −1.29 −0.37 | 0.35 |
| Au89 | 2.85 | −0.12 −2.83 0.25 | 0.25 |
| Au93 | 3.01 | −0.31 −1.84 −2.36 | 0.08 |
| Tl119 | 3.02 | 1.01 2.84 −0.17 | 0.13 |
| F17 | 3.06 | −0.03 1.64 −2.58 | 0.21 |
| Au92 | 3.30 | 2.22 −2.01 −1.38 | 0.14 |
| F45 | 3.42 | −0.57 −2.43 2.33 | 0.28 |
| F59 | 3.50 | −1.28 3.23 −0.37 | 0.14 |
| Hg106 | 3.77 | 1.59 −0.24 −3.41 | 0.12 |
| F62 | 3.96 | −2.08 1.78 2.87 | 0.41 |
| F39 | 4.23 | −0.98 −0.31 4.10 | 0.66 |
| Tl122 | 4.48 | 0.24 2.07 3.97 | 0.50 |
| F1 | 4.56 | 2.98 −0.67 3.38 | 0.60 |
| F7 | 7.14 | 5.43 −0.85 4.56 | 0.34 |

E_defect − E_perfect = −2637.7648 − (−2688.2173) = 50.452 eV.

With the second sampling of k the same atoms gave this.

```
   1 F= -.26377769E+04 E0= -.26377495E+04  d E =-.547956E-01
```

There the difference is −2637.7495 − (−2688.2321) = 50.483 eV, which is the one used, as that mesh is denser. The error bar is √(0.030² + 0.003²), which is rounded to 0.03 eV.

Against the pure elements, E_f = 50.483 + (−50.383) = 0.10 ± 0.03 eV. It becomes 0.10 + (0.09) = 0.19 eV when fixed by the rival phases.

#### The Au interstitial, from void 4

##### Charge 0

VASP printed this energy after each step of the relaxation, in eV, and then these last iterations.

```
   1 F= -.27377681E+04 E0= -.27377655E+04  d E =-.511561E-02
   1 F= -.27379108E+04 E0= -.27379091E+04  d E =-.273791E+04
   2 F= -.27379644E+04 E0= -.27379629E+04  d E =-.273796E+04
   3 F= -.27379910E+04 E0= -.27379897E+04  d E =-.273799E+04
   4 F= -.27380040E+04 E0= -.27380028E+04  d E =-.273800E+04
   5 F= -.27380159E+04 E0= -.27380148E+04  d E =-.273802E+04
   6 F= -.27380231E+04 E0= -.27380222E+04  d E =-.273802E+04
   7 F= -.27380272E+04 E0= -.27380264E+04  d E =-.273803E+04
   8 F= -.27380316E+04 E0= -.27380309E+04  d E =-.273803E+04
   9 F= -.27380380E+04 E0= -.27380373E+04  d E =-.273804E+04
  10 F= -.27380287E+04 E0= -.27380282E+04  d E =-.273803E+04
  11 F= -.27380476E+04 E0= -.27380470E+04  d E =-.273805E+04
  12 F= -.27380498E+04 E0= -.27380492E+04  d E =-.273805E+04
  13 F= -.27380536E+04 E0= -.27380530E+04  d E =-.273805E+04
  14 F= -.27380561E+04 E0= -.27380556E+04  d E =-.273806E+04
  15 F= -.27380587E+04 E0= -.27380582E+04  d E =-.273806E+04
  16 F= -.27380604E+04 E0= -.27380599E+04  d E =-.273806E+04
  17 F= -.27380613E+04 E0= -.27380608E+04  d E =-.273806E+04
   1 F= -.27380628E+04 E0= -.27380623E+04  d E =-.973457E-03

       N       E                     dE             d eps       ncg     rms          rms(c)
...
DAV:   3    -0.273808859331E+04    0.95522E-01   -0.17450E-01 10815   0.107E+00    0.135E+00
DAV:   4    -0.273806400252E+04    0.24591E-01   -0.15774E-01 10650   0.915E-01    0.481E-01
DAV:   5    -0.273806429347E+04   -0.29094E-03   -0.35425E-02 10395   0.338E-01    0.278E-01
DAV:   6    -0.273806349366E+04    0.79981E-03   -0.63451E-03 10365   0.135E-01    0.154E-01
DAV:   7    -0.273806305324E+04    0.44042E-03   -0.69562E-04  7830   0.101E-01    0.115E-01
DAV:   8    -0.273806280686E+04    0.24638E-03   -0.12656E-03  8475   0.126E-01
   1 F= -.27380628E+04 E0= -.27380623E+04  d E =-.973457E-03

  free  energy   TOTEN  =     -2738.06280686 eV
  energy  without entropy=    -2738.06183340  energy(sigma->0) =    -2738.06232013
```

It started from PET-MAD's structure, slightly shaken. In 19 steps F fell by 0.29 eV, E0 ended at −2738.0623 eV, and the largest force ended at 0.033 eV/Å. The relaxation and the second sampling of k took 211 min of wall time on 60 CPU cores.

Its atoms are F 1 to 64, K 65 to 76, Rb 77 to 88, Au 89 to 103, Hg 104 to 117 and Tl 118 to 129. These are the relaxed atoms nearest to the defect, and any others that moved far.

| Atom | From the defect (Å) | Offset x, y, z (Å) | Moved (Å) |
|---|---|---|---|
| Au103 (the defect's) | 0.00 | 0.00 0.00 0.00 |  |
| F5 | 2.32 | −0.01 −2.32 0.03 | 0.58 |
| F20 | 2.38 | 1.32 0.25 −1.97 | 0.19 |
| Hg108 | 2.70 | −0.17 2.68 0.22 | 0.24 |
| Au92 | 2.72 | 0.34 0.60 2.63 | 0.38 |
| Au94 | 2.77 | −2.11 1.14 1.37 | 0.34 |
| Au95 | 3.02 | 2.64 −0.77 1.24 | 0.28 |
| Hg107 | 3.06 | −0.86 −1.93 2.21 | 0.29 |
| F23 | 3.06 | −2.34 −0.54 −1.90 | 0.12 |
| K66 | 3.39 | −0.47 −2.25 −2.49 | 0.49 |
| Tl122 | 3.41 | 3.13 1.09 −0.82 | 0.10 |
| K65 | 3.43 | −0.80 1.50 −2.98 | 0.13 |
| F10 | 3.77 | 2.06 3.14 −0.32 | 0.10 |
| Tl128 | 4.07 | −3.87 1.04 −0.72 | 0.09 |
| F4 | 5.79 | −0.25 −3.20 −4.82 | 0.41 |

These pairs are much closer than any of their kind in the perfect crystal: K–Au at 3.39 Å and K–Au at 3.43 Å.

E_defect − E_perfect = −2738.0623 − (−2688.2173) = −49.845 eV.

With the second sampling of k the same atoms gave this.

```
   1 F= -.27379999E+04 E0= -.27379851E+04  d E =-.296587E-01
```

There the difference is −2737.9851 − (−2688.2321) = −49.753 eV, which is the one used, as that mesh is denser. The error bar is √(0.092² + 0.003²), which is rounded to 0.09 eV.

Against the pure elements, E_f = −49.753 − (−50.383) = 0.63 ± 0.09 eV. It becomes 0.63 − (0.09) = 0.54 eV when fixed by the rival phases.

#### The Au-on-K antisite, on site K1

##### Charge 0

VASP printed this energy after each step of the relaxation, in eV, and then these last iterations.

```
   1 F= -.27275469E+04 E0= -.27275185E+04  d E =-.567584E-01
   1 F= -.27276280E+04 E0= -.27276010E+04  d E =-.272763E+04
   2 F= -.27276567E+04 E0= -.27276316E+04  d E =-.272766E+04
   3 F= -.27276739E+04 E0= -.27276498E+04  d E =-.272767E+04
   4 F= -.27276844E+04 E0= -.27276613E+04  d E =-.272768E+04
   5 F= -.27276906E+04 E0= -.27276678E+04  d E =-.272769E+04
   6 F= -.27276943E+04 E0= -.27276719E+04  d E =-.272769E+04
   7 F= -.27276957E+04 E0= -.27276742E+04  d E =-.272770E+04
   8 F= -.27276983E+04 E0= -.27276769E+04  d E =-.272770E+04
   9 F= -.27276990E+04 E0= -.27276772E+04  d E =-.272770E+04
   1 F= -.27276997E+04 E0= -.27276780E+04  d E =-.435599E-01
   1 F= -.27276510E+04 E0= -.27276316E+04  d E =-.389024E-01
   1 F= -.27277005E+04 E0= -.27276794E+04  d E =-.422839E-01

       N       E                     dE             d eps       ncg     rms          rms(c)
...
DAV:   7    -0.272770872417E+04    0.10702E-01   -0.12981E-02 10770   0.406E-01    0.523E-01
DAV:   8    -0.272770208114E+04    0.66430E-02   -0.20761E-02 12165   0.538E-01    0.205E-01
DAV:   9    -0.272770130458E+04    0.77656E-03   -0.10341E-02 10545   0.190E-01    0.185E-01
DAV:  10    -0.272770102898E+04    0.27560E-03   -0.27602E-03  9735   0.996E-02    0.105E-01
DAV:  11    -0.272770069225E+04    0.33673E-03   -0.47946E-04  7050   0.994E-02    0.522E-02
DAV:  12    -0.272770050926E+04    0.18299E-03   -0.90601E-04  8805   0.101E-01
   1 F= -.27277005E+04 E0= -.27276794E+04  d E =-.422839E-01

  free  energy   TOTEN  =     -2727.70050926 eV
  energy  without entropy=    -2727.65822531  energy(sigma->0) =    -2727.67936728
```

It started from PET-MAD's structure, slightly shaken. In 13 steps F fell by 0.15 eV, E0 ended at −2727.6794 eV, and the largest force ended at 0.040 eV/Å. The relaxation and the second sampling of k took 110 min of wall time on 60 CPU cores.

Its atoms are F 1 to 64, K 65 to 75, Rb 76 to 87, Au 88 to 102, Hg 103 to 116 and Tl 117 to 128. These are the relaxed atoms nearest to the defect, and any others that moved far.

| Atom | From the defect (Å) | Offset x, y, z (Å) | Moved (Å) |
|---|---|---|---|
| Au88 (the defect's) | 0.00 | 0.00 0.00 0.00 | 0.70 |
| F20 | 2.06 | 1.85 −0.87 0.27 | 0.30 |
| F38 | 2.08 | −1.94 0.73 −0.19 | 0.71 |
| F2 | 2.76 | 0.35 2.63 0.77 | 0.39 |
| F28 | 2.78 | 1.20 1.26 −2.17 | 0.43 |
| Hg107 | 2.85 | 0.62 1.24 2.49 | 0.13 |
| F23 | 2.89 | −1.95 −2.10 0.36 | 0.28 |
| F24 | 3.28 | −1.32 −0.42 −2.97 | 0.10 |
| K65 | 3.42 | 0.28 −3.41 0.03 | 0.23 |
| Tl127 | 3.51 | −3.11 −0.38 1.57 | 0.08 |
| Au94 | 3.73 | −1.24 −0.45 3.49 | 0.05 |
| F10 | 3.91 | 2.86 1.75 2.02 | 0.03 |
| Tl118 | 4.06 | 0.35 0.55 −4.00 | 0.19 |
| Tl121 | 4.10 | 3.81 −0.31 1.48 | 0.03 |

These pairs are much closer than any of their kind in the perfect crystal: Au–K at 3.42 Å.

E_defect − E_perfect = −2727.6794 − (−2688.2173) = −39.462 eV.

With the second sampling of k the same atoms gave this.

```
   1 F= -.27276914E+04 E0= -.27276832E+04  d E =-.164106E-01
```

There the difference is −2727.6832 − (−2688.2321) = −39.451 eV, which is the one used, as that mesh is denser. The error bar is √(0.011² + 0.001²), which is rounded to 0.01 eV.

Against the pure elements, E_f = −39.451 + (−5.710) − (−50.383) = 5.22 ± 0.01 eV. It becomes 5.22 + (−3.11) − (0.09) = 2.02 eV when fixed by the rival phases.

#### The Au-on-Rb antisite, on site Rb5

##### Charge 0

VASP printed this energy after each step of the relaxation, in eV, and then these last iterations.

```
   1 F= -.27200485E+04 E0= -.27200178E+04  d E =-.614662E-01
   1 F= -.27201515E+04 E0= -.27201224E+04  d E =-.272015E+04
   2 F= -.27201888E+04 E0= -.27201615E+04  d E =-.272019E+04
   3 F= -.27202114E+04 E0= -.27201862E+04  d E =-.272021E+04
   4 F= -.27202268E+04 E0= -.27202043E+04  d E =-.272023E+04
   5 F= -.27202415E+04 E0= -.27202262E+04  d E =-.272024E+04
   6 F= -.27202524E+04 E0= -.27202382E+04  d E =-.272025E+04
   7 F= -.27202583E+04 E0= -.27202445E+04  d E =-.272026E+04
   8 F= -.27202637E+04 E0= -.27202525E+04  d E =-.272026E+04
   9 F= -.27202690E+04 E0= -.27202619E+04  d E =-.272027E+04
  10 F= -.27202720E+04 E0= -.27202663E+04  d E =-.272027E+04
   1 F= -.27202746E+04 E0= -.27202682E+04  d E =-.127901E-01
   1 F= -.27201658E+04 E0= -.27201486E+04  d E =-.342661E-01
   1 F= -.27202760E+04 E0= -.27202688E+04  d E =-.144700E-01

       N       E                     dE             d eps       ncg     rms          rms(c)
...
DAV:   5    -0.272032085499E+04   -0.40098E-01   -0.28789E+00 10350   0.310E+00    0.298E+00
DAV:   6    -0.272029742207E+04    0.23433E-01   -0.31991E-01 10395   0.104E+00    0.168E+00
DAV:   7    -0.272028500535E+04    0.12417E-01   -0.75056E-02 11370   0.789E-01    0.959E-01
DAV:   8    -0.272027760535E+04    0.74000E-02   -0.31804E-02 10935   0.458E-01    0.359E-01
DAV:   9    -0.272027623428E+04    0.13711E-02   -0.14577E-02 10455   0.246E-01    0.178E-01
DAV:  10    -0.272027602940E+04    0.20488E-03   -0.16555E-03 10140   0.777E-02
   1 F= -.27202760E+04 E0= -.27202688E+04  d E =-.144700E-01

  free  energy   TOTEN  =     -2720.27602940 eV
  energy  without entropy=    -2720.26155943  energy(sigma->0) =    -2720.26879441
```

It started from PET-MAD's structure, slightly shaken. In 14 steps F fell by 0.23 eV, E0 ended at −2720.2688 eV, and the largest force ended at 0.037 eV/Å. The relaxation and the second sampling of k took 118 min of wall time on 60 CPU cores.

Its atoms are F 1 to 64, K 65 to 76, Rb 77 to 87, Au 88 to 102, Hg 103 to 116 and Tl 117 to 128. These are the relaxed atoms nearest to the defect, and any others that moved far.

| Atom | From the defect (Å) | Offset x, y, z (Å) | Moved (Å) |
|---|---|---|---|
| Au88 (the defect's) | 0.00 | 0.00 0.00 0.00 | 0.81 |
| F9 | 2.03 | −1.03 −1.71 −0.34 | 0.83 |
| F50 | 2.04 | 1.25 1.56 0.37 | 0.40 |
| Au96 | 2.87 | −1.18 1.98 −1.70 | 0.28 |
| F11 | 2.92 | 1.63 −0.70 −2.32 | 0.31 |
| F64 | 3.00 | −2.92 0.49 −0.46 | 0.17 |
| F12 | 3.05 | 1.33 −2.00 1.88 | 0.17 |
| F13 | 3.11 | −1.33 2.78 0.44 | 0.18 |
| Hg116 | 3.49 | 2.70 1.49 −1.65 | 0.07 |
| K67 | 3.52 | 2.92 −1.96 −0.20 | 0.10 |
| F53 | 3.74 | −2.77 −0.93 2.34 | 0.14 |
| Hg113 | 3.77 | 0.07 0.76 −3.69 | 0.12 |
| F22 | 3.84 | 1.54 0.58 3.46 | 0.38 |
| Tl120 | 3.85 | −0.61 −2.93 −2.42 | 0.23 |

These pairs are much closer than any of their kind in the perfect crystal: K–Au at 3.52 Å.

E_defect − E_perfect = −2720.2688 − (−2688.2173) = −32.052 eV.

With the second sampling of k the same atoms gave this.

```
   1 F= -.27202594E+04 E0= -.27202557E+04  d E =-.722965E-02
```

There the difference is −2720.2557 − (−2688.2321) = −32.024 eV, which is the one used, as that mesh is denser. The error bar is √(0.028² + 0.002²), which is rounded to 0.03 eV.

Against the pure elements, E_f = −32.024 + (−13.638) − (−50.383) = 4.72 ± 0.03 eV. It becomes 4.72 + (−3.07) − (0.09) = 1.56 eV when fixed by the rival phases.

#### The Au-on-Tl antisite, on site Tl6

##### Charge 0

VASP printed this energy after each step of the relaxation, in eV, and then these last iterations.

```
   1 F= -.26829405E+04 E0= -.26829173E+04  d E =-.465748E-01
   1 F= -.26831207E+04 E0= -.26830975E+04  d E =-.268312E+04
   2 F= -.26831622E+04 E0= -.26831391E+04  d E =-.268316E+04
   3 F= -.26831994E+04 E0= -.26831790E+04  d E =-.268320E+04
   4 F= -.26832238E+04 E0= -.26832059E+04  d E =-.268322E+04
   5 F= -.26832476E+04 E0= -.26832330E+04  d E =-.268325E+04
   6 F= -.26832669E+04 E0= -.26832576E+04  d E =-.268327E+04
   7 F= -.26832787E+04 E0= -.26832706E+04  d E =-.268328E+04
   8 F= -.26832866E+04 E0= -.26832780E+04  d E =-.268329E+04
   9 F= -.26832919E+04 E0= -.26832841E+04  d E =-.268329E+04
  10 F= -.26832946E+04 E0= -.26832888E+04  d E =-.268329E+04
  11 F= -.26832969E+04 E0= -.26832906E+04  d E =-.268330E+04
   1 F= -.26832974E+04 E0= -.26832910E+04  d E =-.128701E-01

       N       E                     dE             d eps       ncg     rms          rms(c)
...
DAV:   2    -0.268332528914E+04    0.77273E-01   -0.42361E-01  9915   0.132E+00    0.126E+00
DAV:   3    -0.268330484038E+04    0.20449E-01   -0.53650E-02 10170   0.528E-01    0.749E-01
DAV:   4    -0.268329828027E+04    0.65601E-02   -0.36749E-02 10200   0.442E-01    0.368E-01
DAV:   5    -0.268329800988E+04    0.27039E-03   -0.99088E-03 10155   0.183E-01    0.199E-01
DAV:   6    -0.268329757018E+04    0.43969E-03   -0.21937E-03  8970   0.934E-02    0.913E-02
DAV:   7    -0.268329740798E+04    0.16221E-03   -0.17845E-04  5535   0.463E-02
   1 F= -.26832974E+04 E0= -.26832910E+04  d E =-.128701E-01

  free  energy   TOTEN  =     -2683.29740798 eV
  energy  without entropy=    -2683.28453783  energy(sigma->0) =    -2683.29097290
```

It started from PET-MAD's structure, slightly shaken. In 13 steps F fell by 0.36 eV, E0 ended at −2683.2910 eV, and the largest force ended at 0.030 eV/Å. The relaxation and the second sampling of k took 183 min of wall time on 60 CPU cores.

Its atoms are F 1 to 64, K 65 to 76, Rb 77 to 88, Au 89 to 103, Hg 104 to 117 and Tl 118 to 128. These are the relaxed atoms nearest to the defect, and any others that moved far.

| Atom | From the defect (Å) | Offset x, y, z (Å) | Moved (Å) |
|---|---|---|---|
| Au89 (the defect's) | 0.00 | 0.00 0.00 0.00 | 0.27 |
| F30 | 2.00 | −0.90 1.79 −0.07 | 1.13 |
| F13 | 2.05 | 0.87 −1.85 0.16 | 0.23 |
| F7 | 2.31 | 0.38 0.42 2.23 | 0.59 |
| F1 | 2.66 | −2.21 −0.74 1.27 | 0.42 |
| Au101 | 2.82 | 1.47 0.48 −2.35 | 0.11 |
| Au92 | 2.82 | −1.02 −0.63 −2.55 | 0.15 |
| F46 | 3.21 | 2.92 0.80 1.04 | 0.70 |
| Hg106 | 3.26 | −3.17 −0.35 −0.67 | 0.33 |
| Au97 | 3.53 | 1.01 −2.54 −2.24 | 0.18 |
| Tl118 | 3.54 | 1.54 2.60 1.84 | 0.48 |
| Hg113 | 3.57 | 3.47 −0.41 −0.76 | 0.07 |
| K76 | 3.61 | −1.15 −3.03 1.58 | 0.17 |
| Rb86 | 3.80 | 2.47 −1.54 2.44 | 0.09 |
| F33 | 5.32 | 5.26 −0.55 0.62 | 0.56 |
| Tl128 | 6.56 | −6.55 0.29 0.12 | 0.33 |

E_defect − E_perfect = −2683.2910 − (−2688.2173) = 4.926 eV.

With the second sampling of k the same atoms gave this.

```
   1 F= -.26832665E+04 E0= -.26832620E+04  d E =-.885142E-02
```

There the difference is −2683.2620 − (−2688.2321) = 4.970 eV, which is the one used, as that mesh is denser. The error bar is √(0.044² + 0.003²), which is rounded to 0.05 eV.

Against the pure elements, E_f = 4.970 + (−52.815) − (−50.383) = 2.54 ± 0.05 eV. It becomes 2.54 + (−1.01) − (0.09) = 1.44 eV when fixed by the rival phases.

#### The Au-on-Hg antisite, on site Hg7

##### Charge 0

VASP printed this energy after each step of the relaxation, in eV, and then these last iterations.

```
   1 F= -.26884355E+04 E0= -.26884095E+04  d E =-.519347E-01
   1 F= -.26885052E+04 E0= -.26884805E+04  d E =-.268851E+04
   2 F= -.26885404E+04 E0= -.26885169E+04  d E =-.268854E+04
   3 F= -.26885531E+04 E0= -.26885300E+04  d E =-.268855E+04
   4 F= -.26885635E+04 E0= -.26885407E+04  d E =-.268856E+04
   5 F= -.26885734E+04 E0= -.26885504E+04  d E =-.268857E+04
   6 F= -.26885765E+04 E0= -.26885526E+04  d E =-.268858E+04
   7 F= -.26885932E+04 E0= -.26885690E+04  d E =-.268859E+04
   8 F= -.26886034E+04 E0= -.26885796E+04  d E =-.268860E+04
   9 F= -.26886214E+04 E0= -.26885972E+04  d E =-.268862E+04
  10 F= -.26884833E+04 E0= -.26884582E+04  d E =-.268848E+04
  11 F= -.26886269E+04 E0= -.26886029E+04  d E =-.268863E+04
  12 F= -.26886311E+04 E0= -.26886077E+04  d E =-.268863E+04
  13 F= -.26886343E+04 E0= -.26886114E+04  d E =-.268863E+04
  14 F= -.26886350E+04 E0= -.26886121E+04  d E =-.268863E+04
  15 F= -.26886361E+04 E0= -.26886136E+04  d E =-.268864E+04
  16 F= -.26886366E+04 E0= -.26886147E+04  d E =-.268864E+04
  17 F= -.26886387E+04 E0= -.26886170E+04  d E =-.268864E+04
   1 F= -.26886394E+04 E0= -.26886175E+04  d E =-.438277E-01

       N       E                     dE             d eps       ncg     rms          rms(c)
...
DAV:   2    -0.268867274927E+04    0.14831E+00   -0.10340E+00  9795   0.184E+00    0.197E+00
DAV:   3    -0.268864532863E+04    0.27421E-01   -0.11755E-01 10215   0.792E-01    0.114E+00
DAV:   4    -0.268863982942E+04    0.54992E-02   -0.69007E-02 10275   0.605E-01    0.424E-01
DAV:   5    -0.268863984941E+04   -0.19984E-04   -0.14987E-02 10080   0.231E-01    0.227E-01
DAV:   6    -0.268863955831E+04    0.29110E-03   -0.37869E-03  9840   0.107E-01    0.110E-01
DAV:   7    -0.268863937417E+04    0.18414E-03   -0.29665E-04  6090   0.697E-02
   1 F= -.26886394E+04 E0= -.26886175E+04  d E =-.438277E-01

  free  energy   TOTEN  =     -2688.63937417 eV
  energy  without entropy=    -2688.59554645  energy(sigma->0) =    -2688.61746031
```

It started from PET-MAD's structure, slightly shaken. In 19 steps F fell by 0.20 eV, E0 ended at −2688.6175 eV, and the largest force ended at 0.031 eV/Å. The relaxation and the second sampling of k took 144 min of wall time on 60 CPU cores.

Its atoms are F 1 to 64, K 65 to 76, Rb 77 to 88, Au 89 to 103, Hg 104 to 116 and Tl 117 to 128. These are the relaxed atoms nearest to the defect, and any others that moved far.

| Atom | From the defect (Å) | Offset x, y, z (Å) | Moved (Å) |
|---|---|---|---|
| Au89 (the defect's) | 0.00 | 0.00 0.00 0.00 | 0.16 |
| F64 | 2.16 | 1.38 −1.14 1.21 | 0.13 |
| F18 | 2.37 | −1.17 0.31 2.03 | 0.08 |
| Au93 | 2.68 | −1.42 1.61 −1.60 | 0.04 |
| Au96 | 2.69 | 1.04 0.06 −2.48 | 0.10 |
| Au92 | 2.79 | 0.97 2.55 −0.55 | 0.14 |
| Au97 | 3.07 | 3.01 0.60 −0.13 | 0.08 |
| F43 | 3.10 | −1.50 −2.70 −0.35 | 0.56 |
| Hg106 | 3.11 | −1.46 2.48 1.18 | 0.12 |
| Hg107 | 3.21 | −2.46 −0.92 −1.84 | 0.26 |
| Hg110 | 3.35 | 0.53 −2.52 −2.14 | 0.12 |
| K76 | 3.74 | 0.95 0.24 3.61 | 0.08 |
| F13 | 3.81 | 3.00 1.07 2.09 | 0.07 |
| K73 | 3.85 | 0.35 −3.50 1.56 | 0.06 |

E_defect − E_perfect = −2688.6175 − (−2688.2173) = −0.400 eV.

With the second sampling of k the same atoms gave this.

```
   1 F= -.26886188E+04 E0= -.26885930E+04  d E =-.514559E-01
```

There the difference is −2688.5930 − (−2688.2321) = −0.361 eV, which is the one used, as that mesh is denser. The error bar is √(0.039² + 0.002²), which is rounded to 0.04 eV.

Against the pure elements, E_f = −0.361 + (−49.057) − (−50.383) = 0.97 ± 0.04 eV. It becomes 0.97 + (0.07) − (0.09) = 0.94 eV when fixed by the rival phases.

#### The F vacancy, on site F1

##### Charge 0

VASP printed this energy after each step of the relaxation, in eV, and then these last iterations.

```
   1 F= -.26832747E+04 E0= -.26832744E+04  d E =-.633907E-03

       N       E                     dE             d eps       ncg     rms          rms(c)
...
DAV:   2    -0.268327590298E+04    0.61552E+00   -0.22894E+00 10110   0.244E+00    0.479E+00
DAV:   3    -0.268327258750E+04    0.33155E-02   -0.42555E-01 10125   0.115E+00    0.163E+00
DAV:   4    -0.268327584264E+04   -0.32551E-02   -0.76261E-02 10275   0.549E-01    0.625E-01
DAV:   5    -0.268327380999E+04    0.20327E-02   -0.11374E-02 10230   0.250E-01    0.301E-01
DAV:   6    -0.268327455465E+04   -0.74466E-03   -0.37752E-03 10290   0.134E-01    0.915E-02
DAV:   7    -0.268327469433E+04   -0.13968E-03   -0.71788E-04  7365   0.610E-02
   1 F= -.26832747E+04 E0= -.26832744E+04  d E =-.633907E-03

  free  energy   TOTEN  =     -2683.27469433 eV
  energy  without entropy=    -2683.27406043  energy(sigma->0) =    -2683.27437738
```

It started from PET-MAD's structure, slightly shaken. In 1 steps F fell by 0.00 eV, E0 ended at −2683.2744 eV, and the largest force ended at 0.693 eV/Å. The relaxation hadn't ended, with about 0.12 eV still to gain, so the energy is an upper bound. The relaxation took 390 min of wall time on 60 CPU cores.

Its atoms are F 1 to 63, K 64 to 75, Rb 76 to 87, Au 88 to 101, Hg 102 to 115 and Tl 116 to 127. These are the relaxed atoms nearest to the defect, and any others that moved far.

| Atom | From the defect (Å) | Offset x, y, z (Å) | Moved (Å) |
|---|---|---|---|
| F6 | 2.03 | −1.81 −0.32 −0.87 | 2.03 |
| F45 | 2.31 | 1.79 0.76 −1.25 | 0.42 |
| Tl121 | 2.33 | −0.17 0.43 −2.28 | 0.19 |
| F62 | 2.54 | −0.13 −2.00 1.57 | 0.25 |
| F29 | 2.80 | −0.59 2.41 −1.29 | 0.17 |
| F12 | 2.83 | 0.70 −1.82 −2.06 | 0.15 |
| F46 | 2.83 | 1.99 0.65 1.91 | 0.18 |
| Rb85 | 2.85 | 2.40 −1.53 0.19 | 0.09 |
| Rb76 | 3.12 | −2.43 1.76 0.83 | 0.23 |
| F3 | 3.13 | −1.24 0.36 2.86 | 0.05 |
| K75 | 3.22 | −1.29 −2.88 −0.64 | 0.13 |
| Tl118 | 3.22 | 0.67 −0.58 3.10 | 0.05 |
| Tl116 | 3.62 | 1.57 3.24 −0.34 | 0.09 |
| F28 | 3.98 | −0.37 3.57 1.74 | 0.01 |
| Hg104 | 4.50 | −3.37 −0.23 −2.98 | 0.31 |

A neighbouring F has moved into the emptied site, so the vacancy is now at that atom's old place, which needn't be an equivalent site. The distances here are measured from there.

E_defect − E_perfect = −2683.2744 − (−2688.2173) = 4.943 eV.

The error bar lacks the part for the sampling of k, which wasn't measured. The error bar is √(0.000² + 0.116²), which is rounded to 0.12 eV.

Against the pure elements, E_f = 4.943 + (−2.857) = 2.09 ± 0.12 eV. It becomes 2.09 + (−2.55) = −0.46 eV when fixed by the rival phases.

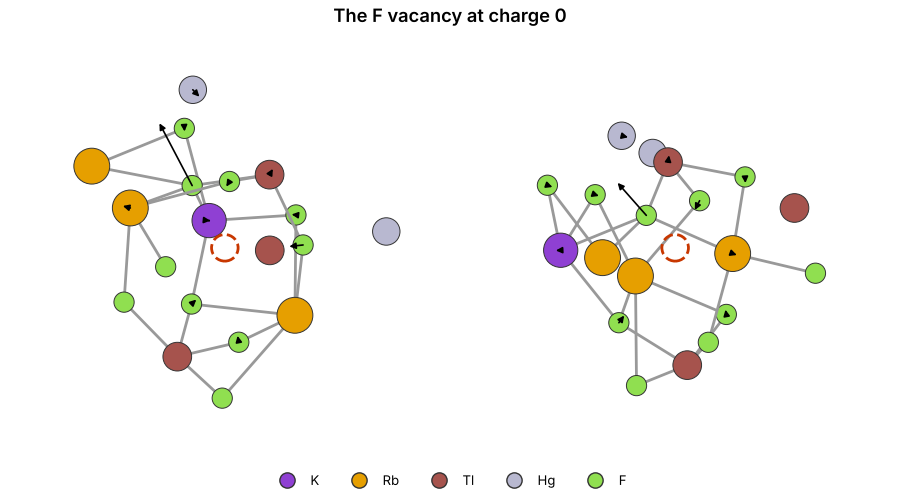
The relaxed atoms within 4.8 Å of the F vacancy at charge 0, in two views. The dashed ring is the empty site, to which the vacancy has hopped. An arrow starts at an atom's new place and shows the move that brought it there, at true scale, where that is over 0.1 Å.

#### The F interstitial, from void 5

##### Charge 0

VASP printed this energy after each step of the relaxation, in eV, and then these last iterations.

```
   1 F= -.26929228E+04 E0= -.26928964E+04  d E =-.527654E-01
   1 F= -.26930557E+04 E0= -.26930314E+04  d E =-.269306E+04
   2 F= -.26931092E+04 E0= -.26930885E+04  d E =-.269311E+04
   3 F= -.26931438E+04 E0= -.26931261E+04  d E =-.269314E+04
   4 F= -.26931760E+04 E0= -.26931609E+04  d E =-.269318E+04
   5 F= -.26932036E+04 E0= -.26931919E+04  d E =-.269320E+04
   6 F= -.26932226E+04 E0= -.26932124E+04  d E =-.269322E+04
   7 F= -.26932378E+04 E0= -.26932291E+04  d E =-.269324E+04
   8 F= -.26932515E+04 E0= -.26932428E+04  d E =-.269325E+04
   9 F= -.26932603E+04 E0= -.26932522E+04  d E =-.269326E+04
  10 F= -.26932644E+04 E0= -.26932581E+04  d E =-.269326E+04
  11 F= -.26932708E+04 E0= -.26932644E+04  d E =-.269327E+04
  12 F= -.26932707E+04 E0= -.26932638E+04  d E =-.269327E+04
  13 F= -.26932740E+04 E0= -.26932677E+04  d E =-.269327E+04
  14 F= -.26932752E+04 E0= -.26932704E+04  d E =-.269328E+04
  15 F= -.26932785E+04 E0= -.26932738E+04  d E =-.269328E+04
  16 F= -.26932791E+04 E0= -.26932736E+04  d E =-.269328E+04
  17 F= -.26932808E+04 E0= -.26932755E+04  d E =-.269328E+04
  18 F= -.26932800E+04 E0= -.26932753E+04  d E =-.269328E+04
   1 F= -.26932820E+04 E0= -.26932770E+04  d E =-.998833E-02

       N       E                     dE             d eps       ncg     rms          rms(c)
...
DAV:   3    -0.269329265180E+04    0.12734E+00   -0.22086E-01 10545   0.122E+00    0.111E+00
DAV:   4    -0.269328451536E+04    0.81364E-02   -0.17261E-01 10425   0.751E-01    0.539E-01
DAV:   5    -0.269328316858E+04    0.13468E-02   -0.35020E-02 10395   0.357E-01    0.253E-01
DAV:   6    -0.269328262062E+04    0.54796E-03   -0.31988E-03 10410   0.122E-01    0.157E-01
DAV:   7    -0.269328218083E+04    0.43979E-03   -0.14189E-03  9975   0.127E-01    0.820E-02
DAV:   8    -0.269328200446E+04    0.17637E-03   -0.56107E-04  7800   0.741E-02
   1 F= -.26932820E+04 E0= -.26932770E+04  d E =-.998833E-02

  free  energy   TOTEN  =     -2693.28200446 eV
  energy  without entropy=    -2693.27201613  energy(sigma->0) =    -2693.27701029
```

It started from PET-MAD's structure, slightly shaken. In 20 steps F fell by 0.36 eV, E0 ended at −2693.2770 eV, and the largest force ended at 0.019 eV/Å. The relaxation and the second sampling of k took 138 min of wall time on 60 CPU cores.

Its atoms are F 1 to 65, K 66 to 77, Rb 78 to 89, Au 90 to 103, Hg 104 to 117 and Tl 118 to 129. These are the relaxed atoms nearest to the defect, and any others that moved far.

| Atom | From the defect (Å) | Offset x, y, z (Å) | Moved (Å) |
|---|---|---|---|
| F65 (the defect's) | 0.00 | 0.00 0.00 0.00 |  |
| Tl123 | 2.12 | 1.00 −0.89 1.63 | 0.73 |
| F30 | 2.75 | 0.65 1.11 2.44 | 0.83 |
| K68 | 2.79 | 0.08 2.76 0.42 | 0.33 |
| F1 | 2.90 | −1.01 −1.84 2.01 | 0.22 |
| Au91 | 2.90 | −2.02 −0.16 −2.08 | 0.02 |
| Hg106 | 2.96 | −2.29 −1.88 0.07 | 0.22 |
| Au92 | 2.97 | −0.10 −2.11 −2.09 | 0.53 |
| Au101 | 3.00 | 2.34 −0.95 −1.62 | 0.16 |
| Hg109 | 3.15 | 0.47 0.41 −3.09 | 0.09 |
| F27 | 3.32 | 1.08 2.49 −1.90 | 0.05 |
| F13 | 3.53 | 1.66 −2.94 1.03 | 0.65 |
| F46 | 3.70 | 3.17 −0.56 1.81 | 0.24 |
| F41 | 3.76 | 2.77 2.50 0.47 | 0.14 |
| F7 | 4.15 | 1.19 −1.51 3.68 | 0.58 |
| Rb78 | 4.39 | −1.27 0.09 4.20 | 0.39 |
| Tl118 | 4.55 | 2.95 1.90 2.90 | 0.45 |
| F32 | 5.36 | 0.96 5.26 0.37 | 0.39 |
| F29 | 5.62 | 0.71 2.05 5.18 | 0.37 |

E_defect − E_perfect = −2693.2770 − (−2688.2173) = −5.060 eV.

With the second sampling of k the same atoms gave this.

```
   1 F= -.26932260E+04 E0= -.26932088E+04  d E =-.344103E-01
```

There the difference is −2693.2088 − (−2688.2321) = −4.977 eV, which is the one used, as that mesh is denser. The error bar is √(0.083² + 0.002²), which is rounded to 0.09 eV.

Against the pure elements, E_f = −4.977 − (−2.857) = −2.12 ± 0.09 eV. It becomes −2.12 − (−2.55) = 0.43 eV when fixed by the rival phases.

### All the formation energies

| Defect | fixed by the rival phases (eV) | Error bar (eV) |
|---|---|---|
| K vacancy | 1.33 | 0.04 |
| K interstitial | −0.21 | 0.09 |
| K-on-Rb antisite | −0.11 | 0.01 |
| K-on-Tl antisite | −0.01 | 0.01 |
| K-on-Hg antisite | 0.78 | 0.06 |
| K-on-Au antisite | −0.21 | 0.01 |
| Rb vacancy | 1.04 | 0.20 |
| Rb interstitial | −0.04 | 0.09 |
| Rb-on-K antisite | 0.05 | 0.01 |
| Rb-on-Tl antisite | −0.05 | 0.01 |
| Rb-on-Hg antisite | 1.04 | 0.06 |
| Rb-on-Au antisite | −0.17 | 0.01 |
| Tl vacancy | 1.29 | 0.06 |
| Tl interstitial | −0.31 | 0.09 |
| Tl-on-K antisite | 0.10 | 0.01 |
| Tl-on-Rb antisite | −0.02 | 0.03 |
| Tl-on-Hg antisite | 0.04 | 0.08 |
| Tl-on-Au antisite | −0.23 | 0.02 |
| Hg vacancy | 0.99 | 0.04 |
| Hg interstitial | 0.03 | 0.02 |
| Hg-on-K antisite | 0.10 | 0.08 |
| Hg-on-Rb antisite | 0.13 | 0.09 |
| Hg-on-Tl antisite | 0.36 | 0.04 |
| Hg-on-Au antisite | −0.70 | 0.08 |
| Au vacancy | 0.19 | 0.03 |
| Au interstitial | 0.54 | 0.09 |
| Au-on-K antisite | 2.02 | 0.01 |
| Au-on-Rb antisite | 1.56 | 0.03 |
| Au-on-Tl antisite | 1.44 | 0.05 |
| Au-on-Hg antisite | 0.94 | 0.04 |
| F vacancy | −0.46 | 0.12 |
| F interstitial | 0.43 | 0.09 |

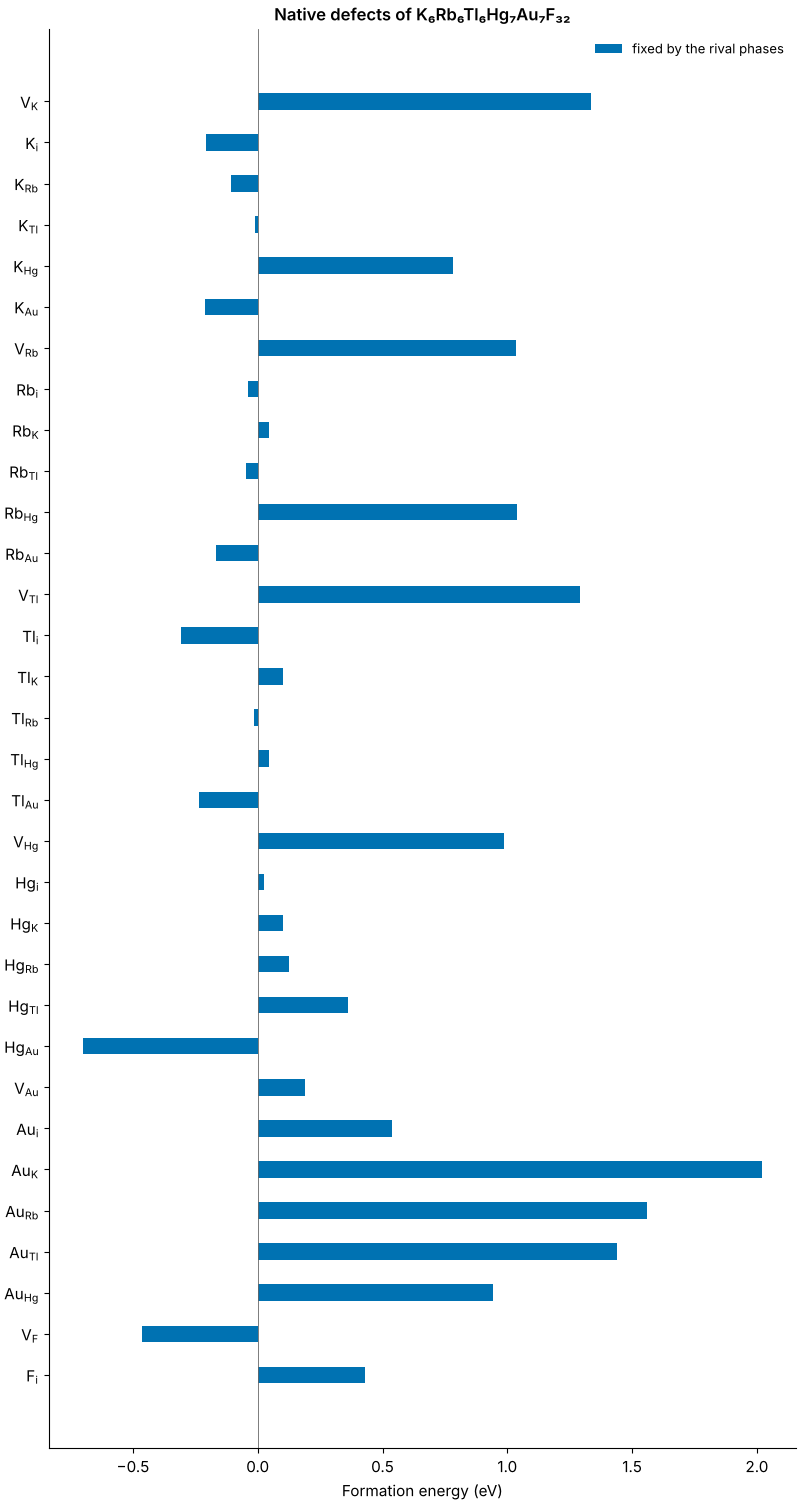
Each defect's formation energy at the chemical potentials that the rival phases calculated here fix. V is a vacancy. A subscript i marks an interstitial. A pair of elements is an atom of the first on a site of the second.

### Disorder that keeps the composition

A set of defects that keeps the composition has an energy that depends on no chemical potential. Its members are far apart. In its error bar their changes with k add with their signs.

| Set | Defects | Their E_f against the pure elements (eV) | Sum (eV) | For each defect (eV) |
|---|---|---|---|---|
| Rb–Tl exchange | Rb-on-Tl antisite, Tl-on-Rb antisite | (−2.11) + (2.05) | −0.06 ± 0.04 | −0.03 |
| K–Rb exchange | K-on-Rb antisite, Rb-on-K antisite | (−0.15) + (0.09) | −0.06 ± 0.01 | −0.03 |
| F Frenkel pair | F vacancy, F interstitial | (2.09) + (−2.12) | −0.03 ± 0.15 | −0.02 |
| K–Tl exchange | K-on-Tl antisite, Tl-on-K antisite | (−2.12) + (2.21) | 0.09 ± 0.01 | 0.05 |
| Hg–Au exchange | Hg-on-Au antisite, Au-on-Hg antisite | (−0.72) + (0.97) | 0.24 ± 0.12 | 0.12 |
| Tl–Hg exchange | Tl-on-Hg antisite, Hg-on-Tl antisite | (−1.03) + (1.44) | 0.41 ± 0.13 | 0.20 |
| Schottky set | 7 × Au vacancy, 32 × F vacancy, 7 × Hg vacancy, 6 × K vacancy, 6 × Rb vacancy, 6 × Tl vacancy | 7 × (0.10) + 32 × (2.09) + 7 × (0.92) + 6 × (4.45) + 6 × (4.11) + 6 × (2.30), with 64 atoms returned to the crystal at −1.931 each | 15.38 ± 4.13 | 0.24 |
| Au Frenkel pair | Au vacancy, Au interstitial | (0.10) + (0.63) | 0.73 ± 0.13 | 0.36 |
| K–Hg exchange | K-on-Hg antisite, Hg-on-K antisite | (−2.40) + (3.28) | 0.89 ± 0.14 | 0.44 |
| Tl Frenkel pair | Tl vacancy, Tl interstitial | (2.30) + (−1.31) | 0.98 ± 0.15 | 0.49 |
| Rb Frenkel pair | Rb vacancy, Rb interstitial | (4.11) + (−3.11) | 1.00 ± 0.24 | 0.50 |
| Hg Frenkel pair | Hg vacancy, Hg interstitial | (0.92) + (0.09) | 1.01 ± 0.06 | 0.51 |
| K Frenkel pair | K vacancy, K interstitial | (4.45) + (−3.32) | 1.13 ± 0.13 | 0.56 |
| Rb–Hg exchange | Rb-on-Hg antisite, Hg-on-Rb antisite | (−2.10) + (3.27) | 1.16 ± 0.15 | 0.58 |
| Tl–Au exchange | Tl-on-Au antisite, Au-on-Tl antisite | (−1.33) + (2.54) | 1.21 ± 0.06 | 0.60 |
| Rb–Au exchange | Rb-on-Au antisite, Au-on-Rb antisite | (−3.33) + (4.72) | 1.39 ± 0.03 | 0.70 |
| K–Au exchange | K-on-Au antisite, Au-on-K antisite | (−3.41) + (5.22) | 1.81 ± 0.02 | 0.91 |

### Limits

The supercell has 128 atoms, and no larger one was tried. Each kind was calculated on one site, from one start. Clusters and impurities are left out, so the cheapest defect is only that among defects of single atoms. Of the 32 states that count, 2 hadn't finished relaxing. The error bars cover the k-points, and the unfinished relaxation, and leave out the cell's size, the functional and any lower minimum that no start found. Only one of the polymorph's orderings was used, and it stands for orderings with 94% of the weight at 300 K.
